# Simulated properties of TbPrHf2F14, polymorph F2

The nominal charges in TbPrHf2F14 are Tb +3, Pr +3, Hf +4 and F -1. A structure search gave the polymorphs and their orderings their names. “The learned potential” is the interatomic potential of that search. Our DFT code, like VASP, is a plane-wave DFT code. r²SCAN+EpsX is a hybrid whose share of exact exchange is set by the crystal's calculated ε∞. These logs supplement a report on the compound, whose other calculations supply the inputs that aren't derived here.

S18, an ordering of polymorph F2, as relaxed in r²SCAN+rVV10 with no U, in fractional coordinates:
C2; a 18.972, b 5.394, c 12.447, α 90.0, β 129.0, γ 90.0
Tb 4c 0.104 0.038 0.738
Pr 4c 0.102 0.965 0.236
Hf 4c 0.887 0.531 0.513
Hf 4c 0.883 0.471 0.022
F 4c 0.137 0.260 0.400
F 4c 0.820 0.714 0.569
F 4c 0.986 0.592 0.837
F 4c 0.013 0.384 0.652
F 4c 0.967 0.845 0.636
F 4c 0.115 0.231 0.591
F 4c 0.900 0.728 0.389
F 4c 0.245 0.520 0.661
F 4c 0.610 0.267 0.076
F 4c 0.402 0.781 0.900
F 4c 0.180 0.302 0.914
F 4c 0.864 0.751 0.109
F 4c 0.958 0.151 0.139
F 4c 0.747 0.976 0.154
Tb has 8 F at 2.22–2.52 Å; Pr has 8 F at 2.32–2.69 Å; Hf has 7 F at 2.03–2.15 Å.
By those neighbours, no two Tb share an anion; no two Pr share an anion; no two Hf share an anion. All the bonds between cations and anions together form a three-dimensional network.

S16, one ordering of polymorph F2, as relaxed in r²SCAN+rVV10 with no U, in fractional coordinates:
P-1; a 5.379, b 9.825, c 10.238, α 76.8, β 75.2, γ 74.6
Tb 2i 0.634 0.782 0.513
Pr 2i 0.436 0.720 0.986
Hf 2i 0.853 0.498 0.240
Hf 2i 0.080 0.000 0.275
F 2i 0.376 0.866 0.362
F 2i 0.632 0.692 0.172
F 2i 0.886 0.623 0.895
F 2i 0.099 0.120 0.410
F 2i 0.623 0.466 0.113
F 2i 0.384 0.100 0.172
F 2i 0.671 0.340 0.356
F 2i 0.210 0.913 0.101
F 2i 0.717 0.587 0.412
F 2i 0.857 0.610 0.652
F 2i 0.119 0.844 0.852
F 2i 0.119 0.622 0.156
F 2i 0.958 0.812 0.335
F 2i 0.684 0.043 0.390
Tb has 8 F at 2.21–2.64 Å; Pr has 8 F at 2.33–2.61 Å; Hf has 7 F at 2.02–2.14 Å.
By those neighbours, the Tb polyhedra share edges with one another and form isolated groups; the Pr polyhedra share edges with one another and form isolated groups; no two Hf share an anion. All the bonds between cations and anions together form a three-dimensional network.

A calculation below may use another cell or other axes, or relax the structure again.

## Magnetism of TbPrHf2F14, polymorph F2

These runs look for the magnetic ground state. They fix a Hubbard U, try several fillings of the open shells, and go on to compare spin orders where there are any to compare.

Starting structure, polymorph F2 (state S18), from a relaxation in r²SCAN+rVV10 that was later run again
atoms  volume (Å³ an atom)
36     13.775

Our DFT code, linear response in r²SCAN+U, polymorph F2, in a first state, with U in = Pr 4.0 eV, Tb 4.0 eV, cell repeated 2×1×1
Crystal: 72 atoms, lattice volume = 991.831 Å³
Pr (atom 28 and its equivalents): n₀ = 2.1414, χ₀ = -0.0351 eV⁻¹, χ = -0.0334 eV⁻¹, U = 1.474 eV
Pr (atom 29 and its equivalents): n₀ = 2.1414, χ₀ = -0.0351 eV⁻¹, χ = -0.0334 eV⁻¹, U = 1.474 eV
Tb (atom 30 and its equivalents): n₀ = 8.0113, χ₀ = -0.0141 eV⁻¹, χ = -0.0139 eV⁻¹, U = 1.048 eV
Tb (atom 31 and its equivalents): n₀ = 8.0113, χ₀ = -0.0141 eV⁻¹, χ = -0.0139 eV⁻¹, U = 1.047 eV

Mean energy of the shell's filled levels (eV), polymorph F2, and the U at which r²SCAN+U meets HSE06: U in + (HSE06 − at U in) / (at U in + 1 − at U in)
element  measured from                      HSE06  at U in  at U in + 1  U (eV)
Pr       the mean of the filled F p levels  3.66   2.321    1.803        1.42
Tb       the mean of the filled F p levels  0.042  -0.685   -1.233       2.67

Our DFT code, linear response in r²SCAN+U, polymorph F2, in the lowest state of the search below, with U in = Pr 1.42 eV, Tb 2.67 eV, cell repeated 2×1×1
Crystal: 72 atoms, lattice volume = 991.831 Å³
The response gave no U.

Mean energy of the shell's filled levels (eV), polymorph F2, and the U at which r²SCAN+U meets HSE06: U in + (HSE06 − at U in) / (at U in + 1 − at U in)
element  measured from                      HSE06  at U in  at U in + 1  U (eV)
Pr       the mean of the filled F p levels  3.669  3.662    3.142        1.41
Tb       the mean of the filled F p levels  0.042  0.054    -0.501       2.69

U by element, polymorph F2. The U used comes from the state before the last search, as the mean over that element's sites, and the last column is how far it moves when recalculated in that search's lowest state
element  U used (eV)  from              change (eV)
Pr       1.42         matched to HSE06  -0.01
Tb       2.67         matched to HSE06  0.02

Occupation-matrix control in r²SCAN+U, polymorph F2, Pr with 2 electrons: 37 of 37 starts converged, and the lowest 12 end within 1 meV an ion of each other.

above lowest (eV an ion)  gap (eV)  moments (μB)
0.0000                    2.47      Pr +1.91,+1.91 Tb +5.90,+5.90

Occupation-matrix control in r²SCAN+U, polymorph F2, Tb with 8 electrons: 11 of 11 starts converged (its two orbital bases give 11 distinct high-spin fillings), and the lowest 10 are listed.

start                                                       above lowest (eV an ion)  gap (eV)  moments (μB)
↑ x3 y3 z3 x(y2-z2) y(z2-x2) z(x2-y2) xyz, ↓ y3             0.0000                    2.47      Pr +1.91,+1.91 Tb +5.90,+5.90
↑ x3 y3 z3 x(y2-z2) y(z2-x2) z(x2-y2) xyz, ↓ xyz            0.0000                    2.47      Pr +1.91,+1.91 Tb +5.90,+5.90
↑ x3 y3 z3 x(y2-z2) y(z2-x2) z(x2-y2) xyz, ↓ z3             0.0028                    2.44      Pr +1.91,+1.91 Tb +5.90,+5.90
↑ x3 y3 z3 x(y2-z2) y(z2-x2) z(x2-y2) xyz, ↓ x3             0.0107                    2.43      Pr +1.91,+1.90 Tb +5.90,+5.90
↑ x3 y3 z3 x(y2-z2) y(z2-x2) z(x2-y2) xyz, ↓ x(y2-z2)       0.0412                    2.42      Pr +1.91,+1.91 Tb +5.90,+5.90
↑ z3 xz2 yz2 z(x2-y2) xyz x(x2-3y2) y(3x2-y2), ↓ xz2        0.0421                    2.41      Pr +1.91,+1.91 Tb +5.90,+5.90
↑ x3 y3 z3 x(y2-z2) y(z2-x2) z(x2-y2) xyz, ↓ z(x2-y2)       0.2936                    2.04      Pr +1.91,-0.00 Tb -5.90,+5.90
↑ x3 y3 z3 x(y2-z2) y(z2-x2) z(x2-y2) xyz, ↓ y(z2-x2)       0.2937                    2.04      Pr +1.91,-0.00 Tb +5.90,+5.90
↑ z3 xz2 yz2 z(x2-y2) xyz x(x2-3y2) y(3x2-y2), ↓ y(3x2-y2)  1.4502                    2.47      Pr -1.91,-1.91 Tb +0.00,+5.90
↑ z3 xz2 yz2 z(x2-y2) xyz x(x2-3y2) y(3x2-y2), ↓ x(x2-3y2)  1.6128                    2.22      Pr -1.91,+1.90 Tb +1.97,-5.90

U-ramping in r²SCAN+U, polymorph F2
share of U  E (eV)         gap (eV)
0           -119483.85754  0.462
0.1         -119486.68498  0.663
0.2         -119486.5906   0.847
0.4         -119485.90012  1.219
0.6         -119486.32986  1.663
0.8         -119486.20059  2.066
1           -119486.07527  2.452

The routes to the ground state at that U, polymorph F2. Each is named for its start, which the run is free to leave. The fillings tried have the nominal charge's count of electrons, or one within an electron of it. Where none of them beat the state that the search began with, an element's lowest filling is that state's
route                          E (eV)         gap (eV)  moments (μB)
lowest of all                  -119486.10039  2.466     Pr +1.91,+1.91 Tb +5.90,+5.90
each element's lowest filling  -119486.10026  2.465     Pr +1.91,+1.91 Tb +5.90,+5.90
Our code's search              -119486.07549  2.452     Pr -1.90,-1.90 Tb +5.90,+5.90
U-ramping                      -119486.07527  2.452     Pr +1.90,-1.90 Tb +5.90,+5.90

Unlike fillings after relaxation of the cell and atoms in r²SCAN+U+D4, polymorph F2. The spin orders are calculated on filling 1
state      atoms  volume (Å³ an atom)  space group  E (eV)         gap (eV)  moments (μB)
filling 1  36     14.028               C2           -119487.75254  2.512     Pr +1.90,+1.90 Tb +5.90,+5.90
filling 2  36     14.035               C2           -119487.72979  2.507     Pr -1.90,+1.90 Tb +5.90,+5.90
filling 3  36     14.017               C2           -119487.73893  2.496     Pr +1.90,+1.90 Tb +5.90,+5.90

The same in HSE06+D4, polymorph F2
state      E (eV)         gap (eV)  moments (μB)
filling 1  -119350.50174  5.166     Pr +1.90,+1.90 Tb +5.90,+5.90
filling 2  -119350.48522  5.15      Pr +1.90,+1.90 Tb +5.90,+5.90

The primitive cell to which the supercells and wavevectors below refer, and its spins, polymorph F2
a =   0.0003  -5.4128   0.0002  (Å; length 5.413)
b =  -9.5510   2.7069  -0.0023  (Å; length 9.927)
c =  -1.7343   2.7068  -9.7691  (Å; length 10.284)
element  fractional position   moment (μB)
Pr       0.9284 0.0313 0.7630  +1.90
Pr       0.1343 0.9682 0.2376  +1.90
Tb       0.8604 0.5295 0.2615  +5.91
Tb       0.0696 0.4701 0.7390  +5.91

Collinear spin orders in r²SCAN+U, polymorph F2, with the occupation matrices held (which in tests changed such energies by up to about a third): the lowest 14 of 27, each against parallel spins in its own supercell (rows of the matrix on the primitive cell)
supercell    spins     above parallel (meV a primitive cell)  gap (eV)
100/020/001  ududdudu  -0.012                                 2.51
100/010/002  ududdudu  -0.010                                 2.51
100/010/001  uuud      -0.010                                 2.51
100/011/002  uuuddddu  -0.006                                 2.51
100/011/002  ududdudu  -0.006                                 2.52
101/010/002  uuuuuudd  -0.003                                 2.51
100/010/001  uudd      -0.003                                 2.51
100/011/002  uudddduu  -0.001                                 2.51
101/010/002  uuudddud  0.001                                  2.52
100/011/002  uuuudddd  0.003                                  2.51
100/010/001  udud      0.004                                  2.52
101/010/002  uuuudddd  0.004                                  2.52
100/011/002  udduduud  0.005                                  2.52
100/010/001  uddu      0.005                                  2.52

The order that is called the lowest from here on, polymorph F2
uuuu in 100/010/001
It lies 0.012 meV a primitive cell above ududdudu in 100/020/001, and is taken because a near-tie goes to the earlier supercell in a fixed list, and to parallel spins.

Heisenberg fit, E = −Σ J s·s′ over pairs of unit spins within 7.0 Å, polymorph F2: 27 orders, rms energy 0.012 meV, rms miss of an order that is left out 0.002 meV
pair   distance (Å)  pairs a cell  J (meV)  error (meV)
Pr–Pr  4.64–4.64     1             0.005    0.000
Pr–Pr  5.41–5.41     2             0.002    0.000
Pr–Pr  6.00–6.00     2             0.001    0.000
Pr–Tb  4.17–4.17     2             -0.001   0.000
Pr–Tb  5.89–5.90     2             0.001    0.000
Pr–Tb  6.22–6.22     2             -0.000   0.000
Pr–Tb  6.26–6.27     4             0.000    0.000
Pr–Tb  6.54–6.54     2             -0.000   0.000
Tb–Tb  4.67–4.67     1             -0.004   0.000
Tb–Tb  5.41–5.41     2             0.002    0.000
Tb–Tb  5.96–5.96     2             0.000    0.000

Our DFT code, HSE06, polymorph F2, the lowest order, run in supercell 100/010/001
Crystal: 36 atoms, lattice volume = 505.006 Å³
Magnetization: 16.0000 μB (190.0000 up, 174.0000 down)
Absolute magnetization: 16.1273 μB (∫|ρ↑−ρ↓|, with the PAW one-centre terms)
E sigma→0 (E₀):  -119347.116593 eV

Our DFT code, HSE06, polymorph F2, a rival (uuud in 100/010/001), run in supercell 100/010/001
Crystal: 36 atoms, lattice volume = 505.006 Å³
Magnetization: 4.0000 μB (184.0000 up, 180.0000 down)
Absolute magnetization: 16.1272 μB (∫|ρ↑−ρ↓|, with the PAW one-centre terms)
E sigma→0 (E₀):  -119347.116606 eV

That rival above the lowest order, polymorph F2. It is the closest among the orders that fit one supercell with the lowest, kept their moments before the hybrid and differ from it in the fitted pairs' alignments. The hybrid's difference is rounded to a hundredth of a meV
functional  meV a primitive cell
r²SCAN+U    -0.010
HSE06       -0.010
other orders that lie below that rival in r²SCAN+U and weren't run in HSE06: 2, the nearest within 0.010 meV of the lowest

No Monte Carlo for polymorph F2, as the fit doesn't determine the couplings: the orders' rms energy is under a tenth of a meV
range of the orders' energies, a spin, over k_B (K): 0.109

The lowest order after its own relaxation in r²SCAN+U+D4, polymorph F2
state         atoms  volume (Å³ an atom)  space group  E (eV)         gap (eV)  moments (μB)
lowest order  36     14.028               C2           -119487.75252  2.513     Pr +1.90,+1.90 Tb +5.90,+5.90



Our DFT code, the run with spin–orbit coupling, polymorph F2. Fully relativistic potentials give this energy a zero of its own.
r²SCAN+U gives a shell that isn't half full too little orbital moment, in an f shell by several times, so its orbital and total moments here are unreliable
Magnetization: |M| = 7.9755 μB,  M = (+7.9755, +0.0026, -0.0057) μB
E sigma→0 (E₀):  -119309.906254 eV
--- Hubbard shell moments (per corrected site; Tr N in electrons; μ in μ_B) ---
  shell 0 (Pr): Tr N=2.1919  μ_S=(+1.9546, +0.0006, +0.0008)  μ_L=(-0.4158, -0.0080, -0.0046)  μ=(+1.5388, -0.0074, -0.0038)
  shell 1 (Pr): Tr N=2.1919  μ_S=(+1.9546, -0.0006, +0.0008)  μ_L=(-0.4158, +0.0081, -0.0046)  μ=(+1.5388, +0.0075, -0.0038)
  shell 2 (Tb): Tr N=8.0165  μ_S=(+5.8654, +0.0001, -0.0005)  μ_L=(+0.3985, +0.0017, -0.0062)  μ=(+6.2639, +0.0019, -0.0066)
  shell 3 (Tb): Tr N=8.0332  μ_S=(-1.9369, +0.0020, -0.0062)  μ_L=(-0.1508, +0.0498, -0.0336)  μ=(-2.0877, +0.0518, -0.0398)

Our DFT code, high-frequency dielectric tensor by linear response in HSE06, polymorph F2, and the hybrid's share of exact exchange
  2.331    0.000   -0.034
  0.000    2.348   -0.001
 -0.034   -0.000    2.339
3 / trace = 3 / 7.018 = 0.427

On the structure relaxed in r2SCAN+EpsX+D4, polymorph F2 (36 atoms, C2, 13.809 Å³ an atom). The gaps are between the points of a coarse k-mesh, and so are upper limits
method and order              E (eV)         gap (eV)  net moment (μB)  moments (μB)
r2SCAN+EpsX+D4, lowest order  -119430.31316  9.926     16.0             Pr +1.91,+1.91 Tb +5.93,+5.93
HSE06+D4, lowest order        -119350.42173  5.163     16.0             Pr +1.90,+1.90 Tb +5.90,+5.90

The lowest order's own cell after that relaxation, and its moments over 0.3 μB, polymorph F2
a =   0.0002  -5.3774   0.0001  (Å; length 5.377)
b =  -9.5002   2.6891   0.0081  (Å; length 9.873)
c =  -1.7144   2.6890  -9.7296  (Å; length 10.239)
element  fractional position   moment (μB)
Pr       0.9282 0.0311 0.7629  +1.91
Pr       0.1344 0.9685 0.2377  +1.91
Tb       0.8604 0.5294 0.2615  +5.93
Tb       0.0696 0.4701 0.7390  +5.93

### Limits

An order is the lowest only among the collinear ones that were tried, and on the one state of the open shells that they started from. Any temperature is for classical spins with fitted couplings. For an open f shell that isn't half filled, those leave out the shell's large anisotropy, and the temperature is no prediction.

## Charges and bonding of TbPrHf2F14 in polymorph F2

Values are weighted means over 2 orderings of this polymorph, ordering S18 (C2) (72%) and ordering S16 (P-1) (28%), which together stand for 100% of its weight at 300 K. Each one's share includes the orderings that it stands for, which have no DFT of their own.

Bader's analysis divides space at the surfaces across which the electron density has no gradient, so that each nucleus has a basin. The basins were found in the density of all electrons, rebuilt from the projector-augmented waves, with the weights of Yu and Trinkle in critic2. The smooth valence density was then added up in them, since a grid can't resolve the cusps at the nuclei.

### Ordering S18 (C2)

The cell has 36 atoms, and these vectors in Å, which fix the axes x, y and z and all fractional coordinates: a₁ = (0.0000, -5.3940, 0.0000); a₂ = (-9.4862, 2.6970, 0.0062); a₃ = (-1.6642, 2.6970, -9.6756). The 4f electrons of Tb and Pr are kept in the core, so their levels, moments and transitions are left out. The density is that of r²SCAN+rVV10 in VASP at 600 eV, on a 4×2×2 mesh of k-points, and is tabulated on a grid of 80×144×150 points.

```
       N       E                     dE             d eps       ncg     rms          rms(c)
DAV:   1    -0.543362084156E+03   -0.54336E+03   -0.12758E+01  4536   0.146E+01    0.839E+01
DAV:   2    -0.542955020623E+03    0.40706E+00   -0.17631E+00  5176   0.781E+00    0.528E+01
DAV:   3    -0.542960794855E+03   -0.57742E-02   -0.52740E-01  5224   0.293E+00    0.166E+00
DAV:   4    -0.542935787582E+03    0.25007E-01   -0.16587E-01  5360   0.242E+00    0.163E+00
DAV:   5    -0.542935383920E+03    0.40366E-03   -0.13754E-02  5368   0.640E-01    0.154E+00
DAV:   6    -0.542935322059E+03    0.61861E-04   -0.91705E-04  5736   0.191E-01    0.127E-01
DAV:   7    -0.542935308795E+03    0.13264E-04   -0.97987E-05  4672   0.764E-02    0.422E-02
DAV:   8    -0.542935304640E+03    0.41558E-05   -0.18700E-05  2928   0.319E-02
   1 F= -.54293530E+03 E0= -.54293530E+03  d E =-.941019E-41
```

This is critic2's table, with the atoms in order of atomic number. Volumes are in bohr³, each of 0.14818 Å³. The last column has the valence electrons in each basin, and the columns cp, ncp and mult, which label the sites, aren't used. Nor are Pop and Lap, the sums of the whole density and its Laplacian, which the cusps spoil.

```
* Integrated atomic properties
# Integrable properties 1 to 4
# Id   cp   ncp   Name  Z   mult     Volume            Pop             Lap          electrons
  1    1    1      F    9   --   9.51035914E+01  9.95772095E+00 -5.50583762E-01  7.74846301E+00
  2    2    2      F    9   --   1.03432551E+02  9.70144477E+00 -2.37915609E-01  7.73897309E+00
  3    3    3      F    9   --   8.60236549E+01  9.72753883E+00  7.00993273E-01  7.76485524E+00
  4    4    4      F    9   --   8.39702951E+01  9.87413960E+00  1.46746986E+00  7.75380199E+00
  5    5    4      F    9   --   8.35002752E+01  9.76432944E+00 -5.45342553E-02  7.75044486E+00
  6    6    5      F    9   --   8.23765702E+01  9.80491066E+00  7.21681372E-02  7.76881069E+00
  7    7    6      F    9   --   9.91566818E+01  9.79093321E+00 -3.03417741E-01  7.74758048E+00
  8    8    7      F    9   --   9.61121478E+01  9.72606430E+00  5.35460840E-01  7.74536684E+00
  9    9    8      F    9   --   1.10071243E+02  9.76045730E+00 -3.14411235E-01  7.74658064E+00
  10   10   8      F    9   --   1.10079803E+02  9.76179922E+00 -4.29858662E-01  7.74598785E+00
  11   11   9      F    9   --   1.01259303E+02  9.74454852E+00  2.79068938E-01  7.76274921E+00
  12   12   10     F    9   --   9.93034693E+01  9.78329347E+00 -5.88527681E-01  7.75662375E+00
  13   13   1      F    9   --   9.51472940E+01  9.95875665E+00 -1.27587830E-01  7.74832520E+00
  14   14   2      F    9   --   1.03468196E+02  9.69286255E+00 -1.80796482E-01  7.73873618E+00
  15   15   11     F    9   --   1.01574820E+02  9.70908668E+00 -8.12220470E-01  7.72960126E+00
  16   16   12     F    9   --   9.17824024E+01  9.78628993E+00  2.74713427E-01  7.73664453E+00
  17   17   5      F    9   --   8.28094473E+01  9.76907208E+00  8.48679954E-02  7.77209986E+00
  18   18   13     F    9   --   8.11320239E+01  9.90968023E+00 -5.31476700E-01  7.77387604E+00
  19   19   13     F    9   --   8.07282130E+01  9.81135724E+00  1.93523433E-02  7.77089620E+00
  20   20   3      F    9   --   8.56007207E+01  9.70418840E+00  5.86424680E-01  7.76170764E+00
  21   21   10     F    9   --   9.95766326E+01  9.80205760E+00  3.67577126E-01  7.75738428E+00
  22   22   9      F    9   --   1.01181896E+02  9.71288091E+00 -4.22438067E-01  7.76275200E+00
  23   23   14     F    9   --   1.08395662E+02  9.89684793E+00 -8.23267948E-02  7.73567422E+00
  24   24   14     F    9   --   1.08440311E+02  9.77762723E+00 -2.90594941E-01  7.73647141E+00
  25   25   7      F    9   --   9.58719254E+01  9.71802697E+00 -6.90602938E-01  7.74466694E+00
  26   26   6      F    9   --   9.91909746E+01  9.79844501E+00  2.32294717E-01  7.74763026E+00
  27   27   11     F    9   --   1.01513946E+02  9.75042822E+00  3.85401615E-01  7.72954806E+00
  28   28   12     F    9   --   9.18546920E+01  9.79212484E+00 -9.98654970E-03  7.73672747E+00
  29   29   15     Pr   59  --   1.11994855E+02  5.40696596E+01  2.99749724E-01  8.56413625E+00
  30   30   15     Pr   59  --   1.12228876E+02  5.45960468E+01  3.48178614E-01  8.56445325E+00
  31   31   16     Tb   65  --   8.91672624E+01  5.88364954E+01 -1.64783459E-01  6.66594263E+00
  32   32   16     Tb   65  --   8.91061099E+01  5.92218481E+01  3.03189639E-01  6.66589902E+00
  33   33   17     Hf   72  --   6.49250702E+01  6.64629816E+01 -1.46026918E+00  9.13113988E+00
  34   34   17     Hf   72  --   6.51263986E+01  6.59993404E+01  3.56048895E-01  9.13126087E+00
  35   35   18     Hf   72  --   6.52050580E+01  6.63418132E+01  1.03462561E+00  9.13218491E+00
  36   36   18     Hf   72  --   6.49597178E+01  6.75794980E+01 -9.52530724E-02  9.13200930E+00
------------------------------------------------------------------------------------------------
  Sum                            3.34137209E+03  7.67094596E+02 -7.36549710E-12  2.84000005E+02
```

critic2 took 6.7 s, reading the grids included, with 16 threads (AMD EPYC).

The basins hold 284.000 of the cell's 284 valence electrons, and fill 495.14 of its 495.14 Å³. An atom's charge is the valence count that the calculation gives it, less the electrons N in its basin. Its radius is that of a sphere of the basin's volume.

| Site | Atoms | Fractional position | Valence | N | Charge (e) | Volume (Å³) | Radius (Å) |
| --- | --- | --- | --- | --- | --- | --- | --- |
| Tb | 2 | 0.858 0.530 0.262 | 9 | 6.666 | +2.334 | 13.21 | 1.47 |
| Pr | 2 | 0.934 0.033 0.764 | 11 | 8.564 | +2.436 | 16.61 | 1.58 |
| Hf1 | 2 | 0.583 0.740 0.487 | 12 | 9.131 | +2.869 | 9.64 | 1.32 |
| Hf2 | 2 | 0.646 0.255 0.978 | 12 | 9.132 | +2.868 | 9.64 | 1.32 |
| F1 | 2 | 0.602 0.125 0.600 | 7 | 7.748 | -0.748 | 14.10 | 1.50 |
| F2 | 2 | 0.466 0.929 0.431 | 7 | 7.739 | -0.739 | 15.33 | 1.54 |
| F3 | 2 | 0.422 0.866 0.163 | 7 | 7.763 | -0.763 | 12.72 | 1.45 |
| F4 | 2 | 0.603 0.625 0.348 | 7 | 7.752 | -0.752 | 12.41 | 1.44 |
| F5 | 2 | 0.188 0.702 0.364 | 7 | 7.770 | -0.770 | 12.24 | 1.43 |
| F6 | 2 | 0.654 0.361 0.409 | 7 | 7.748 | -0.748 | 14.70 | 1.52 |
| F7 | 2 | 0.372 0.588 0.611 | 7 | 7.745 | -0.745 | 14.22 | 1.50 |
| F8 | 2 | 0.235 0.171 0.339 | 7 | 7.746 | -0.746 | 16.31 | 1.57 |
| F9 | 2 | 0.123 0.856 0.924 | 7 | 7.763 | -0.763 | 15.00 | 1.53 |
| F10 | 2 | 0.817 0.097 0.100 | 7 | 7.757 | -0.757 | 14.74 | 1.52 |
| F11 | 2 | 0.518 0.553 0.086 | 7 | 7.730 | -0.730 | 15.05 | 1.53 |
| F12 | 2 | 0.385 0.382 0.891 | 7 | 7.737 | -0.737 | 13.61 | 1.48 |
| F13 | 2 | 0.891 0.222 0.861 | 7 | 7.772 | -0.772 | 11.99 | 1.42 |
| F14 | 2 | 0.276 0.660 0.846 | 7 | 7.736 | -0.736 | 16.07 | 1.57 |

For an error bar the charges were found again in r²SCAN with lighter settings: 500 eV, a 2×1×1 mesh, a grid of 64×120×120 points and no rVV10.

```
* Integrated atomic properties
# Integrable properties 1 to 4
# Id   cp   ncp   Name  Z   mult     Volume            Pop             Lap          electrons
  1    1    1      F    9   --   9.51570202E+01  9.76425621E+00  1.57566519E+00  7.74944395E+00
  2    2    2      F    9   --   1.03123496E+02  9.67419781E+00  6.89851402E-01  7.73982135E+00
  3    3    3      F    9   --   8.58833695E+01  9.75821199E+00  4.51803226E-01  7.76490433E+00
  4    4    4      F    9   --   8.37805009E+01  9.74880789E+00  9.94141716E-01  7.75354634E+00
  5    5    4      F    9   --   8.33542485E+01  9.87906438E+00 -3.31320793E-01  7.75029371E+00
  6    6    5      F    9   --   8.24082148E+01  9.84590269E+00 -2.06570001E-01  7.76984871E+00
  7    7    6      F    9   --   9.86861342E+01  9.82326020E+00  7.85981745E-01  7.74800204E+00
  8    8    7      F    9   --   9.57980075E+01  9.65972355E+00  8.48664510E-01  7.74504397E+00
  9    9    8      F    9   --   1.10009654E+02  9.68575368E+00  1.79577898E+00  7.74734978E+00
  10   10   8      F    9   --   1.10163101E+02  9.62721716E+00  4.74990588E-01  7.74644968E+00
  11   11   9      F    9   --   1.01024840E+02  9.85287104E+00  2.49270546E-01  7.76394145E+00
  12   12   10     F    9   --   9.90439444E+01  9.71018370E+00 -1.54886368E+00  7.75678048E+00
  13   13   1      F    9   --   9.51070455E+01  1.02647258E+01  6.88737877E-01  7.74884002E+00
  14   14   2      F    9   --   1.03207305E+02  9.67348844E+00 -2.42794897E-01  7.73929914E+00
  15   15   11     F    9   --   1.01129596E+02  9.68265493E+00  3.65300343E-01  7.73007371E+00
  16   16   12     F    9   --   9.20172578E+01  9.82349211E+00 -2.34318397E-01  7.73750158E+00
  17   17   5      F    9   --   8.27951305E+01  9.77754972E+00  1.63576473E+00  7.77330907E+00
  18   18   13     F    9   --   8.11049197E+01  9.82603821E+00  1.52219881E+00  7.77529564E+00
  19   19   13     F    9   --   8.07110168E+01  9.71294030E+00  5.52647408E-01  7.77196131E+00
  20   20   3      F    9   --   8.54485066E+01  9.74297244E+00 -8.79087278E-01  7.76163327E+00
  21   21   10     F    9   --   9.92210018E+01  9.72416734E+00 -9.58183587E-03  7.75729330E+00
  22   22   9      F    9   --   1.00903989E+02  9.83300314E+00 -7.43162906E-01  7.76353112E+00
  23   23   14     F    9   --   1.08574396E+02  9.65776425E+00  4.64930949E-02  7.73599631E+00
  24   24   14     F    9   --   1.08360718E+02  9.65128185E+00  9.92080171E-02  7.73716575E+00
  25   25   7      F    9   --   9.56506505E+01  9.68398099E+00 -9.23006881E-01  7.74471117E+00
  26   26   6      F    9   --   9.85748936E+01  9.75610077E+00 -3.97776808E-01  7.74822350E+00
  27   27   11     F    9   --   1.00861638E+02  9.64359668E+00 -3.28147186E-01  7.72946136E+00
  28   28   12     F    9   --   9.17878132E+01  1.00135836E+01 -2.66564466E-01  7.73674187E+00
  29   29   15     Pr   59  --   1.12317000E+02  5.56168730E+01  1.15628854E-01  8.56184216E+00
  30   30   15     Pr   59  --   1.12559339E+02  5.43416551E+01  2.11030506E-01  8.56251871E+00
  31   31   16     Tb   65  --   8.94599315E+01  5.82487458E+01 -4.11783178E-01  6.66509919E+00
  32   32   16     Tb   65  --   8.93658938E+01  5.76008687E+01  1.18916686E+00  6.66465193E+00
  33   33   17     Hf   72  --   6.50513437E+01  6.63187449E+01 -2.55254372E+00  9.12895417E+00
  34   34   17     Hf   72  --   6.52801348E+01  6.70945389E+01 -2.91279845E+00  9.12895799E+00
  35   35   18     Hf   72  --   6.53781632E+01  6.24418605E+01 -9.64522358E-01  9.13005980E+00
  36   36   18     Hf   72  --   6.50642574E+01  6.20538853E+01 -1.19829892E+00  9.12996232E+00
  37    --   --    ??   --  --   4.47285442E-01  3.14096569E-04 -1.15025028E-02  3.13230765E-04
  38    --   --    ??   --  --   6.42405931E-01  3.44512098E-04 -1.48007314E-01  3.42615505E-04
  39    --   --    ??   --  --   6.14033447E-01  3.26972220E-04 -2.23083570E-02  3.26107035E-04
  40    --   --    ??   --  --   6.66442545E-01  2.84980379E-04  2.51439493E-02  2.83527132E-04
  41    --   --    ??   --  --   3.45139334E-01  1.24483240E-04  1.95517282E-02  1.24039016E-04
  42    --   --    ??   --  --   2.92309588E-01  1.04404814E-04 -4.06016539E-03  1.04218404E-04
------------------------------------------------------------------------------------------------
  Sum                            3.34137209E+03  7.57215462E+02 -1.34622296E-11  2.84000004E+02
```

critic2 took 4.6 s, reading the grids included, with 16 threads (Intel(R) Xeon(R) Processor).

Then they were found with those settings in the hybrid HSE06.

```
       N       E                     dE             d eps       ncg     rms          rms(c)
DAV:   1    -0.316478386368E+03   -0.31648E+03   -0.68439E+00   720   0.991E+00    0.194E+02
DAV:   2    -0.316533036216E+03   -0.54650E-01   -0.39466E-01  1230   0.244E+00    0.179E+02
DAV:   3    -0.316516850160E+03    0.16186E-01   -0.20073E-02  1200   0.516E-01    0.142E+02
DAV:   4    -0.316509417531E+03    0.74326E-02   -0.82875E-03  1050   0.322E-01    0.110E+02
DAV:   5    -0.316506644810E+03    0.27727E-02   -0.37817E-03   990   0.225E-01    0.849E+01
DAV:   6    -0.316505662397E+03    0.98241E-03   -0.17785E-03   900   0.153E-01    0.647E+01
DAV:   7    -0.316505354945E+03    0.30745E-03   -0.97464E-04   630   0.120E-01    0.499E+01
DAV:   8    -0.316505277174E+03    0.77770E-04   -0.48989E-04   600   0.103E-01    0.382E+01
DAV:   9    -0.316505298148E+03   -0.20974E-04   -0.50229E-04   600   0.896E-02    0.297E+01
DAV:  10    -0.316505336057E+03   -0.37908E-04   -0.22529E-04   540   0.730E-02    0.227E+01
DAV:  11    -0.316505372833E+03   -0.36776E-04   -0.16980E-04   540   0.683E-02    0.173E+01
DAV:  12    -0.316505405695E+03   -0.32862E-04   -0.12881E-04   540   0.550E-02    0.133E+01
DAV:  13    -0.316505430375E+03   -0.24680E-04   -0.90798E-05   540   0.498E-02    0.103E+01
DAV:  14    -0.316505449500E+03   -0.19125E-04   -0.67078E-05   540   0.397E-02
   1 F= -.31650545E+03 E0= -.31650545E+03  d E =-.744234E-16
```

```
* Integrated atomic properties
# Integrable properties 1 to 4
# Id   cp   ncp   Name  Z   mult     Volume            Pop             Lap          electrons
  1    1    1      F    9   --   9.53801295E+01  9.77037926E+00  1.55908363E+00  7.75531368E+00
  2    2    2      F    9   --   1.03628247E+02  9.68079992E+00  4.69174537E-01  7.74612494E+00
  3    3    3      F    9   --   8.59935255E+01  9.76390302E+00  4.62211255E-01  7.77038035E+00
  4    4    4      F    9   --   8.38661508E+01  9.75575363E+00  1.08341508E+00  7.76043695E+00
  5    5    4      F    9   --   8.34060498E+01  9.88561661E+00 -1.27332497E-01  7.75685198E+00
  6    6    5      F    9   --   8.24630713E+01  9.85161450E+00 -2.37925938E-01  7.77547301E+00
  7    7    6      F    9   --   9.85294780E+01  9.82969520E+00  7.59747993E-01  7.75444865E+00
  8    8    7      F    9   --   9.58036171E+01  9.66664638E+00  8.80759458E-01  7.75192482E+00
  9    9    8      F    9   --   1.10647885E+02  9.69212736E+00  1.80621106E+00  7.75347474E+00
  10   10   8      F    9   --   1.10510622E+02  9.63328756E+00  5.09316659E-01  7.75225568E+00
  11   11   9      F    9   --   1.01253514E+02  9.85839321E+00  8.55036480E-02  7.76930990E+00
  12   12   10     F    9   --   9.92354197E+01  9.71626768E+00 -1.53674918E+00  7.76263957E+00
  13   13   1      F    9   --   9.52667535E+01  1.02704046E+01  7.87487866E-01  7.75446317E+00
  14   14   2      F    9   --   1.03358877E+02  9.68001297E+00 -1.34517276E-01  7.74550754E+00
  15   15   11     F    9   --   1.01931773E+02  9.69055259E+00  4.21266019E-01  7.73794460E+00
  16   16   12     F    9   --   9.19654171E+01  9.83028465E+00 -2.74823517E-01  7.74426611E+00
  17   17   5      F    9   --   8.28518976E+01  9.78322554E+00  1.53594400E+00  7.77887279E+00
  18   18   13     F    9   --   8.11636437E+01  9.83111433E+00  1.36148221E+00  7.78019992E+00
  19   19   13     F    9   --   8.07815333E+01  9.71794976E+00  4.97324627E-01  7.77675571E+00
  20   20   3      F    9   --   8.56240335E+01  9.74902381E+00 -8.83604724E-01  7.76745328E+00
  21   21   10     F    9   --   9.93271030E+01  9.73023914E+00 -3.64718594E-02  7.76315431E+00
  22   22   9      F    9   --   1.00855003E+02  9.83835810E+00 -7.12201057E-01  7.76871337E+00
  23   23   14     F    9   --   1.08782043E+02  9.66464470E+00  4.31949234E-04  7.74280497E+00
  24   24   14     F    9   --   1.09074250E+02  9.65857520E+00  1.55852919E-01  7.74437792E+00
  25   25   7      F    9   --   9.57927249E+01  9.69080457E+00 -9.70267535E-01  7.75149665E+00
  26   26   6      F    9   --   9.86658515E+01  9.76278098E+00 -3.76043751E-01  7.75490023E+00
  27   27   11     F    9   --   1.00849550E+02  9.65112169E+00 -5.39666666E-01  7.73692305E+00
  28   28   12     F    9   --   9.16752251E+01  1.00202469E+01 -3.06479776E-01  7.74345141E+00
  29   29   15     Pr   59  --   1.11212882E+02  5.56092722E+01  1.63361342E-01  8.55426903E+00
  30   30   15     Pr   59  --   1.11515008E+02  5.43340015E+01  2.94015171E-01  8.55507541E+00
  31   31   16     Tb   65  --   8.92271336E+01  5.82330450E+01 -3.84796273E-01  6.65006275E+00
  32   32   16     Tb   65  --   8.91317984E+01  5.75851779E+01  1.14737817E+00  6.64961225E+00
  33   33   17     Hf   72  --   6.46866363E+01  6.62863143E+01 -2.53052308E+00  9.09697036E+00
  34   34   17     Hf   72  --   6.49885664E+01  6.70618772E+01 -2.94813849E+00  9.09677146E+00
  35   35   18     Hf   72  --   6.50321316E+01  6.24093798E+01 -9.08544502E-01  9.09798623E+00
  36   36   18     Hf   72  --   6.47273912E+01  6.20217930E+01 -1.17745139E+00  9.09829382E+00
  37    --   --    ??   --  --   4.67194128E-01  3.00348945E-04 -8.54257508E-03  3.01675889E-04
  38    --   --    ??   --  --   9.63557803E-01  4.32916352E-04  4.16169096E-02  4.33910123E-04
  39    --   --    ??   --  --   3.23774699E-01  1.55921519E-04 -2.85936509E-03  1.56198205E-04
  40    --   --    ??   --  --   1.43095578E-01  5.68780825E-05  4.99610007E-02  5.75422298E-05
  41    --   --    ??   --  --   1.57573755E-01  6.09583994E-05  2.25153730E-04  6.16503731E-05
  42    --   --    ??   --  --   1.11958110E-01  3.21234509E-05  2.51688051E-02  3.23615674E-05
------------------------------------------------------------------------------------------------
  Sum                            3.34137209E+03  7.57215724E+02  4.61947147E-12  2.84000004E+02
```

The error bar is the root of the sum of the squares of the two changes in each element's mean. It covers the settings and the choice between these two functionals, and not the choice of how to divide space.

| Element | First run (e) | Lighter settings (e) | HSE06 (e) | ± |
| --- | --- | --- | --- | --- |
| Tb | +2.334 | +2.335 | +2.350 | 0.015 |
| Pr | +2.436 | +2.438 | +2.445 | 0.008 |
| Hf | +2.868 | +2.870 | +2.902 | 0.032 |
| F | -0.750 | -0.751 | -0.757 | 0.006 |

Hirshfeld's rule divides space otherwise. It shares the density at each point among the atoms in proportion to their free, neutral densities, and usually gives smaller charges. Here it was applied to the smooth valence density of the first run.

```
* Integrated atomic properties
# Integrable properties 1 to 4
# Id   cp   ncp   Name  Z   mult     Volume            Pop             Lap          electrons
  1    1    1      F    9   --   6.18233984E+01  9.43484928E+00 -2.25304104E+00  7.22083295E+00
  2    2    2      F    9   --   6.39107513E+01  9.18328230E+00 -2.19836382E+00  7.21621884E+00
  3    3    3      F    9   --   5.76412065E+01  9.18099874E+00 -2.31597183E+00  7.21445250E+00
  4    4    4      F    9   --   5.67139821E+01  9.32963829E+00 -2.29716178E+00  7.20314268E+00
  5    5    4      F    9   --   5.67139717E+01  9.22321922E+00 -2.28714864E+00  7.20314253E+00
  6    6    5      F    9   --   5.61169193E+01  9.25305618E+00 -2.35743224E+00  7.21224059E+00
  7    7    6      F    9   --   6.23454583E+01  9.26720439E+00 -2.20929765E+00  7.21691311E+00
  8    8    7      F    9   --   6.11788794E+01  9.19292892E+00 -2.23558730E+00  7.20540035E+00
  9    9    8      F    9   --   6.67794112E+01  9.24465800E+00 -2.18947026E+00  7.22625774E+00
  10   10   8      F    9   --   6.67794074E+01  9.24658946E+00 -2.18945817E+00  7.22625748E+00
  11   11   9      F    9   --   6.30185968E+01  9.21493744E+00 -2.25217229E+00  7.22911440E+00
  12   12   10     F    9   --   6.21783257E+01  9.25052232E+00 -2.26446282E+00  7.21961518E+00
  13   13   1      F    9   --   6.18233985E+01  9.43601222E+00 -2.25270827E+00  7.22083292E+00
  14   14   2      F    9   --   6.39107510E+01  9.17491705E+00 -2.19796609E+00  7.21621949E+00
  15   15   11     F    9   --   6.36117411E+01  9.19145393E+00 -2.16396609E+00  7.20488032E+00
  16   16   12     F    9   --   6.05822667E+01  9.26182873E+00 -2.21940666E+00  7.20452579E+00
  17   17   5      F    9   --   5.61169149E+01  9.21390708E+00 -2.35385654E+00  7.21224080E+00
  18   18   13     F    9   --   5.52280664E+01  9.35375117E+00 -2.39788504E+00  7.21407516E+00
  19   19   13     F    9   --   5.52280665E+01  9.25844499E+00 -2.38850392E+00  7.21407522E+00
  20   20   3      F    9   --   5.76412067E+01  9.16080722E+00 -2.31393541E+00  7.21445317E+00
  21   21   10     F    9   --   6.21783257E+01  9.26851049E+00 -2.26604141E+00  7.21961517E+00
  22   22   9      F    9   --   6.30185969E+01  9.18325963E+00 -2.24895834E+00  7.22911532E+00
  23   23   14     F    9   --   6.59743268E+01  9.37722507E+00 -2.18919737E+00  7.20917596E+00
  24   24   14     F    9   --   6.59743230E+01  9.25720987E+00 -2.17846334E+00  7.20917610E+00
  25   25   7      F    9   --   6.11788794E+01  9.18560379E+00 -2.23506710E+00  7.20539950E+00
  26   26   6      F    9   --   6.23454615E+01  9.27467016E+00 -2.20963682E+00  7.21691311E+00
  27   27   11     F    9   --   6.36117406E+01  9.23281985E+00 -2.16804225E+00  7.20488031E+00
  28   28   12     F    9   --   6.05822679E+01  9.26755247E+00 -2.21992980E+00  7.20452563E+00
  29   29   15     Pr   59  --   2.45248638E+02  5.57044745E+01  7.52885246E+00  1.02007031E+01
  30   30   15     Pr   59  --   2.45248640E+02  5.62305451E+01  7.52539197E+00  1.02007031E+01
  31   31   16     Tb   65  --   2.06262973E+02  6.04338956E+01  7.03738171E+00  8.29553895E+00
  32   32   16     Tb   65  --   2.06263013E+02  6.08192530E+01  7.03963455E+00  8.29554062E+00
  33   33   17     Hf   72  --   1.80524600E+02  6.85650213E+01  8.49480546E+00  1.12546990E+01
  34   34   17     Hf   72  --   1.80524638E+02  6.81013083E+01  8.48768931E+00  1.12547010E+01
  35   35   18     Hf   72  --   1.81546472E+02  6.84412092E+01  8.46736124E+00  1.12522137E+01
  36   36   18     Hf   72  --   1.81546474E+02  6.96790304E+01  8.47201559E+00  1.12522134E+01
------------------------------------------------------------------------------------------------
  Sum                            3.34137209E+03  7.67094596E+02  1.47894141E-10  2.84000005E+02
```

critic2 took 14.5 s, reading the grids included, with 16 threads (AMD EPYC).

| Element | Valence | Mean N | Hirshfeld charge (e) | Bader charge (e) |
| --- | --- | --- | --- | --- |
| Tb | 9 | 8.296 | +0.704 | +2.334 |
| Pr | 11 | 10.201 | +0.799 | +2.436 |
| Hf | 12 | 11.253 | +0.747 | +2.868 |
| F | 7 | 7.214 | -0.214 | -0.750 |

The nominal charges are oxidation states that were assumed with the composition, and not calculated, so they need not be this structure's. Against them the mean Bader charges are Tb +2.33 for +3 (78%), Pr +2.44 for +3 (81%), Hf +2.87 for +4 (72%) and F -0.75 for -1 (75%).

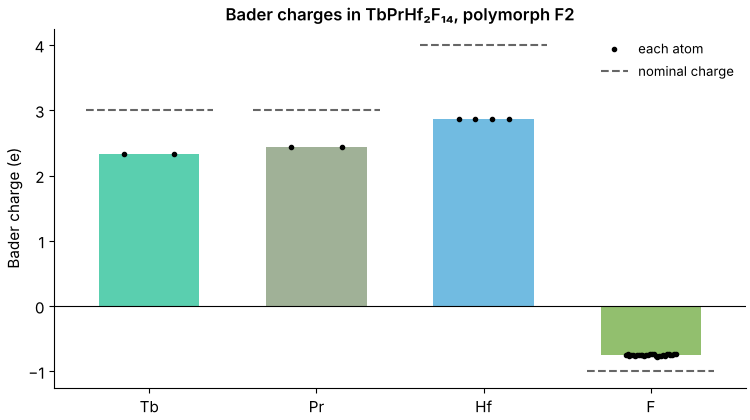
Ordering S18 (C2). The Bader charge of each atom (dots) and each element's mean (bars), with the assumed nominal charges (dashed).

Neighbours are pairs with no third atom in the sphere that they span, and within 1.2 times either atom's nearest distance, with each distance scaled by the two covalent radii. A contact with under a fifth of the density of the densest one between the same elements is left out, as is one whose line dips twice. Along each pair's straight line the density of all electrons was interpolated, and its least value found. That lies close to the bond critical point of an unbent bond. It is low where closed shells touch, and higher where electrons are shared. Its place divides the distance into two radii.

| Pair | Distance (Å) | In the cell | Least density (e/Å³) | First radius (Å) | Second radius (Å) |
| --- | --- | --- | --- | --- | --- |
| Hf1–F1 | 2.027 | 2 | 0.690 | 1.07 | 0.95 |
| Hf2–F14 | 2.029 | 2 | 0.687 | 1.08 | 0.95 |
| Hf2–F10 | 2.030 | 2 | 0.683 | 1.08 | 0.95 |
| Hf2–F12 | 2.031 | 2 | 0.681 | 1.08 | 0.95 |
| Hf1–F7 | 2.032 | 2 | 0.676 | 1.08 | 0.96 |
| Hf1–F8 | 2.032 | 2 | 0.684 | 1.08 | 0.96 |
| Hf1–F2 | 2.033 | 2 | 0.688 | 1.08 | 0.96 |
| Hf2–F11 | 2.041 | 2 | 0.675 | 1.08 | 0.96 |
| Hf1–F4 | 2.043 | 2 | 0.661 | 1.08 | 0.96 |
| Hf2–F3 | 2.048 | 2 | 0.655 | 1.09 | 0.96 |
| Hf2–F9 | 2.057 | 2 | 0.639 | 1.09 | 0.97 |
| Hf1–F6 | 2.064 | 2 | 0.625 | 1.09 | 0.97 |
| Hf2–F13 | 2.129 | 2 | 0.527 | 1.13 | 1.00 |
| Hf1–F5 | 2.146 | 2 | 0.504 | 1.12 | 1.03 |
| Tb–F11 | 2.220 | 2 | 0.469 | 1.20 | 1.02 |
| Tb–F12 | 2.220 | 2 | 0.457 | 1.20 | 1.02 |
| Tb–F6 | 2.227 | 2 | 0.451 | 1.20 | 1.02 |
| Tb–F14 | 2.264 | 2 | 0.409 | 1.22 | 1.04 |
| Tb–F7 | 2.265 | 2 | 0.406 | 1.22 | 1.04 |
| Tb–F4 | 2.294 | 2 | 0.380 | 1.24 | 1.06 |
| Tb–F5 | 2.298 | 2 | 0.377 | 1.24 | 1.06 |
| Tb–F13 | 2.525 | 2 | 0.209 | 1.34 | 1.19 |
| Pr–F2 | 2.317 | 2 | 0.418 | 1.27 | 1.04 |
| Pr–F1 | 2.328 | 2 | 0.397 | 1.28 | 1.05 |
| Pr–F8 | 2.345 | 2 | 0.382 | 1.29 | 1.06 |
| Pr–F9 | 2.351 | 2 | 0.375 | 1.29 | 1.06 |
| Pr–F10 | 2.379 | 2 | 0.349 | 1.31 | 1.07 |
| Pr–F3 | 2.390 | 2 | 0.345 | 1.31 | 1.08 |
| Pr–F13 | 2.394 | 2 | 0.341 | 1.32 | 1.08 |
| Pr–F5 | 2.693 | 2 | 0.165 | 1.45 | 1.24 |

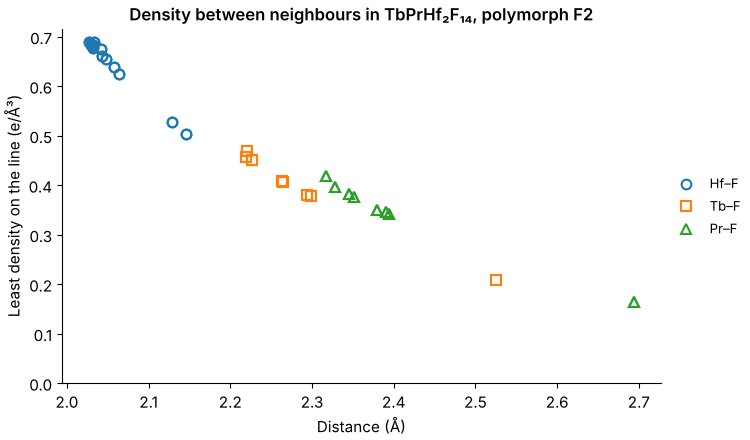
Ordering S18 (C2). The least electron density on the straight line between each pair of neighbours, against their distance.

This is the density in e/Å³ along the densest contact of each pair of elements, against the share of the way from the first atom to the second.

| Share | Hf–F, 2.03 Å | Tb–F, 2.22 Å | Pr–F, 2.32 Å |
| --- | --- | --- | --- |
| 0.15 | 88.4 | 59 | 45.2 |
| 0.20 | 25.8 | 17.3 | 14.2 |
| 0.25 | 10.8 | 7.13 | 5.31 |
| 0.30 | 5.66 | 3.9 | 2.93 |
| 0.35 | 3.06 | 2.23 | 1.83 |
| 0.40 | 1.68 | 1.26 | 1.12 |
| 0.45 | 1 | 0.747 | 0.697 |
| 0.50 | 0.727 | 0.515 | 0.478 |
| 0.55 | 0.706 | 0.473 | 0.418 |
| 0.60 | 0.892 | 0.586 | 0.497 |
| 0.65 | 1.33 | 0.895 | 0.751 |
| 0.70 | 2.13 | 1.52 | 1.3 |
| 0.75 | 3.52 | 2.7 | 2.37 |
| 0.80 | 5.84 | 4.83 | 4.36 |
| 0.85 | 9.22 | 8.29 | 7.78 |

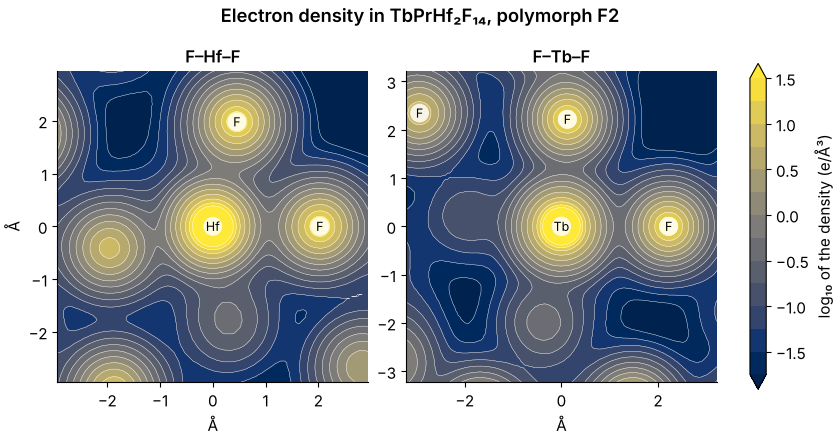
Ordering S18 (C2). The density of all electrons in planes through F–Hf–F and F–Tb–F, with contours a quarter of a decade apart. Atoms within 0.35 Å of a plane are labelled.

The electron localisation function, ELF, is near 1 where electrons pair, 0.5 in a uniform gas, and near 0 between closed shells. It was found from the smooth valence orbitals on a grid of 32×60×64 points, so it is only qualitative near a nucleus, and means nothing inside the cores. These are its values along the same lines.

| Share | Hf–F | Tb–F | Pr–F |
| --- | --- | --- | --- |
| 0.25 | 0.88 | 0.23 | 0.78 |
| 0.30 | 0.87 | 0.35 | 0.80 |
| 0.35 | 0.80 | 0.38 | 0.79 |
| 0.40 | 0.56 | 0.32 | 0.70 |
| 0.45 | 0.27 | 0.21 | 0.46 |
| 0.50 | 0.15 | 0.15 | 0.21 |
| 0.55 | 0.22 | 0.20 | 0.14 |
| 0.60 | 0.46 | 0.39 | 0.27 |
| 0.65 | 0.71 | 0.66 | 0.55 |
| 0.70 | 0.81 | 0.80 | 0.77 |
| 0.75 | 0.82 | 0.83 | 0.83 |

| Pair | Mean ELF where the density is least |
| --- | --- |
| Hf–F | 0.17 |
| Tb–F | 0.14 |
| Pr–F | 0.11 |

Its maxima above 0.6 that lie over 0.45 Å from every nucleus mark bonding pairs, lone pairs, or the closed outer shell of an anion or a cation. One this close to a heavy atom can lie inside its core. In a void with almost no density the function is unreliable. Those over 0.5 Å beyond the nearest atom's covalent radius aren't listed. This is the highest beside each site.

| Nearest site | ELF | Fractional position | Distance (Å) | Next nearest | Its distance (Å) |
| --- | --- | --- | --- | --- | --- |
| Hf1 | 0.88 | 0.406 0.317 0.500 | 0.56 | F6 | 1.73 |
| Hf2 | 0.88 | 0.750 0.267 0.000 | 0.54 | F10 | 1.83 |
| F11 | 0.86 | 0.438 0.500 0.078 | 0.59 | F12 | 2.37 |
| F2 | 0.85 | 0.125 0.033 0.547 | 0.52 | Hf1 | 2.24 |
| F8 | 0.85 | 0.250 0.217 0.297 | 0.55 | Hf1 | 2.24 |
| F14 | 0.85 | 0.781 0.300 0.203 | 0.56 | Hf2 | 2.32 |
| F6 | 0.85 | 0.969 0.683 0.609 | 0.56 | Hf1 | 2.27 |
| F9 | 0.85 | 0.281 0.183 0.062 | 0.55 | Hf2 | 2.22 |
| F4 | 0.85 | 0.594 0.400 0.688 | 0.58 | F7 | 2.35 |
| F3 | 0.85 | 0.438 0.133 0.797 | 0.53 | Hf2 | 2.30 |
| F5 | 0.85 | 0.125 0.717 0.391 | 0.55 | F1 | 2.35 |
| F7 | 0.85 | 0.219 0.433 0.344 | 0.55 | Hf1 | 2.26 |
| F12 | 0.85 | 0.438 0.433 0.906 | 0.54 | Hf2 | 2.22 |
| F1 | 0.85 | 0.906 0.933 0.406 | 0.57 | F2 | 2.25 |
| F13 | 0.85 | 0.875 0.767 0.109 | 0.58 | F12 | 2.19 |
| F10 | 0.85 | 0.562 0.933 0.859 | 0.53 | Hf2 | 2.30 |
| Pr | 0.84 | 0.281 0.017 0.250 | 0.79 | F9 | 1.97 |

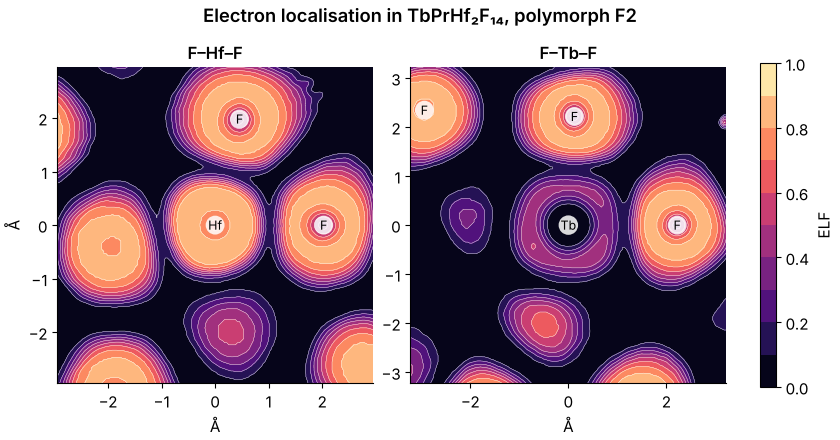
Ordering S18 (C2). The electron localisation function of the valence electrons in planes through F–Hf–F and F–Tb–F. Atoms within 0.35 Å of a plane are labelled, and values inside their cores mean nothing. Any specks or ragged edges where the density is low are numerical noise.

VASP averages an electron's electrostatic energy in the smooth density over a small sphere round each nucleus. Between atoms of one element, a lower energy tends to bind the core electrons more tightly. It isn't a core level, which also feels exchange and correlation, and the true shape of the atom's own shells inside its sphere. So calculated core levels can split by more or less. These are VASP's values in eV, with the atoms in order of atomic number.

```
 average (electrostatic) potential at core
       1-119.8089       2-119.9031       3-119.9555       4-119.9514       5-119.9514
       6-120.1349       7-119.7786       8-120.0503       9-119.7712      10-119.7712
      11-119.8032      12-119.9882      13-119.8089      14-119.9031      15-119.9246
      16-119.9108      17-120.1349      18-120.2822      19-120.2822      20-119.9554
      21-119.9882      22-119.8032      23-119.8639      24-119.8639      25-120.0503
      26-119.7786      27-119.9246      28-119.9108      29 -42.8296      30 -42.8296
      31 -40.2880      32 -40.2880      33 -96.7974      34 -96.7974      35 -96.8131
      36 -96.8131
```

| Site | Energy at the core (eV) | Below the element's mean (eV) | Madelung potential of the Bader charges (V) | Of the nominal charges (V) |
| --- | --- | --- | --- | --- |
| Tb | -40.288 | 0.00 | -21.68 | -28.13 |
| Pr | -42.830 | 0.00 | -21.22 | -26.84 |
| Hf1 | -96.797 | -0.01 | -27.27 | -37.42 |
| Hf2 | -96.813 | +0.01 | -27.19 | -37.30 |
| F1 | -119.809 | -0.13 | +8.71 | +11.56 |
| F2 | -119.903 | -0.03 | +8.57 | +11.41 |
| F3 | -119.955 | +0.02 | +9.60 | +12.80 |
| F4 | -119.951 | +0.01 | +9.45 | +12.98 |
| F5 | -120.135 | +0.20 | +9.78 | +12.91 |
| F6 | -119.779 | -0.16 | +8.72 | +11.89 |
| F7 | -120.050 | +0.11 | +8.99 | +12.38 |
| F8 | -119.771 | -0.17 | +8.24 | +10.93 |
| F9 | -119.803 | -0.13 | +9.01 | +11.86 |
| F10 | -119.988 | +0.05 | +9.12 | +12.13 |
| F11 | -119.925 | -0.01 | +8.56 | +11.81 |
| F12 | -119.911 | -0.03 | +8.76 | +12.03 |
| F13 | -120.282 | +0.34 | +10.06 | +13.17 |
| F14 | -119.864 | -0.07 | +8.24 | +11.27 |

The Madelung potentials are Ewald sums over point charges at the other nuclei. A higher one binds electrons more tightly, but it leaves out the atom's own charge and the shapes of its neighbours, so it need not follow small shifts. Their energy, E = ½ Σ qV, is -9.81 eV per atom with the Bader charges and -17.58 with the nominal ones.

### Ordering S16 (P-1)

The cell has 36 atoms, and these vectors in Å, which fix the axes x, y and z and all fractional coordinates: a₁ = (5.3792, -0.0012, 0.0001); a₂ = (2.6184, 9.4696, -0.0088); a₃ = (2.6090, 1.7061, 9.7514). The 4f electrons of Pr and Tb are kept in the core, so their levels, moments and transitions are left out. The density is that of r²SCAN+rVV10 in VASP at 600 eV, on a 4×2×2 mesh of k-points, and is tabulated on a grid of 80×144×150 points.

```
       N       E                     dE             d eps       ncg     rms          rms(c)
DAV:   1    -0.543325726149E+03   -0.54333E+03   -0.12672E+01  5496   0.146E+01    0.835E+01
DAV:   2    -0.542927436328E+03    0.39829E+00   -0.17339E+00  6224   0.770E+00    0.525E+01
DAV:   3    -0.542933004369E+03   -0.55680E-02   -0.51005E-01  6360   0.290E+00    0.162E+00
DAV:   4    -0.542909223971E+03    0.23780E-01   -0.15969E-01  6440   0.236E+00    0.161E+00
DAV:   5    -0.542908675244E+03    0.54873E-03   -0.13341E-02  6504   0.638E-01    0.154E+00
DAV:   6    -0.542908637272E+03    0.37972E-04   -0.88207E-04  6864   0.190E-01    0.926E-02
DAV:   7    -0.542908623350E+03    0.13922E-04   -0.90139E-05  5528   0.708E-02    0.410E-02
DAV:   8    -0.542908621115E+03    0.22350E-05   -0.17702E-05  3520   0.319E-02
   1 F= -.54290862E+03 E0= -.54290862E+03  d E =-.274881E-43
```

This is critic2's table, with the atoms in order of atomic number. Volumes are in bohr³, each of 0.14818 Å³. The last column has the valence electrons in each basin, and the columns cp, ncp and mult, which label the sites, aren't used. Nor are Pop and Lap, the sums of the whole density and its Laplacian, which the cusps spoil.

```
* Integrated atomic properties
# Integrable properties 1 to 4
# Id   cp   ncp   Name  Z   mult     Volume            Pop             Lap          electrons
  1    1    1      F    9   --   9.25519004E+01  9.74952455E+00  1.08918484E-01  7.73702114E+00
  2    2    2      F    9   --   1.04671417E+02  9.69403420E+00 -4.27853495E-01  7.74135212E+00
  3    3    3      F    9   --   8.74222120E+01  9.77263539E+00 -5.05345982E-01  7.76064415E+00
  4    4    3      F    9   --   8.74222120E+01  9.77263539E+00 -5.05345982E-01  7.76064415E+00
  5    5    4      F    9   --   8.43304603E+01  9.74286111E+00  5.19733996E-01  7.75516876E+00
  6    6    5      F    9   --   8.34987699E+01  9.93738240E+00  8.58871156E-01  7.77975981E+00
  7    7    6      F    9   --   1.02526693E+02  9.74010934E+00  4.30547462E-01  7.76054354E+00
  8    8    7      F    9   --   9.65001478E+01  9.74463234E+00  1.09094655E+00  7.74756923E+00
  9    9    8      F    9   --   1.10660097E+02  9.73490799E+00 -2.66007426E-01  7.74652645E+00
  10   10   9      F    9   --   1.06839520E+02  9.71862371E+00 -4.47801097E-01  7.73507012E+00
  11   11   10     F    9   --   1.00716533E+02  9.72556035E+00  1.02572892E+00  7.74825249E+00
  12   12   11     F    9   --   9.80409641E+01  9.70531368E+00 -1.23707363E+00  7.75414380E+00
  13   13   12     F    9   --   9.50046241E+01  9.68831223E+00 -1.07253681E+00  7.74776895E+00
  14   14   13     F    9   --   1.00491963E+02  9.76757908E+00  2.88590870E-01  7.72769514E+00
  15   15   2      F    9   --   1.04671417E+02  9.69403420E+00 -4.27853495E-01  7.74135212E+00
  16   16   1      F    9   --   9.25519004E+01  9.74952455E+00  1.08918484E-01  7.73702114E+00
  17   17   14     F    9   --   8.15386767E+01  9.76048238E+00  2.03092327E-01  7.76499788E+00
  18   18   14     F    9   --   8.15386767E+01  9.76048238E+00  2.03092327E-01  7.76499788E+00
  19   19   5      F    9   --   8.34987699E+01  9.93738240E+00  8.58871156E-01  7.77975981E+00
  20   20   4      F    9   --   8.43304603E+01  9.74286111E+00  5.19733996E-01  7.75516876E+00
  21   21   7      F    9   --   9.65001478E+01  9.74463234E+00  1.09094655E+00  7.74756923E+00
  22   22   6      F    9   --   1.02526693E+02  9.74010934E+00  4.30547461E-01  7.76054354E+00
  23   23   9      F    9   --   1.06839520E+02  9.71862371E+00 -4.47801096E-01  7.73507012E+00
  24   24   8      F    9   --   1.10660097E+02  9.73490799E+00 -2.66007426E-01  7.74652645E+00
  25   25   11     F    9   --   9.80409641E+01  9.70531368E+00 -1.23707363E+00  7.75414380E+00
  26   26   10     F    9   --   1.00716533E+02  9.72556035E+00  1.02572892E+00  7.74825249E+00
  27   27   13     F    9   --   1.00491963E+02  9.76757908E+00  2.88590870E-01  7.72769514E+00
  28   28   12     F    9   --   9.50046241E+01  9.68831223E+00 -1.07253681E+00  7.74776895E+00
  29   29   15     Pr   59  --   1.11510562E+02  5.56357209E+01  5.92952274E-01  8.56519631E+00
  30   30   15     Pr   59  --   1.11510562E+02  5.56357209E+01  5.92952274E-01  8.56519631E+00
  31   31   16     Tb   65  --   8.97863951E+01  6.05672956E+01 -1.25825787E-01  6.66557744E+00
  32   32   16     Tb   65  --   8.97863951E+01  6.05672956E+01 -1.25825788E-01  6.66557744E+00
  33   33   17     Hf   72  --   6.55206793E+01  7.02908134E+01 -1.26160644E+00  9.13187412E+00
  34   34   18     Hf   72  --   6.47973143E+01  6.69876320E+01  2.24668631E-01  9.13083816E+00
  35   35   18     Hf   72  --   6.47973143E+01  6.69876320E+01  2.24668631E-01  9.13083816E+00
  36   36   17     Hf   72  --   6.55206793E+01  7.02908134E+01 -1.26160644E+00  9.13187412E+00
------------------------------------------------------------------------------------------------
  Sum                            3.35281786E+03  7.79926842E+02 -9.11470899E-12  2.83999999E+02
```

critic2 took 6.1 s, reading the grids included, with 16 threads (AMD EPYC).

The basins hold 284.000 of the cell's 284 valence electrons, and fill 496.84 of its 496.84 Å³. An atom's charge is the valence count that the calculation gives it, less the electrons N in its basin. Its radius is that of a sphere of the basin's volume.

| Site | Atoms | Fractional position | Valence | N | Charge (e) | Volume (Å³) | Radius (Å) |
| --- | --- | --- | --- | --- | --- | --- | --- |
| Tb | 2 | 0.634 0.782 0.513 | 9 | 6.666 | +2.334 | 13.30 | 1.47 |
| Pr | 2 | 0.436 0.720 0.986 | 11 | 8.565 | +2.435 | 16.52 | 1.58 |
| Hf1 | 2 | 0.853 0.498 0.240 | 12 | 9.132 | +2.868 | 9.71 | 1.32 |
| Hf2 | 2 | 0.080 0.000 0.275 | 12 | 9.131 | +2.869 | 9.60 | 1.32 |
| F1 | 2 | 0.376 0.866 0.362 | 7 | 7.737 | -0.737 | 13.71 | 1.48 |
| F2 | 2 | 0.632 0.692 0.172 | 7 | 7.741 | -0.741 | 15.51 | 1.55 |
| F3 | 2 | 0.886 0.623 0.895 | 7 | 7.761 | -0.761 | 12.95 | 1.46 |
| F4 | 2 | 0.099 0.120 0.410 | 7 | 7.755 | -0.755 | 12.50 | 1.44 |
| F5 | 2 | 0.623 0.466 0.113 | 7 | 7.780 | -0.780 | 12.37 | 1.43 |
| F6 | 2 | 0.384 0.100 0.172 | 7 | 7.761 | -0.761 | 15.19 | 1.54 |
| F7 | 2 | 0.671 0.340 0.356 | 7 | 7.748 | -0.748 | 14.30 | 1.51 |
| F8 | 2 | 0.210 0.913 0.101 | 7 | 7.747 | -0.747 | 16.40 | 1.58 |
| F9 | 2 | 0.717 0.587 0.412 | 7 | 7.735 | -0.735 | 15.83 | 1.56 |
| F10 | 2 | 0.857 0.610 0.652 | 7 | 7.748 | -0.748 | 14.92 | 1.53 |
| F11 | 2 | 0.119 0.844 0.852 | 7 | 7.754 | -0.754 | 14.53 | 1.51 |
| F12 | 2 | 0.119 0.622 0.156 | 7 | 7.748 | -0.748 | 14.08 | 1.50 |
| F13 | 2 | 0.958 0.812 0.335 | 7 | 7.728 | -0.728 | 14.89 | 1.53 |
| F14 | 2 | 0.684 0.043 0.390 | 7 | 7.765 | -0.765 | 12.08 | 1.42 |

For an error bar the charges were found again in r²SCAN with lighter settings: 500 eV, a 2×1×1 mesh, a grid of 64×120×128 points and no rVV10.

```
* Integrated atomic properties
# Integrable properties 1 to 4
# Id   cp   ncp   Name  Z   mult     Volume            Pop             Lap          electrons
  1    1    1      F    9   --   9.22438575E+01  9.80217560E+00  4.49361175E-01  7.73724995E+00
  2    2    2      F    9   --   1.03747773E+02  9.76482144E+00 -1.50786799E-03  7.74151714E+00
  3    3    3      F    9   --   8.73369973E+01  9.67184635E+00  6.20705503E-01  7.76114750E+00
  4    4    3      F    9   --   8.73369973E+01  9.67184635E+00  6.20705503E-01  7.76114750E+00
  5    5    4      F    9   --   8.42538346E+01  9.64232919E+00 -5.71152046E+00  7.75558960E+00
  6    6    5      F    9   --   8.34449565E+01  9.80358657E+00  1.12092021E+00  7.78117105E+00
  7    7    6      F    9   --   1.02110931E+02  9.76106077E+00  1.41601143E+00  7.76120093E+00
  8    8    7      F    9   --   9.63443433E+01  9.73331273E+00 -8.61664994E-01  7.74739669E+00
  9    9    8      F    9   --   1.10126393E+02  9.66972493E+00 -2.26967081E+00  7.74697787E+00
  10   10   9      F    9   --   1.07176675E+02  9.71900181E+00 -1.94867537E-01  7.73631927E+00
  11   11   10     F    9   --   1.00497444E+02  9.76776167E+00  2.06965078E-01  7.74918044E+00
  12   12   11     F    9   --   9.76524116E+01  9.75128259E+00 -3.69482019E-01  7.75406501E+00
  13   13   12     F    9   --   9.49217770E+01  9.67674126E+00 -3.08178888E+00  7.74861097E+00
  14   14   13     F    9   --   1.00106804E+02  9.66829328E+00  9.44496776E+00  7.72827646E+00
  15   15   2      F    9   --   1.03747773E+02  9.76482144E+00 -1.50786796E-03  7.74151714E+00
  16   16   1      F    9   --   9.22438575E+01  9.80217560E+00  4.49361175E-01  7.73724995E+00
  17   17   14     F    9   --   8.13941884E+01  9.96193855E+00 -5.87015892E-02  7.76525619E+00
  18   18   14     F    9   --   8.13941884E+01  9.96193855E+00 -5.87015902E-02  7.76525619E+00
  19   19   5      F    9   --   8.34449565E+01  9.80358657E+00  1.12092021E+00  7.78117105E+00
  20   20   4      F    9   --   8.42538346E+01  9.64232919E+00 -5.71152046E+00  7.75558960E+00
  21   21   7      F    9   --   9.63443433E+01  9.73331273E+00 -8.61664994E-01  7.74739669E+00
  22   22   6      F    9   --   1.02110931E+02  9.76106077E+00  1.41601143E+00  7.76120093E+00
  23   23   9      F    9   --   1.07176675E+02  9.71900181E+00 -1.94867537E-01  7.73631927E+00
  24   24   8      F    9   --   1.10126393E+02  9.66972493E+00 -2.26967081E+00  7.74697787E+00
  25   25   11     F    9   --   9.76524116E+01  9.75128259E+00 -3.69482019E-01  7.75406501E+00
  26   26   10     F    9   --   1.00497444E+02  9.76776167E+00  2.06965078E-01  7.74918044E+00
  27   27   13     F    9   --   1.00106804E+02  9.66829328E+00  9.44496776E+00  7.72827646E+00
  28   28   12     F    9   --   9.49217770E+01  9.67674126E+00 -3.08178888E+00  7.74861097E+00
  29   29   15     Pr   59  --   1.11762767E+02  5.45039701E+01 -1.05534811E+00  8.56236664E+00
  30   30   15     Pr   59  --   1.11762767E+02  5.45039701E+01 -1.05534811E+00  8.56236664E+00
  31   31   16     Tb   65  --   9.01007650E+01  5.74960572E+01  4.54298053E-01  6.66512599E+00
  32   32   16     Tb   65  --   9.01007650E+01  5.74960572E+01  4.54298053E-01  6.66512599E+00
  33   33   17     Hf   72  --   6.57436718E+01  6.31834269E+01  9.41642318E-02  9.12905630E+00
  34   34   18     Hf   72  --   6.48747589E+01  7.72492365E+01 -3.24414664E-01  9.12817900E+00
  35   35   18     Hf   72  --   6.48747589E+01  7.72492365E+01 -3.24414665E-01  9.12817900E+00
  36   36   17     Hf   72  --   6.57436718E+01  6.31834269E+01  9.41642318E-02  9.12905630E+00
  37    --   --    ??   --  --   3.36219502E-01  2.37144060E-04 -1.08774869E-02  2.36472760E-04
  38    --   --    ??   --  --   3.36219502E-01  2.37144060E-04 -1.08774869E-02  2.36472760E-04
  39    --   --    ??   --  --   7.78140567E-01  4.65600062E-04  1.04952261E-01  4.63079576E-04
  40    --   --    ??   --  --   7.78140567E-01  4.65600062E-04  1.04952261E-01  4.63079576E-04
  41    --   --    ??   --  --   1.71762528E-01  1.10221759E-04  3.30106155E-02  1.09571053E-04
  42    --   --    ??   --  --   1.71762528E-01  1.10221759E-04  3.30106155E-02  1.09571053E-04
  43    --   --    ??   --  --   1.16069548E+00  4.53944929E-04 -1.04894003E-02  4.51806175E-04
  44    --   --    ??   --  --   1.16069548E+00  4.53944929E-04 -1.04894003E-02  4.51806175E-04
  45    --   --    ??   --  --   1.21760857E-01  4.95850364E-05  4.97750312E-03  4.94014688E-05
  46    --   --    ??   --  --   1.21760857E-01  4.95850364E-05  4.97750312E-03  4.94014688E-05
------------------------------------------------------------------------------------------------
  Sum                            3.35281786E+03  7.77655768E+02  7.58662230E-12  2.83999995E+02
```

critic2 took 2.2 s, reading the grids included, with 16 threads (Intel(R) Xeon(R) Processor).

Then they were found with those settings in the hybrid HSE06.

```
       N       E                     dE             d eps       ncg     rms          rms(c)
DAV:   1    -0.316550247849E+03   -0.31655E+03   -0.68454E+00   720   0.988E+00    0.194E+02
DAV:   2    -0.316605126837E+03   -0.54879E-01   -0.39383E-01  1230   0.243E+00    0.179E+02
DAV:   3    -0.316588988572E+03    0.16138E-01   -0.19856E-02  1170   0.515E-01    0.142E+02
DAV:   4    -0.316581582436E+03    0.74061E-02   -0.83356E-03  1080   0.322E-01    0.110E+02
DAV:   5    -0.316578831861E+03    0.27506E-02   -0.37963E-03   990   0.224E-01    0.847E+01
DAV:   6    -0.316577852488E+03    0.97937E-03   -0.17755E-03   960   0.158E-01    0.651E+01
DAV:   7    -0.316577544174E+03    0.30831E-03   -0.90244E-04   630   0.117E-01    0.501E+01
DAV:   8    -0.316577466431E+03    0.77743E-04   -0.46364E-04   600   0.952E-02    0.384E+01
DAV:   9    -0.316577467077E+03   -0.64544E-06   -0.31249E-04   540   0.881E-02    0.292E+01
DAV:  10    -0.316577502798E+03   -0.35721E-04   -0.31396E-04   600   0.792E-02    0.223E+01
DAV:  11    -0.316577538609E+03   -0.35811E-04   -0.16019E-04   540   0.643E-02    0.171E+01
DAV:  12    -0.316577568592E+03   -0.29983E-04   -0.12283E-04   540   0.529E-02    0.133E+01
DAV:  13    -0.316577592633E+03   -0.24041E-04   -0.85669E-05   540   0.468E-02    0.102E+01
DAV:  14    -0.316577609716E+03   -0.17083E-04   -0.64379E-05   540   0.382E-02
   1 F= -.31657761E+03 E0= -.31657761E+03  d E =-.163263E-29
```

```
* Integrated atomic properties
# Integrable properties 1 to 4
# Id   cp   ncp   Name  Z   mult     Volume            Pop             Lap          electrons
  1    1    1      F    9   --   9.22365853E+01  9.80881927E+00  4.24970203E-01  7.74389983E+00
  2    2    2      F    9   --   1.04072520E+02  9.77138558E+00 -8.86860838E-02  7.74786056E+00
  3    3    3      F    9   --   8.75125299E+01  9.67777682E+00  6.52314557E-01  7.76679049E+00
  4    4    3      F    9   --   8.75125129E+01  9.67777567E+00  6.52297215E-01  7.76679021E+00
  5    5    4      F    9   --   8.43240013E+01  9.64915396E+00 -5.48490900E+00  7.76238172E+00
  6    6    5      F    9   --   8.35853739E+01  9.80804245E+00  1.07288499E+00  7.78532711E+00
  7    7    6      F    9   --   1.02331548E+02  9.76674513E+00  1.42862002E+00  7.76670930E+00
  8    8    7      F    9   --   9.64323477E+01  9.74001144E+00 -8.13250239E-01  7.75409793E+00
  9    9    8      F    9   --   1.10319040E+02  9.67590980E+00 -2.09193825E+00  7.75291171E+00
  10   10   9      F    9   --   1.07308954E+02  9.72608544E+00 -1.60699785E-01  7.74341872E+00
  11   11   10     F    9   --   1.00442269E+02  9.77423761E+00  1.43224591E-01  7.75565687E+00
  12   12   11     F    9   --   9.78054886E+01  9.75734127E+00 -3.46529890E-01  7.75993777E+00
  13   13   12     F    9   --   9.50392767E+01  9.68273248E+00 -3.07204435E+00  7.75431574E+00
  14   14   13     F    9   --   1.00316448E+02  9.67567943E+00  9.18464185E+00  7.73564784E+00
  15   15   2      F    9   --   1.04072488E+02  9.77138514E+00 -8.86872956E-02  7.74785965E+00
  16   16   1      F    9   --   9.22365752E+01  9.80881901E+00  4.24966354E-01  7.74389956E+00
  17   17   14     F    9   --   8.14190979E+01  9.96795163E+00 -3.42355074E-02  7.77134287E+00
  18   18   14     F    9   --   8.14190964E+01  9.96795153E+00 -3.42344665E-02  7.77134307E+00
  19   19   5      F    9   --   8.35853870E+01  9.80804247E+00  1.07288353E+00  7.78532810E+00
  20   20   4      F    9   --   8.43239941E+01  9.64915401E+00 -5.48493622E+00  7.76238108E+00
  21   21   7      F    9   --   9.64323594E+01  9.74001088E+00 -8.13239753E-01  7.75409899E+00
  22   22   6      F    9   --   1.02331596E+02  9.76674708E+00  1.42861708E+00  7.76671122E+00
  23   23   9      F    9   --   1.07308958E+02  9.72608546E+00 -1.60702504E-01  7.74341861E+00
  24   24   8      F    9   --   1.10318979E+02  9.67590826E+00 -2.09185656E+00  7.75291070E+00
  25   25   11     F    9   --   9.78054778E+01  9.75734091E+00 -3.46524882E-01  7.75993770E+00
  26   26   10     F    9   --   1.00442283E+02  9.77423785E+00  1.43216045E-01  7.75565716E+00
  27   27   13     F    9   --   1.00316459E+02  9.67568001E+00  9.18465698E+00  7.73564807E+00
  28   28   12     F    9   --   9.50393127E+01  9.68273315E+00 -3.07204860E+00  7.75431665E+00
  29   29   15     Pr   59  --   1.10652459E+02  5.44967534E+01 -9.62259996E-01  8.55524768E+00
  30   30   15     Pr   59  --   1.10652484E+02  5.44967599E+01 -9.62247074E-01  8.55524840E+00
  31   31   16     Tb   65  --   8.98351888E+01  5.74799715E+01  4.11043489E-01  6.64973605E+00
  32   32   16     Tb   65  --   8.98351890E+01  5.74799718E+01  4.11046287E-01  6.64973597E+00
  33   33   17     Hf   72  --   6.53753041E+01  6.31513378E+01  8.45815054E-02  9.09709008E+00
  34   34   18     Hf   72  --   6.45380016E+01  7.72167015E+01 -4.81186322E-01  9.09630948E+00
  35   35   18     Hf   72  --   6.45379909E+01  7.72167003E+01 -4.81185610E-01  9.09630755E+00
  36   36   17     Hf   72  --   6.53753086E+01  6.31513383E+01  8.45817000E-02  9.09709060E+00
  37    --   --    ??   --  --   3.40712269E-01  2.23876507E-04 -7.40123785E-03  2.25026449E-04
  38    --   --    ??   --  --   3.40712374E-01  2.23876023E-04 -7.40113592E-03  2.25029827E-04
  39    --   --    ??   --  --   7.89639403E-01  4.31890790E-04  9.31337193E-02  4.32448337E-04
  40    --   --    ??   --  --   7.89640406E-01  4.31892099E-04  9.31338249E-02  4.32455227E-04
  41    --   --    ??   --  --   3.52883860E-01  1.66271126E-04  5.11154209E-02  1.67374448E-04
  42    --   --    ??   --  --   3.52884342E-01  1.66270534E-04  5.11151517E-02  1.67378037E-04
  43    --   --    ??   --  --   1.24475520E+00  4.37149965E-04 -9.43499310E-03  4.40400147E-04
  44    --   --    ??   --  --   1.24475878E+00  4.37149610E-04 -9.43501466E-03  4.40392845E-04
  45    --   --    ??   --  --   1.34492633E-01  4.89260984E-05  6.01512021E-03  4.95435801E-05
  46    --   --    ??   --  --   1.34492838E-01  4.89258435E-05  6.01513733E-03  4.95455682E-05
------------------------------------------------------------------------------------------------
  Sum                            3.35281786E+03  7.77655894E+02  4.15061215E-12  2.83999995E+02
```

The error bar is the root of the sum of the squares of the two changes in each element's mean. It covers the settings and the choice between these two functionals, and not the choice of how to divide space.

| Element | First run (e) | Lighter settings (e) | HSE06 (e) | ± |
| --- | --- | --- | --- | --- |
| Tb | +2.334 | +2.335 | +2.350 | 0.015 |
| Pr | +2.435 | +2.438 | +2.445 | 0.008 |
| Hf | +2.869 | +2.871 | +2.903 | 0.032 |
| F | -0.750 | -0.751 | -0.757 | 0.006 |

Hirshfeld's rule divides space otherwise. It shares the density at each point among the atoms in proportion to their free, neutral densities, and usually gives smaller charges. Here it was applied to the smooth valence density of the first run.

```
* Integrated atomic properties
# Integrable properties 1 to 4
# Id   cp   ncp   Name  Z   mult     Volume            Pop             Lap          electrons
  1    1    1      F    9   --   6.09934363E+01  9.22595005E+00 -2.21212592E+00  7.20580812E+00
  2    2    2      F    9   --   6.44862829E+01  9.17664810E+00 -2.18634188E+00  7.21952456E+00
  3    3    3      F    9   --   5.83431675E+01  9.23378203E+00 -2.29855755E+00  7.21777869E+00
  4    4    3      F    9   --   5.83431675E+01  9.23378203E+00 -2.29855755E+00  7.21777869E+00
  5    5    4      F    9   --   5.68332906E+01  9.19596895E+00 -2.29442140E+00  7.20221027E+00
  6    6    5      F    9   --   5.62195510E+01  9.38171248E+00 -2.40330522E+00  7.22121915E+00
  7    7    6      F    9   --   6.33830800E+01  9.21577581E+00 -2.23007539E+00  7.23206860E+00
  8    8    7      F    9   --   6.12668044E+01  9.21006515E+00 -2.24521411E+00  7.20626901E+00
  9    9    8      F    9   --   6.66133761E+01  9.21723949E+00 -2.19780602E+00  7.22431557E+00
  10   10   9      F    9   --   6.57894403E+01  9.20087304E+00 -2.16212616E+00  7.21037344E+00
  11   11   10     F    9   --   6.28700301E+01  9.20008957E+00 -2.20725384E+00  7.21592651E+00
  12   12   11     F    9   --   6.17596290E+01  9.17447085E+00 -2.25188419E+00  7.21884334E+00
  13   13   12     F    9   --   6.17303854E+01  9.16515363E+00 -2.22687486E+00  7.21982738E+00
  14   14   13     F    9   --   6.31608592E+01  9.24884362E+00 -2.17880647E+00  7.20155067E+00
  15   15   2      F    9   --   6.44862829E+01  9.17664810E+00 -2.18634188E+00  7.21952456E+00
  16   16   1      F    9   --   6.09934363E+01  9.22595005E+00 -2.21212592E+00  7.20580812E+00
  17   17   14     F    9   --   5.56823474E+01  9.20784249E+00 -2.34845018E+00  7.20696377E+00
  18   18   14     F    9   --   5.56823474E+01  9.20784249E+00 -2.34845018E+00  7.20696377E+00
  19   19   5      F    9   --   5.62195510E+01  9.38171248E+00 -2.40330522E+00  7.22121915E+00
  20   20   4      F    9   --   5.68332906E+01  9.19596895E+00 -2.29442140E+00  7.20221027E+00
  21   21   7      F    9   --   6.12668044E+01  9.21006515E+00 -2.24521411E+00  7.20626901E+00
  22   22   6      F    9   --   6.33830800E+01  9.21577581E+00 -2.23007539E+00  7.23206860E+00
  23   23   9      F    9   --   6.57894403E+01  9.20087304E+00 -2.16212616E+00  7.21037344E+00
  24   24   8      F    9   --   6.66133761E+01  9.21723949E+00 -2.19780602E+00  7.22431557E+00
  25   25   11     F    9   --   6.17596290E+01  9.17447085E+00 -2.25188419E+00  7.21884334E+00
  26   26   10     F    9   --   6.28700301E+01  9.20008957E+00 -2.20725384E+00  7.21592651E+00
  27   27   13     F    9   --   6.31608592E+01  9.24884362E+00 -2.17880647E+00  7.20155067E+00
  28   28   12     F    9   --   6.17303854E+01  9.16515363E+00 -2.22687486E+00  7.21982738E+00
  29   29   15     Pr   59  --   2.46523375E+02  5.72700519E+01  7.50638386E+00  1.02026328E+01
  30   30   15     Pr   59  --   2.46523375E+02  5.72700519E+01  7.50638386E+00  1.02026328E+01
  31   31   16     Tb   65  --   2.07168946E+02  6.21617469E+01  7.01753436E+00  8.29100556E+00
  32   32   16     Tb   65  --   2.07168946E+02  6.21617469E+01  7.01753436E+00  8.29100556E+00
  33   33   17     Hf   72  --   1.83650565E+02  7.23857127E+01  8.42008492E+00  1.12490658E+01
  34   34   18     Hf   72  --   1.79934362E+02  6.90914940E+01  8.49924004E+00  1.12546164E+01
  35   35   18     Hf   72  --   1.79934362E+02  6.90914940E+01  8.49924004E+00  1.12546164E+01
  36   36   17     Hf   72  --   1.83650565E+02  7.23857127E+01  8.42008492E+00  1.12490658E+01
------------------------------------------------------------------------------------------------
  Sum                            3.35281786E+03  7.79926842E+02  3.08494563E-10  2.83999999E+02
```

critic2 took 15.2 s, reading the grids included, with 16 threads (AMD EPYC).

| Element | Valence | Mean N | Hirshfeld charge (e) | Bader charge (e) |
| --- | --- | --- | --- | --- |
| Tb | 9 | 8.291 | +0.709 | +2.334 |
| Pr | 11 | 10.203 | +0.797 | +2.435 |
| Hf | 12 | 11.252 | +0.748 | +2.869 |
| F | 7 | 7.214 | -0.214 | -0.750 |

The nominal charges are oxidation states that were assumed with the composition, and not calculated, so they need not be this structure's. Against them the mean Bader charges are Tb +2.33 for +3 (78%), Pr +2.43 for +3 (81%), Hf +2.87 for +4 (72%) and F -0.75 for -1 (75%).

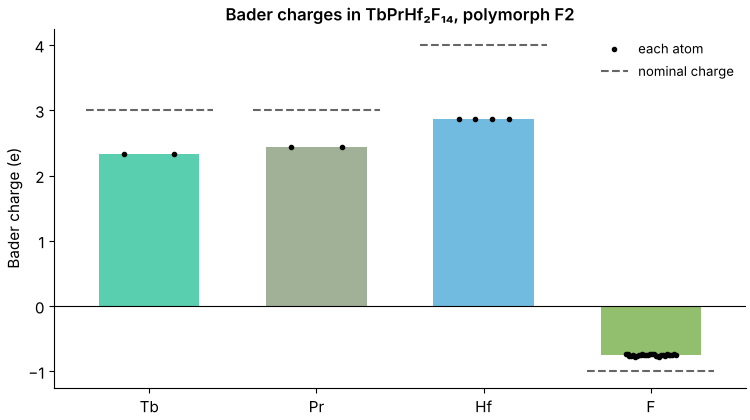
Ordering S16 (P-1). The Bader charge of each atom (dots) and each element's mean (bars), with the assumed nominal charges (dashed).

Neighbours are pairs with no third atom in the sphere that they span, and within 1.2 times either atom's nearest distance, with each distance scaled by the two covalent radii. A contact with under a fifth of the density of the densest one between the same elements is left out, as is one whose line dips twice. Along each pair's straight line the density of all electrons was interpolated, and its least value found. That lies close to the bond critical point of an unbent bond. It is low where closed shells touch, and higher where electrons are shared. Its place divides the distance into two radii.

| Pair | Distance (Å) | In the cell | Least density (e/Å³) | First radius (Å) | Second radius (Å) |
| --- | --- | --- | --- | --- | --- |
| Hf1–F12 | 2.022 | 2 | 0.700 | 1.07 | 0.95 |
| Hf2–F11 | 2.024 | 2 | 0.694 | 1.07 | 0.95 |
| Hf1–F9 | 2.028 | 2 | 0.689 | 1.07 | 0.95 |
| Hf2–F8 | 2.029 | 2 | 0.688 | 1.08 | 0.95 |
| Hf1–F2 | 2.037 | 2 | 0.683 | 1.08 | 0.96 |
| Hf2–F1 | 2.037 | 2 | 0.669 | 1.08 | 0.96 |
| Hf2–F13 | 2.039 | 2 | 0.677 | 1.08 | 0.96 |
| Hf1–F7 | 2.041 | 2 | 0.661 | 1.08 | 0.96 |
| Hf1–F3 | 2.045 | 2 | 0.659 | 1.08 | 0.96 |
| Hf2–F4 | 2.046 | 2 | 0.657 | 1.08 | 0.96 |
| Hf2–F6 | 2.056 | 2 | 0.642 | 1.09 | 0.97 |
| Hf1–F10 | 2.060 | 2 | 0.631 | 1.09 | 0.97 |
| Hf1–F5 | 2.136 | 2 | 0.516 | 1.11 | 1.03 |
| Hf2–F14 | 2.138 | 2 | 0.514 | 1.11 | 1.03 |
| Tb–F13 | 2.205 | 2 | 0.486 | 1.19 | 1.01 |
| Tb–F1 | 2.213 | 2 | 0.466 | 1.20 | 1.02 |
| Tb–F10 | 2.235 | 2 | 0.441 | 1.21 | 1.03 |
| Tb–F9 | 2.260 | 2 | 0.413 | 1.22 | 1.04 |
| Tb–F7 | 2.260 | 2 | 0.412 | 1.22 | 1.04 |
| Tb–F14 | 2.291 | 2 | 0.384 | 1.24 | 1.05 |
| Tb–F4 | 2.296 | 2 | 0.378 | 1.24 | 1.06 |
| Tb–F14 | 2.640 | 2 | 0.155 | 1.40 | 1.24 |
| Pr–F2 | 2.327 | 2 | 0.407 | 1.28 | 1.05 |
| Pr–F12 | 2.336 | 2 | 0.389 | 1.28 | 1.05 |
| Pr–F6 | 2.345 | 2 | 0.382 | 1.29 | 1.06 |
| Pr–F8 | 2.347 | 2 | 0.379 | 1.29 | 1.06 |
| Pr–F11 | 2.367 | 2 | 0.360 | 1.30 | 1.07 |
| Pr–F3 | 2.381 | 2 | 0.351 | 1.31 | 1.07 |
| Pr–F5 | 2.404 | 2 | 0.333 | 1.32 | 1.08 |
| Pr–F5 | 2.606 | 2 | 0.204 | 1.41 | 1.20 |

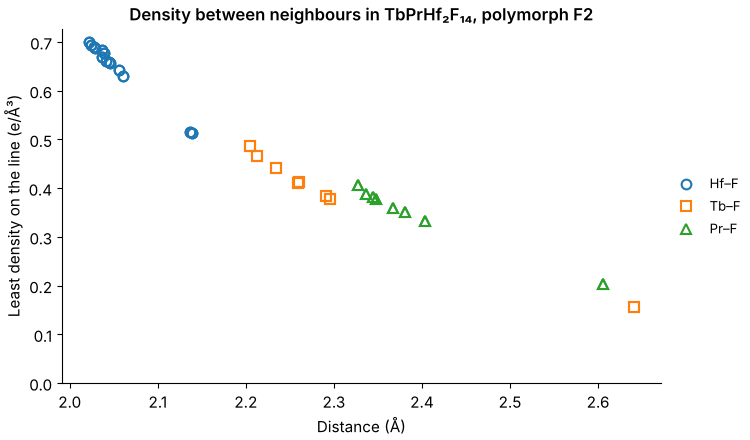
Ordering S16 (P-1). The least electron density on the straight line between each pair of neighbours, against their distance.

This is the density in e/Å³ along the densest contact of each pair of elements, against the share of the way from the first atom to the second.

| Share | Hf–F, 2.02 Å | Tb–F, 2.21 Å | Pr–F, 2.33 Å |
| --- | --- | --- | --- |
| 0.15 | 89.2 | 60.5 | 44.5 |
| 0.20 | 26.1 | 17.9 | 13.9 |
| 0.25 | 10.9 | 7.3 | 5.22 |
| 0.30 | 5.7 | 3.98 | 2.9 |
| 0.35 | 3.09 | 2.29 | 1.8 |
| 0.40 | 1.7 | 1.3 | 1.11 |
| 0.45 | 1.02 | 0.773 | 0.684 |
| 0.50 | 0.739 | 0.535 | 0.467 |
| 0.55 | 0.716 | 0.49 | 0.407 |
| 0.60 | 0.903 | 0.605 | 0.485 |
| 0.65 | 1.34 | 0.922 | 0.735 |
| 0.70 | 2.15 | 1.56 | 1.28 |
| 0.75 | 3.55 | 2.76 | 2.33 |
| 0.80 | 5.87 | 4.91 | 4.32 |
| 0.85 | 9.24 | 8.38 | 7.72 |

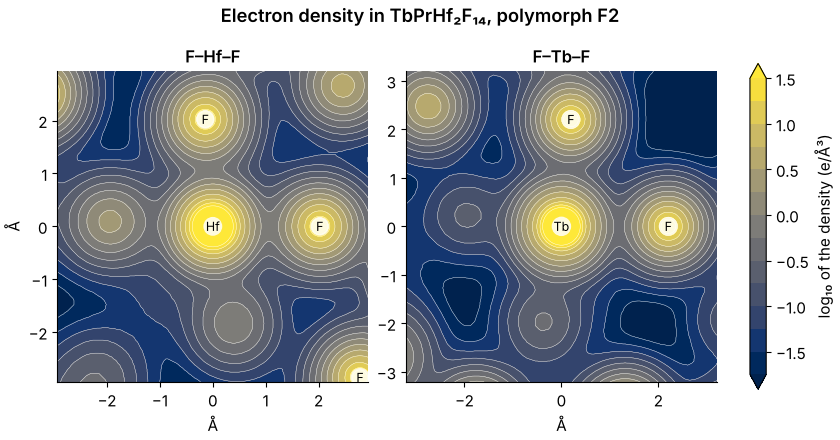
Ordering S16 (P-1). The density of all electrons in planes through F–Hf–F and F–Tb–F, with contours a quarter of a decade apart. Atoms within 0.35 Å of a plane are labelled.

The electron localisation function, ELF, is near 1 where electrons pair, 0.5 in a uniform gas, and near 0 between closed shells. It was found from the smooth valence orbitals on a grid of 32×60×64 points, so it is only qualitative near a nucleus, and means nothing inside the cores. These are its values along the same lines.

| Share | Hf–F | Tb–F | Pr–F |
| --- | --- | --- | --- |
| 0.25 | 0.87 | 0.23 | 0.78 |
| 0.30 | 0.87 | 0.34 | 0.80 |
| 0.35 | 0.79 | 0.38 | 0.79 |
| 0.40 | 0.55 | 0.32 | 0.70 |
| 0.45 | 0.27 | 0.21 | 0.46 |
| 0.50 | 0.15 | 0.16 | 0.20 |
| 0.55 | 0.22 | 0.20 | 0.12 |
| 0.60 | 0.47 | 0.40 | 0.26 |
| 0.65 | 0.71 | 0.66 | 0.56 |
| 0.70 | 0.81 | 0.80 | 0.77 |
| 0.75 | 0.82 | 0.83 | 0.83 |

| Pair | Mean ELF where the density is least |
| --- | --- |
| Hf–F | 0.17 |
| Tb–F | 0.14 |
| Pr–F | 0.11 |

Its maxima above 0.6 that lie over 0.45 Å from every nucleus mark bonding pairs, lone pairs, or the closed outer shell of an anion or a cation. One this close to a heavy atom can lie inside its core. In a void with almost no density the function is unreliable. Those over 0.5 Å beyond the nearest atom's covalent radius aren't listed. This is the highest beside each site.

| Nearest site | ELF | Fractional position | Distance (Å) | Next nearest | Its distance (Å) |
| --- | --- | --- | --- | --- | --- |
| Hf1 | 0.88 | 0.250 0.500 0.734 | 0.55 | F7 | 1.73 |
| Hf2 | 0.88 | 0.000 0.000 0.750 | 0.55 | F11 | 1.71 |
| F13 | 0.86 | 0.031 0.767 0.312 | 0.56 | F12 | 2.26 |
| F2 | 0.85 | 0.344 0.267 0.812 | 0.53 | Hf1 | 2.27 |
| F9 | 0.85 | 0.750 0.550 0.453 | 0.52 | Hf1 | 2.25 |
| F4 | 0.85 | 0.000 0.150 0.422 | 0.53 | Hf2 | 2.23 |
| F3 | 0.85 | 0.938 0.650 0.922 | 0.58 | F11 | 2.26 |
| F8 | 0.85 | 0.750 0.050 0.938 | 0.52 | Hf2 | 2.24 |
| F10 | 0.85 | 0.188 0.433 0.359 | 0.58 | Hf1 | 2.30 |
| F14 | 0.85 | 0.625 0.033 0.359 | 0.53 | Hf2 | 2.34 |
| F6 | 0.85 | 0.469 0.050 0.172 | 0.57 | Hf2 | 2.21 |
| F1 | 0.85 | 0.594 0.183 0.656 | 0.53 | F2 | 2.28 |
| F11 | 0.85 | 0.062 0.833 0.906 | 0.56 | Pr | 2.27 |
| F5 | 0.85 | 0.531 0.467 0.156 | 0.57 | Hf1 | 2.24 |
| F12 | 0.85 | 0.906 0.333 0.812 | 0.57 | F13 | 2.17 |
| F7 | 0.84 | 0.688 0.317 0.406 | 0.53 | Tb | 2.10 |
| Pr | 0.83 | 0.500 0.217 0.000 | 0.84 | F6 | 1.92 |

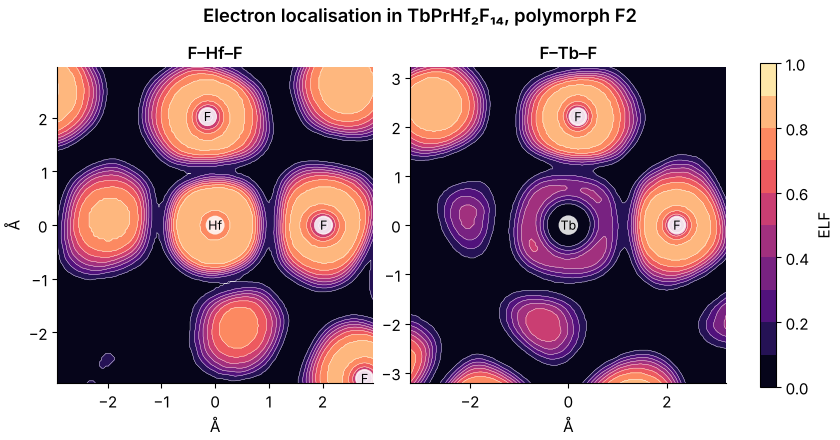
Ordering S16 (P-1). The electron localisation function of the valence electrons in planes through F–Hf–F and F–Tb–F. Atoms within 0.35 Å of a plane are labelled, and values inside their cores mean nothing. Any specks or ragged edges where the density is low are numerical noise.

VASP averages an electron's electrostatic energy in the smooth density over a small sphere round each nucleus. Between atoms of one element, a lower energy tends to bind the core electrons more tightly. It isn't a core level, which also feels exchange and correlation, and the true shape of the atom's own shells inside its sphere. So calculated core levels can split by more or less. These are VASP's values in eV, with the atoms in order of atomic number.

```
 average (electrostatic) potential at core
       1-119.9339       2-119.8815       3-119.9166       4-119.9166       5-120.0423
       6-120.2693       7-119.7722       8-120.0810       9-119.8392      10-119.8592
      11-119.8363      12-120.0320      13-119.8469      14-120.0146      15-119.8815
      16-119.9339      17-120.1983      18-120.1983      19-120.2693      20-120.0423
      21-120.0810      22-119.7722      23-119.8592      24-119.8392      25-120.0320
      26-119.8363      27-120.0146      28-119.8469      29 -42.8030      30 -42.8030
      31 -40.3488      32 -40.3488      33 -96.8229      34 -96.8387      35 -96.8387
      36 -96.8229
```

| Site | Energy at the core (eV) | Below the element's mean (eV) | Madelung potential of the Bader charges (V) | Of the nominal charges (V) |
| --- | --- | --- | --- | --- |
| Tb | -40.349 | 0.00 | -21.64 | -28.05 |
| Pr | -42.803 | 0.00 | -21.25 | -26.91 |
| Hf1 | -96.823 | -0.01 | -27.25 | -37.41 |
| Hf2 | -96.839 | +0.01 | -27.23 | -37.32 |
| F1 | -119.934 | -0.03 | +8.73 | +11.99 |
| F2 | -119.882 | -0.08 | +8.58 | +11.45 |
| F3 | -119.917 | -0.05 | +9.49 | +12.64 |
| F4 | -120.042 | +0.08 | +9.56 | +13.14 |
| F5 | -120.269 | +0.30 | +10.09 | +12.96 |
| F6 | -119.772 | -0.19 | +8.89 | +11.75 |
| F7 | -120.081 | +0.12 | +9.05 | +12.39 |
| F8 | -119.839 | -0.13 | +8.34 | +11.03 |
| F9 | -119.859 | -0.11 | +8.16 | +11.20 |
| F10 | -119.836 | -0.13 | +8.76 | +11.92 |
| F11 | -120.032 | +0.07 | +9.11 | +12.17 |
| F12 | -119.847 | -0.12 | +8.78 | +11.67 |
| F13 | -120.015 | +0.05 | +8.60 | +11.85 |
| F14 | -120.198 | +0.23 | +9.77 | +13.11 |

The Madelung potentials are Ewald sums over point charges at the other nuclei. A higher one binds electrons more tightly, but it leaves out the atom's own charge and the shapes of its neighbours, so it need not follow small shifts. Their energy, E = ½ Σ qV, is -9.81 eV per atom with the Bader charges and -17.59 with the nominal ones.

### Means over the orderings

The weights are scaled to add to one: 0.723 and 0.277. The spread is the weighted standard deviation.

| Element | Bader charge (e) | Spread between orderings (e) | Volume (Å³) |
| --- | --- | --- | --- |
| Tb | +2.334 | 0.000 | 13.24 |
| Pr | +2.435 | 0.000 | 16.59 |
| Hf | +2.868 | 0.000 | 9.64 |
| F | -0.750 | 0.000 | 14.19 |

| Pair | Distance (Å) | Least density (e/Å³) | Orderings that have it |
| --- | --- | --- | --- |
| Hf–F | 2.053 | 0.648 | S18 (C2) and S16 (P-1) |
| Tb–F | 2.292 | 0.394 | S18 (C2) and S16 (P-1) |
| Pr–F | 2.397 | 0.348 | S18 (C2) and S16 (P-1) |

## Thermal expansion and heat capacity of polymorph F2

The phonons here are calculated in the learned interatomic potential that was used for the structure search.

A harmonic crystal doesn't expand. A real one does because its frequencies change with strain, so that straining it can lower the phonons' free energy at the cost of some elastic energy. Two routes are taken. The first expands to first order about the static structure, which gives every direction. The second finds the least of the free energy over several volumes, which also gives the bulk modulus against temperature, but it keeps the static shape of the cell at each volume. Neither includes the change of frequency that the phonons' own amplitudes bring.

Polymorph F2 is an ensemble of orderings. The values are for ordering S18 (C2, 36 atoms) and ordering S16 (P-1, 36 atoms), which stand for 72% and 28% of its weight at 300 K, each for itself and for any uncalculated orderings that are assigned to it. Its values are their averages with those weights, scaled to add up to one, at every temperature, and a spread is their weighted standard deviation. Each is a periodic ordering, so disorder within a crystal isn't included.

### Ordering S18

The ordering (C2, 36 atoms) was taken from DFT and relaxed again in the learned potential, since phonons need a structure at rest in the forces that are used. Its volume went from 13.754 to 13.942 Å³ per atom, a change of 1.4%, and the furthest that an atom moved within the cell was 0.127 Å. The conventional cell is then a = 19.059, b = 5.379 and c = 12.522 Å, with α = 90.0°, β = 128.6° and γ = 90.0°.

The force constants come from moving each of the 36 atoms of the primitive cell by ±0.02 Å along three axes, in a supercell of 432 atoms whose shortest repeat is 19.1 Å. On a mesh of 12×6×6 wave vectors, which avoids Γ, the frequencies reach 18.84 THz and average 8.10 THz. The lowest is 0.21 THz, so none is imaginary.

The mesh's modes are spread as follows, per atom of the crystal. Each mode is divided among the elements by their shares of its kinetic energy.

| Frequency (THz) | All | F | Pr | Tb | Hf |
| --- | --- | --- | --- | --- | --- |
| 0.00 to 0.63 | 0.0022 | 0.0006 | 0.0003 | 0.0004 | 0.0008 |
| 0.63 to 1.26 | 0.0235 | 0.0079 | 0.0033 | 0.0037 | 0.0087 |
| 1.26 to 1.88 | 0.0941 | 0.0439 | 0.0095 | 0.0100 | 0.0307 |
| 1.88 to 2.51 | 0.1406 | 0.0680 | 0.0166 | 0.0159 | 0.0401 |
| 2.51 to 3.14 | 0.1830 | 0.1077 | 0.0174 | 0.0181 | 0.0399 |
| 3.14 to 3.77 | 0.1632 | 0.0974 | 0.0196 | 0.0211 | 0.0251 |
| 3.77 to 4.40 | 0.1763 | 0.1029 | 0.0222 | 0.0247 | 0.0266 |
| 4.40 to 5.03 | 0.1647 | 0.1054 | 0.0187 | 0.0191 | 0.0216 |
| 5.03 to 5.65 | 0.1615 | 0.1090 | 0.0173 | 0.0178 | 0.0174 |
| 5.65 to 6.28 | 0.1172 | 0.0764 | 0.0144 | 0.0120 | 0.0144 |
| 6.28 to 6.91 | 0.1637 | 0.1373 | 0.0059 | 0.0047 | 0.0158 |
| 6.91 to 7.54 | 0.1497 | 0.1303 | 0.0031 | 0.0028 | 0.0134 |
| 7.54 to 8.17 | 0.1465 | 0.1240 | 0.0041 | 0.0034 | 0.0150 |
| 8.17 to 8.79 | 0.1214 | 0.1040 | 0.0030 | 0.0025 | 0.0118 |
| 8.79 to 9.42 | 0.1723 | 0.1498 | 0.0039 | 0.0039 | 0.0147 |
| 9.42 to 10.05 | 0.1309 | 0.1204 | 0.0022 | 0.0022 | 0.0061 |
| 10.05 to 10.68 | 0.0472 | 0.0428 | 0.0017 | 0.0013 | 0.0013 |
| 10.68 to 11.31 | 0.0633 | 0.0600 | 0.0009 | 0.0008 | 0.0015 |
| 11.31 to 11.93 | 0.0030 | 0.0028 | 0.0000 | 0.0000 | 0.0001 |
| 11.93 to 12.56 | 0.1091 | 0.1059 | 0.0008 | 0.0008 | 0.0015 |
| 12.56 to 13.19 | 0.0965 | 0.0927 | 0.0002 | 0.0001 | 0.0033 |
| 13.19 to 13.82 | 0.2101 | 0.1993 | 0.0003 | 0.0003 | 0.0102 |
| 13.82 to 14.45 | 0.1385 | 0.1318 | 0.0001 | 0.0002 | 0.0064 |
| 14.45 to 15.08 | 0.0019 | 0.0018 | 0.0000 | 0.0000 | 0.0002 |
| 15.08 to 15.70 | 0.0026 | 0.0023 | 0.0000 | 0.0000 | 0.0002 |
| 15.70 to 16.33 | 0.0193 | 0.0184 | 0.0001 | 0.0001 | 0.0008 |
| 16.33 to 16.96 | 0.0536 | 0.0509 | 0.0001 | 0.0001 | 0.0025 |
| 16.96 to 17.59 | 0.0331 | 0.0304 | 0.0001 | 0.0001 | 0.0024 |
| 17.59 to 18.22 | 0.0048 | 0.0047 | 0.0000 | 0.0000 | 0.0000 |
| 18.22 to 18.84 | 0.1064 | 0.1045 | 0.0006 | 0.0005 | 0.0007 |

#### Heat capacity and entropy

With x = hν/kT, a mode adds k·x²eˣ/(eˣ − 1)² to the heat capacity, k[x/(eˣ − 1) − ln(1 − e⁻ˣ)] to the entropy, and hν/2 + kT ln(1 − e⁻ˣ) to the free energy. These are averaged over the mesh, and given per atom. The mean square frequency is 86.41 THz², which corresponds to a Debye temperature of (h/k)·√(5⟨ν²⟩/3) = 576 K.

| T (K) | Free energy (meV) | Energy (meV) | Entropy (k) | Cv (k) | Cv (J/(g K)) |
| --- | --- | --- | --- | --- | --- |
| 0 | 50.24 | 50.24 | 0.0000 | 0.0000 | 0.0000 |
| 30 | 50.18 | 50.40 | 0.0850 | 0.2139 | 0.0347 |
| 40 | 50.08 | 50.65 | 0.1676 | 0.3699 | 0.0600 |
| 50 | 49.89 | 51.04 | 0.2676 | 0.5332 | 0.0865 |
| 75 | 49.01 | 52.62 | 0.5598 | 0.9290 | 0.1507 |
| 100 | 47.46 | 55.01 | 0.8762 | 1.2782 | 0.2073 |
| 125 | 45.23 | 58.09 | 1.1940 | 1.5722 | 0.2550 |
| 150 | 42.32 | 61.75 | 1.5028 | 1.8137 | 0.2941 |
| 200 | 34.59 | 70.38 | 2.0765 | 2.1665 | 0.3514 |
| 250 | 24.52 | 80.24 | 2.5864 | 2.3957 | 0.3885 |
| 300 | 12.39 | 90.91 | 3.0375 | 2.5473 | 0.4131 |
| 350 | −1.58 | 102.12 | 3.4384 | 2.6508 | 0.4299 |
| 400 | −17.18 | 113.71 | 3.7974 | 2.7236 | 0.4417 |
| 450 | −34.26 | 125.56 | 4.1214 | 2.7764 | 0.4503 |
| 500 | −52.66 | 137.62 | 4.4161 | 2.8158 | 0.4567 |
| 600 | −93.01 | 162.13 | 4.9346 | 2.8691 | 0.4653 |
| 700 | −137.49 | 187.01 | 5.3795 | 2.9025 | 0.4707 |
| 800 | −185.56 | 212.12 | 5.7686 | 2.9246 | 0.4743 |
| 900 | −236.79 | 237.39 | 6.1140 | 2.9401 | 0.4768 |
| 1000 | −290.83 | 262.78 | 6.4244 | 2.9512 | 0.4786 |

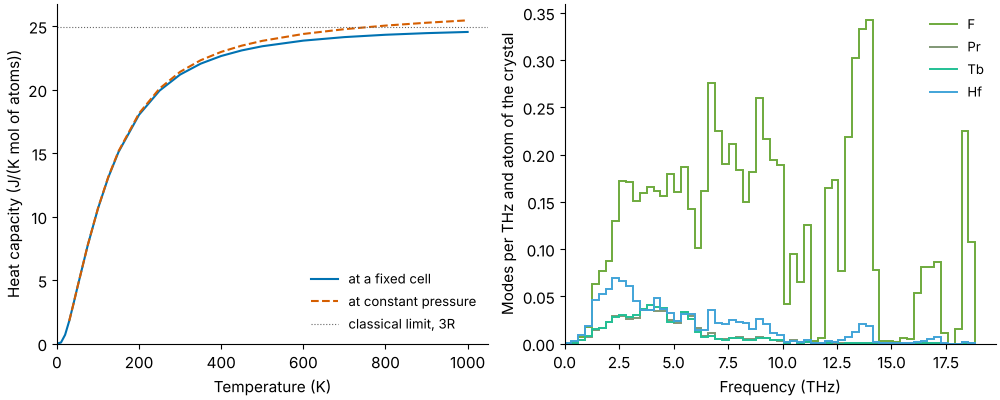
The lattice's heat capacity in ordering S18 (left), and the density of the phonons from which it comes, divided among the elements by their shares of each mode's kinetic energy (right).

#### Stiffness

The cell was strained by ±0.6% in each of the six Voigt directions, with shears as engineering strains, and its atoms were relaxed each time. x, y and z are the Cartesian axes in which the conventional cell's unit vectors are a = (1.000, 0.000, 0.000), b = (0.000, 1.000, 0.000), c = (−0.623, 0.000, 0.782). Stresses are in GPa, and positive in tension.

| Strain | xx | yy | zz | yz | xz | xy | Energy (meV/atom) | Largest shift (Å) |
| --- | --- | --- | --- | --- | --- | --- | --- | --- |
| +xx | 0.529 | 0.248 | 0.202 | 0.000 | 0.083 | 0.000 | 0.144 | 0.020 |
| −xx | −0.548 | −0.264 | −0.222 | 0.000 | −0.075 | 0.000 | 0.147 | 0.020 |
| +yy | 0.251 | 0.743 | 0.368 | 0.000 | −0.118 | 0.000 | 0.199 | 0.020 |
| −yy | −0.260 | −0.741 | −0.390 | 0.000 | 0.110 | 0.000 | 0.199 | 0.022 |
| +zz | 0.207 | 0.378 | 0.494 | 0.000 | −0.108 | 0.000 | 0.128 | 0.035 |
| −zz | −0.217 | −0.382 | −0.482 | 0.000 | 0.121 | 0.000 | 0.126 | 0.034 |
| +yz | −0.002 | −0.001 | −0.002 | 0.385 | 0.002 | −0.203 | 0.106 | 0.010 |
| −yz | −0.002 | −0.001 | −0.002 | −0.385 | 0.002 | 0.203 | 0.106 | 0.010 |
| +xz | 0.076 | −0.113 | −0.114 | 0.000 | 0.299 | 0.000 | 0.083 | 0.026 |
| −xz | −0.082 | 0.115 | 0.114 | 0.000 | −0.303 | 0.000 | 0.084 | 0.025 |
| +xy | 0.001 | 0.003 | 0.000 | −0.203 | 0.001 | 0.221 | 0.063 | 0.025 |
| −xy | 0.001 | 0.003 | 0.000 | 0.203 | 0.001 | −0.221 | 0.063 | 0.025 |

Each column of the stiffness is the difference between two such stresses over 0.012. So C₁₁ = (0.529 − (−0.548))/0.012 = 89.7 GPa. Making the matrix symmetric and giving it the relaxed structure's symmetry changes no entry by more than 0.1 GPa.

| C (GPa) | xx | yy | zz | yz | xz | xy |
| --- | --- | --- | --- | --- | --- | --- |
| xx | 89.7 | 42.6 | 35.4 | 0.0 | 13.2 | 0.0 |
| yy | 42.6 | 123.6 | 63.3 | 0.0 | −19.0 | 0.0 |
| zz | 35.4 | 63.3 | 81.4 | 0.0 | −19.1 | 0.0 |
| yz | 0.0 | 0.0 | 0.0 | 64.2 | 0.0 | −33.8 |
| xz | 13.2 | −19.0 | −19.1 | 0.0 | 50.2 | 0.0 |
| xy | 0.0 | 0.0 | 0.0 | −33.8 | 0.0 | 36.9 |

Its least eigenvalue is 14.1 GPa, so it resists every strain. Its inverse is the compliance S, and one over the sum of S's upper left nine entries is the static bulk modulus under even pressure, 59.1 GPa.

#### Grüneisen parameters

The force constants were calculated again in each of the twelve strained cells. A mode with eigenvector e and angular frequency ω then has γᵢ = −⟨e|∂D/∂εᵢ|e⟩/(2ω²) = −∂ln ω/∂εᵢ, where D is the dynamical matrix, and its volume parameter is the mean of γ along x, y and z. The optical modes at Γ are these. Each tensor is given the relaxed structure's symmetry, since a supercell can have less. Modes within 0.005 THz share their mean. No separate long-range electric term is added to the phonons, so the splitting of longitudinal from transverse optical modes is missing at Γ and rough near it.

| Mode | THz | Mostly | γ xx | γ yy | γ zz | γ volume |
| --- | --- | --- | --- | --- | --- | --- |
| 4 | 1.31 | F 78% | 1.06 | −11.79 | 4.40 | −2.11 |
| 5 | 1.66 | F 68% | 0.38 | −0.60 | −2.35 | −0.86 |
| 6 | 1.83 | F 91% | 3.46 | −9.02 | 4.24 | −0.44 |
| 7 | 1.88 | Hf 41% | 0.53 | −0.59 | −0.64 | −0.23 |
| 8 | 2.30 | F 68% | 2.79 | −4.93 | 3.37 | 0.41 |
| 9 | 2.37 | F 65% | 1.72 | −0.58 | 0.47 | 0.54 |
| 10 | 2.47 | F 64% | 3.11 | −1.79 | 2.43 | 1.25 |
| 11 | 2.53 | F 55% | 1.34 | −0.57 | 0.93 | 0.57 |
| 12 | 2.70 | F 54% | 0.02 | −1.50 | 0.51 | −0.32 |
| 13 | 2.72 | F 44% | 3.79 | 0.94 | 3.20 | 2.65 |
| 14 | 2.88 | F 67% | 1.64 | −0.99 | 1.26 | 0.64 |
| 15 | 2.91 | F 72% | 3.41 | −0.85 | 1.82 | 1.46 |
| 16 | 2.99 | F 41% | 1.58 | −0.15 | 1.22 | 0.88 |
| 17 | 3.07 | F 53% | 0.13 | −0.46 | −0.53 | −0.29 |
| 18 | 3.28 | F 68% | 1.46 | −0.41 | 0.69 | 0.58 |
| 19 | 3.29 | F 63% | 1.85 | −0.65 | 1.43 | 0.88 |
| 20 | 3.33 | F 59% | 3.55 | 0.64 | 1.65 | 1.95 |
| 21 | 3.53 | F 54% | 1.32 | −0.54 | 1.95 | 0.91 |
| 22 | 3.76 | F 49% | 1.49 | −0.73 | 2.17 | 0.98 |
| 23 | 3.78 | F 59% | 0.75 | −0.52 | 0.29 | 0.17 |
| 24 | 3.90 | F 47% | 0.98 | −0.38 | 0.57 | 0.39 |
| 25 | 4.13 | F 76% | 2.30 | −0.81 | 3.52 | 1.67 |
| 26 | 4.28 | F 58% | 1.11 | 1.83 | 0.42 | 1.12 |
| 27 | 4.33 | F 54% | 0.75 | −0.62 | −0.31 | −0.06 |
| 28 | 4.41 | F 74% | 2.23 | 0.72 | 2.58 | 1.85 |
| 29 | 4.47 | F 77% | 1.09 | 1.27 | 0.89 | 1.08 |
| 30 | 4.53 | Tb 37% | 0.45 | 0.48 | 0.24 | 0.39 |
| 31 | 4.70 | F 40% | 1.60 | 0.20 | 1.22 | 1.01 |
| 32 | 4.86 | F 60% | 0.87 | 1.86 | −0.54 | 0.73 |
| 33 | 4.87 | F 70% | 0.86 | 0.67 | −0.21 | 0.44 |
| 34 | 4.94 | F 92% | 3.57 | 2.87 | 1.11 | 2.52 |
| 35 | 5.02 | F 76% | 1.85 | 1.21 | 1.29 | 1.45 |
| 36 | 5.06 | F 74% | 1.35 | −0.26 | 1.51 | 0.86 |
| 37 | 5.47 | F 52% | 1.19 | 1.46 | 1.05 | 1.23 |
| 38 | 5.51 | F 78% | 0.87 | 0.28 | 1.38 | 0.85 |
| 39 | 5.54 | F 51% | 0.93 | 1.79 | 0.66 | 1.13 |
| 40 | 5.58 | F 43% | 0.93 | 1.35 | 0.41 | 0.89 |
| 41 | 5.71 | F 51% | 0.34 | 1.51 | 0.25 | 0.70 |
| 42 | 5.92 | F 68% | 0.20 | 1.14 | −0.13 | 0.40 |
| 43 | 5.92 | F 55% | 0.20 | 1.14 | −0.13 | 0.40 |
| 44 | 6.16 | F 67% | 0.71 | 1.24 | 0.05 | 0.67 |
| 45 | 6.28 | F 80% | 0.01 | 0.57 | 0.72 | 0.43 |
| 46 | 6.48 | F 87% | 1.49 | 1.34 | −0.05 | 0.93 |
| 47 | 6.59 | F 80% | 0.75 | 0.28 | 1.12 | 0.72 |
| 48 | 6.65 | F 81% | 0.85 | 0.80 | 0.61 | 0.76 |
| 49 | 6.67 | F 78% | 0.93 | 0.64 | 1.43 | 1.00 |
| 50 | 6.74 | F 82% | 0.78 | 0.23 | 0.57 | 0.53 |
| 51 | 6.86 | F 75% | 0.86 | 0.35 | 1.38 | 0.86 |
| 52 | 6.90 | F 79% | 1.48 | 0.90 | 0.20 | 0.86 |
| 53 | 7.12 | F 97% | 0.84 | 1.51 | 0.73 | 1.02 |
| 54 | 7.21 | F 89% | 0.87 | 1.31 | 0.84 | 1.01 |
| 55 | 7.39 | F 82% | 1.47 | 1.26 | 0.77 | 1.17 |
| 56 | 7.41 | F 85% | 1.10 | 0.80 | 1.03 | 0.98 |
| 57 | 7.49 | F 82% | 0.76 | 0.41 | 0.17 | 0.45 |
| 58 | 7.54 | F 83% | 1.09 | 0.70 | 0.92 | 0.90 |
| 59 | 7.72 | F 92% | 0.82 | 1.11 | 1.07 | 1.00 |
| 60 | 7.73 | F 81% | 0.73 | 0.62 | 0.82 | 0.72 |
| 61 | 7.81 | F 81% | 0.68 | 0.70 | 0.76 | 0.71 |
| 62 | 7.92 | F 81% | 0.78 | 0.66 | 0.93 | 0.79 |
| 63 | 8.12 | F 84% | 1.13 | 0.72 | 1.04 | 0.96 |
| 64 | 8.38 | F 92% | 0.69 | 0.88 | 1.21 | 0.93 |
| 65 | 8.54 | F 94% | 0.91 | 0.32 | 0.90 | 0.71 |
| 66 | 8.83 | F 94% | 0.70 | −0.04 | 0.35 | 0.34 |
| 67 | 8.89 | F 91% | 1.12 | 1.02 | 1.34 | 1.16 |
| 68 | 9.00 | F 91% | 1.19 | 0.96 | 1.25 | 1.13 |
| 69 | 9.13 | F 88% | 1.35 | 0.80 | 0.88 | 1.01 |
| 70 | 9.16 | F 86% | 0.90 | 0.36 | 0.31 | 0.52 |
| 71 | 9.17 | F 70% | 0.88 | 0.50 | 0.59 | 0.66 |
| 72 | 9.52 | F 98% | 0.61 | 0.93 | 1.00 | 0.85 |
| 73 | 9.70 | F 96% | 0.49 | 0.09 | 0.94 | 0.51 |
| 74 | 9.80 | F 97% | 0.95 | 0.87 | 1.20 | 1.00 |
| 75 | 10.01 | F 92% | 1.00 | 1.10 | 0.86 | 0.99 |
| 76 | 10.04 | F 93% | 1.02 | 1.32 | 0.93 | 1.09 |
| 77 | 10.11 | F 93% | 0.98 | 1.57 | 1.54 | 1.36 |
| 78 | 10.72 | F 93% | 1.09 | 1.31 | 1.54 | 1.31 |
| 79 | 10.88 | F 97% | 1.10 | 1.41 | 1.09 | 1.20 |
| 80 | 11.21 | F 95% | 1.22 | 1.59 | 1.43 | 1.41 |
| 81 | 12.11 | F 98% | 0.53 | 0.95 | 0.98 | 0.82 |
| 82 | 12.12 | F 96% | 0.35 | 0.94 | 0.73 | 0.67 |
| 83 | 12.30 | F 98% | 0.55 | 0.95 | 0.92 | 0.81 |
| 84 | 12.39 | F 97% | 0.29 | 0.94 | 0.79 | 0.67 |
| 85 | 12.87 | F 97% | 0.87 | 1.44 | 1.09 | 1.13 |
| 86 | 13.02 | F 96% | 0.82 | 1.49 | 1.21 | 1.18 |
| 87 | 13.07 | F 96% | 0.93 | 1.24 | 1.07 | 1.08 |
| 88 | 13.17 | F 98% | 0.92 | 1.08 | 0.98 | 0.99 |
| 89 | 13.17 | F 95% | 1.00 | 1.30 | 1.28 | 1.19 |
| 90 | 13.30 | F 95% | 0.58 | 1.28 | 0.89 | 0.92 |
| 91 | 13.45 | F 95% | 1.15 | 0.63 | 0.88 | 0.89 |
| 92 | 13.52 | F 96% | 0.61 | 1.05 | 1.12 | 0.93 |
| 93 | 13.56 | F 94% | 0.62 | 0.76 | 0.46 | 0.62 |
| 94 | 13.68 | F 96% | 0.80 | 0.88 | 0.56 | 0.75 |
| 95 | 13.76 | F 93% | 0.90 | 1.21 | 0.66 | 0.92 |
| 96 | 13.82 | F 94% | 0.57 | 0.65 | 0.63 | 0.62 |
| 97 | 13.84 | F 95% | 0.82 | 0.81 | 0.73 | 0.78 |
| 98 | 13.92 | F 90% | 0.70 | 0.81 | 0.89 | 0.80 |
| 99 | 14.03 | F 98% | 0.74 | 1.40 | 0.81 | 0.98 |
| 100 | 14.08 | F 97% | 0.66 | 1.48 | 0.71 | 0.95 |
| 101 | 14.19 | F 98% | 0.70 | 1.52 | 0.87 | 1.03 |
| 102 | 16.28 | F 100% | 0.60 | 0.73 | 0.24 | 0.52 |
| 103 | 17.25 | F 90% | 0.18 | 0.92 | 0.61 | 0.57 |
| 104 | 17.44 | F 91% | 0.48 | 1.03 | 0.30 | 0.60 |
| 105 | 18.27 | F 100% | 0.32 | 0.96 | 0.54 | 0.61 |
| 106 | 18.49 | F 97% | 0.34 | 0.88 | 0.50 | 0.57 |
| 107 | 18.51 | F 97% | 0.40 | 0.84 | 0.35 | 0.53 |
| 108 | 18.82 | F 100% | 0.31 | 0.78 | 0.38 | 0.49 |

Over the whole mesh, with the branches numbered by frequency at each wave vector:

| Branch | Range (THz) | Mean γ | Its standard deviation | Heat capacity at 300 K (k) | Mostly |
| --- | --- | --- | --- | --- | --- |
| 1 | 0.21 to 1.56 | −1.39 | 1.55 | 0.997 | F 40% |
| 2 | 0.36 to 1.70 | −0.92 | 1.31 | 0.996 | F 40% |
| 3 | 0.44 to 1.99 | −0.57 | 1.06 | 0.995 | F 42% |
| 4 | 1.33 to 2.11 | −0.44 | 0.95 | 0.994 | F 45% |
| 5 | 1.56 to 2.24 | −0.36 | 0.81 | 0.992 | F 45% |
| 6 | 1.76 to 2.37 | −0.36 | 0.57 | 0.991 | F 48% |
| 7 | 1.91 to 2.45 | −0.24 | 0.61 | 0.990 | F 47% |
| 8 | 2.08 to 2.49 | −0.04 | 0.59 | 0.989 | F 48% |
| 9 | 2.19 to 2.65 | 0.09 | 0.47 | 0.988 | F 54% |
| 10 | 2.27 to 2.75 | 0.38 | 0.44 | 0.986 | F 55% |
| 11 | 2.36 to 2.83 | 0.55 | 0.42 | 0.985 | F 58% |
| 12 | 2.42 to 2.92 | 0.56 | 0.49 | 0.984 | F 60% |
| 13 | 2.52 to 3.02 | 0.50 | 0.47 | 0.983 | F 61% |
| 14 | 2.62 to 3.08 | 0.67 | 0.40 | 0.982 | F 62% |
| 15 | 2.70 to 3.19 | 0.80 | 0.46 | 0.981 | F 60% |
| 16 | 2.80 to 3.25 | 0.84 | 0.37 | 0.980 | F 60% |
| 17 | 2.86 to 3.36 | 1.11 | 0.63 | 0.979 | F 57% |
| 18 | 3.09 to 3.47 | 1.10 | 0.52 | 0.977 | F 58% |
| 19 | 3.25 to 3.57 | 0.98 | 0.41 | 0.976 | F 60% |
| 20 | 3.35 to 3.65 | 1.08 | 0.30 | 0.974 | F 62% |
| 21 | 3.50 to 3.74 | 0.94 | 0.30 | 0.972 | F 58% |
| 22 | 3.62 to 3.82 | 1.02 | 0.37 | 0.971 | F 59% |
| 23 | 3.67 to 4.02 | 1.00 | 0.40 | 0.969 | F 59% |
| 24 | 3.79 to 4.08 | 0.94 | 0.28 | 0.968 | F 62% |
| 25 | 3.92 to 4.17 | 0.92 | 0.24 | 0.966 | F 59% |
| 26 | 4.02 to 4.32 | 0.85 | 0.22 | 0.964 | F 57% |
| 27 | 4.17 to 4.38 | 0.85 | 0.25 | 0.962 | F 58% |
| 28 | 4.24 to 4.44 | 0.93 | 0.22 | 0.961 | F 57% |
| 29 | 4.27 to 4.55 | 0.96 | 0.19 | 0.959 | F 57% |
| 30 | 4.34 to 4.63 | 0.91 | 0.23 | 0.958 | F 57% |
| 31 | 4.55 to 4.76 | 0.97 | 0.20 | 0.955 | F 61% |
| 32 | 4.64 to 4.88 | 0.95 | 0.33 | 0.953 | F 67% |
| 33 | 4.71 to 5.04 | 1.00 | 0.26 | 0.951 | F 69% |
| 34 | 4.76 to 5.13 | 1.16 | 0.26 | 0.949 | F 71% |
| 35 | 4.91 to 5.30 | 1.00 | 0.27 | 0.947 | F 71% |
| 36 | 4.95 to 5.36 | 1.05 | 0.23 | 0.944 | F 70% |
| 37 | 5.19 to 5.49 | 0.91 | 0.27 | 0.942 | F 67% |
| 38 | 5.31 to 5.56 | 0.98 | 0.20 | 0.940 | F 66% |
| 39 | 5.41 to 5.66 | 0.86 | 0.18 | 0.938 | F 64% |
| 40 | 5.50 to 5.76 | 0.76 | 0.20 | 0.935 | F 66% |
| 41 | 5.59 to 5.91 | 0.69 | 0.15 | 0.933 | F 65% |
| 42 | 5.62 to 5.98 | 0.74 | 0.16 | 0.931 | F 62% |
| 43 | 5.87 to 6.08 | 0.73 | 0.14 | 0.927 | F 65% |
| 44 | 6.00 to 6.27 | 0.69 | 0.11 | 0.925 | F 70% |
| 45 | 6.22 to 6.40 | 0.63 | 0.21 | 0.919 | F 84% |
| 46 | 6.34 to 6.54 | 0.81 | 0.12 | 0.916 | F 86% |
| 47 | 6.53 to 6.70 | 0.76 | 0.18 | 0.912 | F 84% |
| 48 | 6.62 to 6.77 | 0.75 | 0.19 | 0.910 | F 82% |
| 49 | 6.67 to 6.87 | 0.75 | 0.16 | 0.908 | F 84% |
| 50 | 6.75 to 6.94 | 0.69 | 0.21 | 0.906 | F 84% |
| 51 | 6.86 to 7.06 | 0.68 | 0.19 | 0.903 | F 85% |
| 52 | 6.94 to 7.15 | 0.97 | 0.17 | 0.900 | F 88% |
| 53 | 7.05 to 7.30 | 0.94 | 0.14 | 0.897 | F 88% |
| 54 | 7.17 to 7.46 | 0.79 | 0.18 | 0.893 | F 87% |
| 55 | 7.24 to 7.57 | 0.93 | 0.10 | 0.890 | F 86% |
| 56 | 7.31 to 7.71 | 0.96 | 0.11 | 0.887 | F 88% |
| 57 | 7.48 to 7.95 | 0.86 | 0.09 | 0.883 | F 85% |
| 58 | 7.53 to 8.08 | 0.83 | 0.12 | 0.880 | F 85% |
| 59 | 7.62 to 8.25 | 0.74 | 0.14 | 0.876 | F 83% |
| 60 | 7.73 to 8.32 | 0.75 | 0.11 | 0.874 | F 81% |
| 61 | 7.80 to 8.43 | 0.69 | 0.13 | 0.871 | F 82% |
| 62 | 7.86 to 8.51 | 0.80 | 0.07 | 0.867 | F 86% |
| 63 | 8.06 to 8.59 | 0.75 | 0.14 | 0.863 | F 87% |
| 64 | 8.36 to 8.73 | 0.78 | 0.13 | 0.856 | F 89% |
| 65 | 8.55 to 8.85 | 0.80 | 0.15 | 0.853 | F 88% |
| 66 | 8.74 to 8.93 | 0.81 | 0.18 | 0.849 | F 87% |
| 67 | 8.84 to 9.01 | 0.88 | 0.15 | 0.846 | F 87% |
| 68 | 8.96 to 9.12 | 0.81 | 0.17 | 0.843 | F 86% |
| 69 | 9.04 to 9.18 | 0.73 | 0.12 | 0.840 | F 86% |
| 70 | 9.10 to 9.32 | 0.81 | 0.09 | 0.837 | F 86% |
| 71 | 9.19 to 9.46 | 0.74 | 0.08 | 0.834 | F 89% |
| 72 | 9.37 to 9.59 | 0.81 | 0.11 | 0.829 | F 92% |
| 73 | 9.42 to 9.71 | 0.71 | 0.13 | 0.826 | F 91% |
| 74 | 9.60 to 9.81 | 1.03 | 0.07 | 0.821 | F 92% |
| 75 | 9.75 to 9.99 | 1.07 | 0.02 | 0.816 | F 92% |
| 76 | 9.91 to 10.05 | 1.08 | 0.04 | 0.812 | F 92% |
| 77 | 10.10 to 10.54 | 1.23 | 0.05 | 0.800 | F 91% |
| 78 | 10.48 to 10.86 | 1.22 | 0.05 | 0.790 | F 92% |
| 79 | 10.85 to 11.18 | 1.38 | 0.16 | 0.777 | F 95% |
| 80 | 11.05 to 11.32 | 1.45 | 0.09 | 0.771 | F 95% |
| 81 | 11.86 to 12.17 | 0.84 | 0.03 | 0.740 | F 97% |
| 82 | 12.07 to 12.20 | 0.75 | 0.04 | 0.736 | F 96% |
| 83 | 12.30 to 12.51 | 0.84 | 0.05 | 0.726 | F 98% |
| 84 | 12.40 to 12.55 | 0.73 | 0.05 | 0.724 | F 98% |
| 85 | 12.80 to 12.89 | 1.00 | 0.09 | 0.712 | F 96% |
| 86 | 12.94 to 13.06 | 1.06 | 0.07 | 0.707 | F 96% |
| 87 | 13.00 to 13.15 | 1.03 | 0.05 | 0.703 | F 97% |
| 88 | 13.13 to 13.26 | 1.00 | 0.06 | 0.699 | F 96% |
| 89 | 13.19 to 13.35 | 0.98 | 0.05 | 0.696 | F 96% |
| 90 | 13.29 to 13.43 | 0.94 | 0.05 | 0.693 | F 95% |
| 91 | 13.41 to 13.52 | 0.89 | 0.05 | 0.689 | F 95% |
| 92 | 13.47 to 13.60 | 0.87 | 0.07 | 0.686 | F 94% |
| 93 | 13.59 to 13.70 | 0.83 | 0.10 | 0.682 | F 94% |
| 94 | 13.67 to 13.78 | 0.85 | 0.13 | 0.679 | F 94% |
| 95 | 13.76 to 13.83 | 0.80 | 0.08 | 0.677 | F 93% |
| 96 | 13.79 to 13.87 | 0.73 | 0.08 | 0.675 | F 93% |
| 97 | 13.85 to 13.93 | 0.80 | 0.06 | 0.673 | F 93% |
| 98 | 13.90 to 14.03 | 0.82 | 0.05 | 0.671 | F 95% |
| 99 | 14.04 to 14.11 | 0.94 | 0.06 | 0.666 | F 97% |
| 100 | 14.09 to 14.18 | 1.08 | 0.05 | 0.664 | F 97% |
| 101 | 14.19 to 16.58 | 0.65 | 0.11 | 0.594 | F 94% |
| 102 | 16.27 to 16.86 | 0.61 | 0.05 | 0.576 | F 96% |
| 103 | 16.41 to 17.26 | 0.59 | 0.04 | 0.564 | F 94% |
| 104 | 16.85 to 17.44 | 0.58 | 0.05 | 0.555 | F 92% |
| 105 | 18.15 to 18.43 | 0.57 | 0.02 | 0.513 | F 99% |
| 106 | 18.29 to 18.51 | 0.57 | 0.02 | 0.509 | F 98% |
| 107 | 18.39 to 18.62 | 0.56 | 0.02 | 0.505 | F 98% |
| 108 | 18.46 to 18.84 | 0.52 | 0.02 | 0.500 | F 98% |

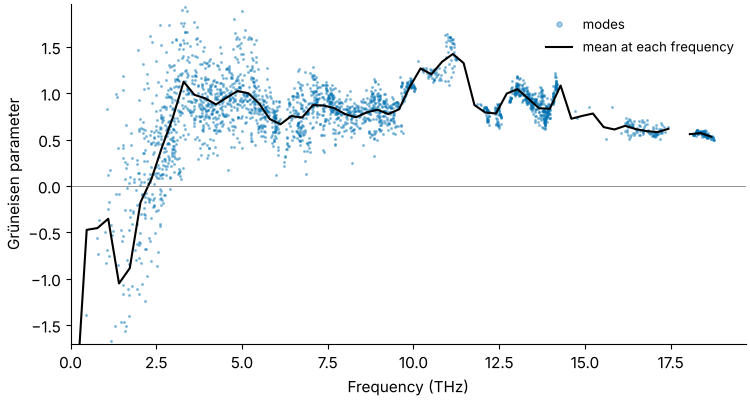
The volume Grüneisen parameters of 2,500 modes of ordering S18 picked at random from the mesh, of which 28 lie outside the plot. A positive one softens as the crystal swells. Modes with a negative one hold 7.2% of the heat capacity at 300 K.

#### Expansion to first order

Warming at a fixed cell builds up a thermal pressure, positive in compression, whose slope with temperature is Σ c·γᵢ/V over the modes, where c is a mode's heat capacity. Letting the cell yield turns that into α = S·Σ c·γ/V. At 300 K, Cv = 2.5473 k per atom and V = 13.942 Å³ per atom, so Cv/V = 2.5227 MPa/K.

| Direction | γ, weighted by heat capacity | Thermal pressure's slope (MPa/K) | α (10⁻⁶/K) |
| --- | --- | --- | --- |
| xx | 0.911 | 2.297 | 17.81 |
| yy | 0.475 | 1.197 | −7.90 |
| zz | 0.794 | 2.004 | 25.45 |
| yz | 0.000 | 0.000 | 0.00 |
| xz | 0.166 | 0.418 | 10.33 |
| xy | 0.000 | 0.000 | 0.00 |

The first three add up to a volume coefficient of 35.4×10⁻⁶/K, and the shears are engineering strains. The tensor's principal values are −7.9, 15.2, 28.1×10⁻⁶/K. Zero-point motion alone swells the static cell by 0.79% in volume. The heat capacity at constant pressure adds T·V·α·C·α, which is 0.0263 k per atom at 300 K.

| T (K) | γ = αBV/Cv | α along a (10⁻⁶/K) | along b | along c | α volume | Volume over the static one (%) | Cp (J/(K mol of atoms)) |
| --- | --- | --- | --- | --- | --- | --- | --- |
| 30 | 0.399 | 1.34 | −4.26 | 2.40 | 1.43 | 0.792 | 1.778 |
| 40 | 0.585 | 2.82 | −6.32 | 4.00 | 3.63 | 0.795 | 3.077 |
| 50 | 0.682 | 4.41 | −7.75 | 5.50 | 6.10 | 0.800 | 4.437 |
| 75 | 0.777 | 7.94 | −9.45 | 8.49 | 12.10 | 0.823 | 7.736 |
| 100 | 0.808 | 10.56 | −9.86 | 10.69 | 17.32 | 0.860 | 10.653 |
| 125 | 0.822 | 12.49 | −9.78 | 12.38 | 21.66 | 0.908 | 13.116 |
| 150 | 0.827 | 13.94 | −9.51 | 13.69 | 25.16 | 0.967 | 15.144 |
| 200 | 0.830 | 15.87 | −8.86 | 15.54 | 30.16 | 1.106 | 18.127 |
| 250 | 0.829 | 17.05 | −8.31 | 16.70 | 33.31 | 1.266 | 20.085 |
| 300 | 0.828 | 17.80 | −7.90 | 17.45 | 35.36 | 1.438 | 21.398 |
| 350 | 0.827 | 18.30 | −7.59 | 17.95 | 36.74 | 1.618 | 22.311 |
| 400 | 0.825 | 18.65 | −7.37 | 18.31 | 37.70 | 1.804 | 22.968 |
| 450 | 0.825 | 18.90 | −7.21 | 18.56 | 38.39 | 1.995 | 23.459 |
| 500 | 0.824 | 19.09 | −7.09 | 18.75 | 38.91 | 2.188 | 23.837 |
| 600 | 0.823 | 19.33 | −6.91 | 19.00 | 39.60 | 2.581 | 24.380 |
| 700 | 0.822 | 19.49 | −6.80 | 19.16 | 40.03 | 2.979 | 24.757 |
| 800 | 0.822 | 19.59 | −6.73 | 19.26 | 40.31 | 3.381 | 25.038 |
| 900 | 0.822 | 19.66 | −6.68 | 19.34 | 40.51 | 3.785 | 25.264 |
| 1000 | 0.822 | 19.71 | −6.64 | 19.39 | 40.66 | 4.191 | 25.453 |

Under 30 K the mesh is too coarse for the few modes that count.

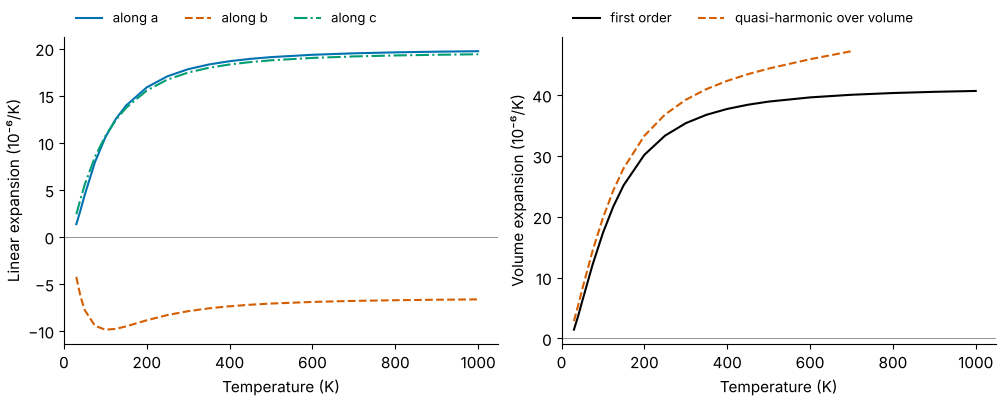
The coefficients of thermal expansion of ordering S18, along the conventional cell's axes to first order (left) and of its volume (right). The quasi-harmonic curve ends where its least free energy leaves the volumes in the fit, or at 1,000 K.

#### The quasi-harmonic approximation over volume

At each of these volumes the cell's shape and the atoms were relaxed in the static potential, and the phonons were calculated again. Energies are in meV per atom, the static one being measured from the static minimum.

| Change (%) | Volume (Å³/atom) | Static energy | Static pressure (GPa) | Lowest mode (THz) | Mean (THz) | Phonons' free energy at 0 K | 300 K | 600 K | 900 K | In the fit |
| --- | --- | --- | --- | --- | --- | --- | --- | --- | --- | --- |
| −3.5 | 13.454 | 3.27 | 2.183 | 0.21 | 8.335 | 51.71 | 15.03 | −88.26 | −229.83 | yes |
| −2.0 | 13.663 | 1.05 | 1.222 | 0.21 | 8.232 | 51.07 | 13.88 | −90.32 | −232.85 | yes |
| −1.0 | 13.802 | 0.26 | 0.602 | 0.21 | 8.165 | 50.65 | 13.13 | −91.68 | −234.84 | yes |
| 0.0 | 13.942 | 0.00 | 0.000 | 0.21 | 8.099 | 50.24 | 12.39 | −93.01 | −236.79 | yes |
| 1.0 | 14.081 | 0.25 | −0.576 | 0.21 | 8.034 | 49.84 | 11.65 | −94.33 | −238.72 | yes |
| 2.0 | 14.220 | 0.99 | −1.112 | 0.21 | 7.971 | 49.45 | 10.92 | −95.65 | −240.67 | yes |
| 3.5 | 14.430 | 2.89 | −1.761 | 0.16 | 7.886 | 48.92 | 9.81 | −97.67 | −243.65 | yes |
| 5.0 | 14.639 | 5.40 | −1.992 | 0.31i | 7.830 | 48.57 | 8.97 | −99.24 | −245.94 | no |
| 7.0 | 14.917 | 8.77 | −1.872 | 0.37i | 7.786 | 48.30 | 8.12 | −100.88 | −248.39 | no |
| 9.5 | 15.266 | 12.68 | −1.928 | 0.23 | 7.719 | 47.89 | 6.65 | −103.77 | −252.72 | no |

Modes that are imaginary or under 0.1 THz are left out of the sums, and take their entropy with them. So the fit uses the longest run of volumes round the static one in which a real lowest mode keeps a third of its frequency, the share that is left out changes by under 0.05%, the cell relaxed, and the results lie on smooth curves.

The static energy is fitted by a third-order Birch–Murnaghan curve, which gives the calculated pressures within 0.08 GPa, and the phonons' free energy by a parabola, which misses it at 300 K by at most 0.007 meV per atom. Their sum F is least at the equilibrium volume. There B = V·∂²F/∂V², α = (∂s/∂V)/B with s the entropy, and Cp = Cv + T·V·B·α².

| T (K) | Volume (Å³/atom) | B (GPa) | α volume (10⁻⁶/K) | The same to first order | Cp (J/(K mol of atoms)) |
| --- | --- | --- | --- | --- | --- |
| 0 | 14.0521 | 57.0 | 0.0 | 0.0 | 0.000 |
| 50 | 14.0538 | 56.8 | 8.1 | 6.1 | 4.485 |
| 75 | 14.0577 | 56.6 | 14.4 | 12.1 | 7.801 |
| 100 | 14.0638 | 56.4 | 19.8 | 17.3 | 10.728 |
| 125 | 14.0716 | 56.2 | 24.3 | 21.7 | 13.196 |
| 150 | 14.0809 | 55.9 | 28.0 | 25.2 | 15.226 |
| 200 | 14.1026 | 55.4 | 33.3 | 30.2 | 18.205 |
| 250 | 14.1272 | 54.9 | 36.8 | 33.3 | 20.157 |
| 300 | 14.1543 | 54.4 | 39.2 | 35.4 | 21.466 |
| 350 | 14.1826 | 54.0 | 41.0 | 36.7 | 22.375 |
| 400 | 14.2124 | 53.4 | 42.3 | 37.7 | 23.032 |
| 450 | 14.2429 | 52.9 | 43.4 | 38.4 | 23.523 |
| 500 | 14.2741 | 52.4 | 44.3 | 38.9 | 23.904 |
| 600 | 14.3385 | 51.4 | 45.9 | 39.6 | 24.457 |
| 700 | 14.4056 | 50.4 | 47.2 | 40.0 | 24.850 |

By 800 K the least free energy has left the volumes in the fit, and no value is given.

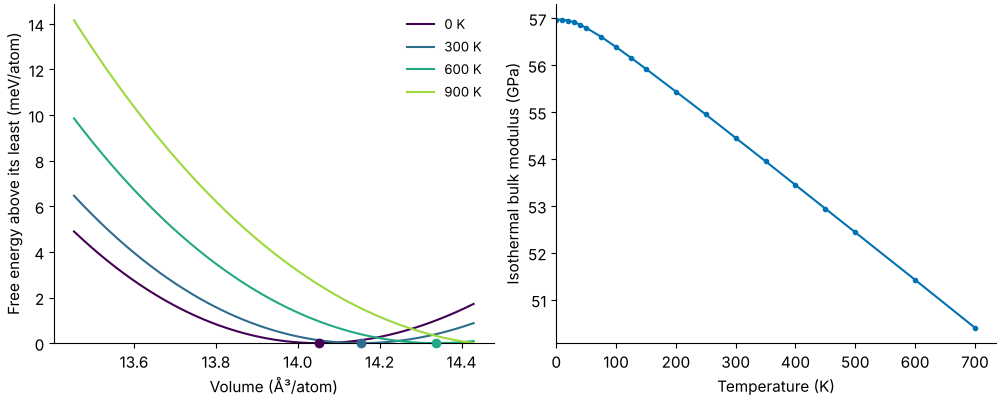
The fitted quasi-harmonic free energy of ordering S18 against volume, each curve measured from its own lowest value, with a dot on each minimum that lies inside the range (left). The bulk modulus is the curvature at the minimum (right).

#### Error bars

The first-order calculation was repeated with a supercell of 216 atoms, a mesh of 8×4×4 and strains of ±1.0%. Its lowest mode is 0.69i THz. At 300 K the two runs give the following.

| Run | α along a (10⁻⁶/K) | along b | along c | α volume | γ = αBV/Cv | Static B (GPa) | Cp (J/(K mol of atoms)) | Entropy (J/(K mol of atoms)) |
| --- | --- | --- | --- | --- | --- | --- | --- | --- |
| Main | 17.80 | −7.90 | 17.45 | 35.36 | 0.83 | 59.06 | 21.40 | 25.26 |
| Repeated | 16.68 | −8.28 | 17.20 | 33.41 | 0.78 | 59.05 | 21.37 | 25.28 |

The fit over volume was repeated without an outer volume.

| Fit | B (GPa) | α volume (10⁻⁶/K) |
| --- | --- | --- |
| All volumes | 54.45 | 39.21 |
| Without the smallest | 53.58 | 39.97 |
| Without the largest | 57.31 | 36.26 |

The potential was tested against r²SCAN+rVV10 in a cell of 36 atoms of ordering S18, at rest and with every atom moved at random by about 0.06 Å along each axis, one way and then the opposite way. The part of the forces that changes sign is harmonic, and the part that keeps its sign is anharmonic.

| Part | DFT's rms force (eV/Å) | The potential's over DFT's, by least squares | Rms miss |
| --- | --- | --- | --- |
| Harmonic | 0.9007 | 0.98 | 5% |
| Anharmonic | 0.1814 | 0.93 | 8% |

Scaling each set of constants to match DFT gives a further row. The expansion goes as the cubic constants over the square of the harmonic ones, γ as their plain ratio, B as the harmonic ones, and the entropy as −1.5R times their logarithm.

| Value | Source | Arithmetic | Change |
| --- | --- | --- | --- |
| Volume expansion, first order (10⁻⁶/K) | supercell, mesh and strain | 33.41 − 35.36 | −1.95 |
| Volume expansion, first order (10⁻⁶/K) | the two theories | 39.21 − 35.36 | 3.85 |
| Volume expansion, first order (10⁻⁶/K) | the potential against DFT | 35.36 × (0.98²/0.93 − 1) | 1.16 |
| Volume expansion, quasi-harmonic over volume (10⁻⁶/K) | the two theories | 35.36 − 39.21 | −3.85 |
| Volume expansion, quasi-harmonic over volume (10⁻⁶/K) | the fit's range | 36.26 − 39.21 | −2.95 |
| Volume expansion, quasi-harmonic over volume (10⁻⁶/K) | the potential against DFT | 39.21 × (0.98²/0.93 − 1) | 1.28 |
| Grüneisen parameter, αBV/Cv | supercell, mesh and strain | 0.78 − 0.83 | −0.05 |
| Grüneisen parameter, αBV/Cv | the two theories | 3.85 × 0.0234, which is BV/Cv in 10⁶ K | 0.09 |
| Grüneisen parameter, αBV/Cv | the potential against DFT | 0.83 × (0.98/0.93 − 1) | 0.04 |
| Cp (J/(K mol of atoms)) | supercell, mesh and strain | 21.37 − 21.40 | −0.03 |
| Cp (J/(K mol of atoms)) | the expansion's bar | 2 × 4.47/51.15 × 0.22, which is Cp − Cv; 51.15 is the sum of the principal expansions without their signs | 0.04 |
| Vibrational entropy (J/(K mol of atoms)) | supercell, mesh and strain | 25.28 − 25.26 | 0.02 |
| Vibrational entropy (J/(K mol of atoms)) | the potential against DFT | 1.5R × ln 0.98 | −0.25 |
| Static bulk modulus (GPa) | supercell, mesh and strain | 59.05 − 59.06 | −0.01 |
| Static bulk modulus (GPa) | the potential against DFT | 59.06 × (1/0.98 − 1) | 1.21 |
| Bulk modulus, quasi-harmonic over volume (GPa) | the fit's range | 57.31 − 54.45 | 2.86 |
| Bulk modulus, quasi-harmonic over volume (GPa) | the potential against DFT | 54.45 × (1/0.98 − 1) | 1.11 |

A value's bar is the root of the sum of the squares of its changes, and at least one in the last place that is printed.

### Ordering S16

The ordering (P-1, 36 atoms) was taken from DFT and relaxed again in the learned potential, since phonons need a structure at rest in the forces that are used. Its volume went from 13.801 to 13.954 Å³ per atom, a change of 1.1%, and the furthest that an atom moved within the cell was 0.094 Å. The conventional cell is then a = 5.373, b = 9.863 and c = 10.326 Å, with α = 76.6°, β = 75.3° and γ = 74.6°.

The force constants come from moving each of the 36 atoms of the primitive cell by ±0.02 Å along three axes, in a supercell of 432 atoms whose shortest repeat is 19.0 Å. On a mesh of 12×6×6 wave vectors, which avoids Γ, the frequencies reach 18.88 THz and average 8.10 THz. As interpolated, the lowest is imaginary, at 0.13i THz, and the 0.01% of the modes that are imaginary or under 0.1 THz are left out of every sum.

The softest interpolated modes were calculated again in supercells that hold their wave vectors, which are given in the conventional cell's reciprocal axes.

| q | Atoms in the supercell | Lowest mode as interpolated (THz) | Calculated directly (THz) |
| --- | --- | --- | --- |
| (−1/30, 1/10, 1/10) | 1080 | 0.18i | 0.31 |
| (0, 1/8, 1/8) | 288 | 0.11i | 0.26 |

The mesh's modes are spread as follows, per atom of the crystal. Each mode is divided among the elements by their shares of its kinetic energy.

| Frequency (THz) | All | F | Pr | Tb | Hf |
| --- | --- | --- | --- | --- | --- |
| 0.00 to 0.63 | 0.0031 | 0.0010 | 0.0004 | 0.0005 | 0.0012 |
| 0.63 to 1.26 | 0.0260 | 0.0100 | 0.0033 | 0.0036 | 0.0091 |
| 1.26 to 1.89 | 0.0963 | 0.0465 | 0.0086 | 0.0105 | 0.0306 |
| 1.89 to 2.52 | 0.1436 | 0.0713 | 0.0151 | 0.0175 | 0.0397 |
| 2.52 to 3.15 | 0.1770 | 0.1025 | 0.0179 | 0.0179 | 0.0387 |
| 3.15 to 3.78 | 0.1649 | 0.0975 | 0.0196 | 0.0207 | 0.0271 |
| 3.78 to 4.41 | 0.1728 | 0.1022 | 0.0214 | 0.0240 | 0.0254 |
| 4.41 to 5.03 | 0.1568 | 0.0989 | 0.0188 | 0.0187 | 0.0203 |
| 5.03 to 5.66 | 0.1673 | 0.1140 | 0.0181 | 0.0175 | 0.0176 |
| 5.66 to 6.29 | 0.1178 | 0.0763 | 0.0156 | 0.0112 | 0.0147 |
| 6.29 to 6.92 | 0.1671 | 0.1386 | 0.0062 | 0.0052 | 0.0171 |
| 6.92 to 7.55 | 0.1604 | 0.1397 | 0.0038 | 0.0028 | 0.0140 |
| 7.55 to 8.18 | 0.1345 | 0.1138 | 0.0036 | 0.0033 | 0.0139 |
| 8.18 to 8.81 | 0.1332 | 0.1144 | 0.0033 | 0.0028 | 0.0127 |
| 8.81 to 9.44 | 0.1694 | 0.1480 | 0.0038 | 0.0036 | 0.0140 |
| 9.44 to 10.07 | 0.1208 | 0.1102 | 0.0024 | 0.0021 | 0.0060 |
| 10.07 to 10.70 | 0.0489 | 0.0446 | 0.0016 | 0.0014 | 0.0013 |
| 10.70 to 11.33 | 0.0622 | 0.0590 | 0.0007 | 0.0010 | 0.0015 |
| 11.33 to 11.96 | 0.0059 | 0.0057 | 0.0001 | 0.0000 | 0.0001 |
| 11.96 to 12.59 | 0.1002 | 0.0972 | 0.0008 | 0.0007 | 0.0014 |
| 12.59 to 13.22 | 0.1053 | 0.1014 | 0.0002 | 0.0003 | 0.0035 |
| 13.22 to 13.85 | 0.2036 | 0.1924 | 0.0003 | 0.0003 | 0.0106 |
| 13.85 to 14.48 | 0.1412 | 0.1350 | 0.0001 | 0.0002 | 0.0058 |
| 14.48 to 15.10 | 0.0019 | 0.0018 | 0.0000 | 0.0000 | 0.0002 |
| 15.10 to 15.73 | 0.0026 | 0.0023 | 0.0000 | 0.0000 | 0.0002 |
| 15.73 to 16.36 | 0.0179 | 0.0170 | 0.0001 | 0.0001 | 0.0008 |
| 16.36 to 16.99 | 0.0570 | 0.0540 | 0.0002 | 0.0001 | 0.0026 |
| 16.99 to 17.62 | 0.0311 | 0.0287 | 0.0001 | 0.0001 | 0.0022 |
| 17.62 to 18.25 | 0.0068 | 0.0068 | 0.0000 | 0.0000 | 0.0000 |
| 18.25 to 18.88 | 0.1043 | 0.1025 | 0.0006 | 0.0005 | 0.0007 |

#### Heat capacity and entropy

With x = hν/kT, a mode adds k·x²eˣ/(eˣ − 1)² to the heat capacity, k[x/(eˣ − 1) − ln(1 − e⁻ˣ)] to the entropy, and hν/2 + kT ln(1 − e⁻ˣ) to the free energy. These are averaged over the mesh, and given per atom. The mean square frequency is 86.44 THz², which corresponds to a Debye temperature of (h/k)·√(5⟨ν²⟩/3) = 576 K.

| T (K) | Free energy (meV) | Energy (meV) | Entropy (k) | Cv (k) | Cv (J/(g K)) |
| --- | --- | --- | --- | --- | --- |
| 0 | 50.22 | 50.22 | 0.0000 | 0.0000 | 0.0000 |
| 30 | 50.16 | 50.39 | 0.0882 | 0.2171 | 0.0352 |
| 40 | 50.05 | 50.64 | 0.1716 | 0.3724 | 0.0604 |
| 50 | 49.86 | 51.03 | 0.2721 | 0.5350 | 0.0868 |
| 75 | 48.97 | 52.62 | 0.5649 | 0.9300 | 0.1508 |
| 100 | 47.41 | 55.01 | 0.8815 | 1.2790 | 0.2074 |
| 125 | 45.17 | 58.09 | 1.1995 | 1.5728 | 0.2551 |
| 150 | 42.25 | 61.74 | 1.5083 | 1.8140 | 0.2942 |
| 200 | 34.49 | 70.38 | 2.0821 | 2.1666 | 0.3514 |
| 250 | 24.40 | 80.24 | 2.5920 | 2.3955 | 0.3885 |
| 300 | 12.24 | 90.91 | 3.0430 | 2.5471 | 0.4131 |
| 350 | −1.75 | 102.12 | 3.4439 | 2.6505 | 0.4299 |
| 400 | −17.38 | 113.70 | 3.8029 | 2.7233 | 0.4417 |
| 450 | −34.47 | 125.56 | 4.1268 | 2.7761 | 0.4502 |
| 500 | −52.90 | 137.61 | 4.4214 | 2.8155 | 0.4566 |
| 600 | −93.29 | 162.12 | 4.9399 | 2.8688 | 0.4653 |
| 700 | −137.82 | 186.99 | 5.3848 | 2.9022 | 0.4707 |
| 800 | −185.94 | 212.10 | 5.7739 | 2.9243 | 0.4743 |
| 900 | −237.21 | 237.38 | 6.1193 | 2.9398 | 0.4768 |
| 1000 | −291.30 | 262.76 | 6.4296 | 2.9510 | 0.4786 |

#### Stiffness

The cell was strained by ±0.6% in each of the six Voigt directions, with shears as engineering strains, and its atoms were relaxed each time. x, y and z are the Cartesian axes in which the conventional cell's unit vectors are a = (1.000, 0.000, 0.000), b = (0.266, 0.964, 0.000), c = (0.254, 0.170, 0.952). Stresses are in GPa, and positive in tension.

| Strain | xx | yy | zz | yz | xz | xy | Energy (meV/atom) | Largest shift (Å) |
| --- | --- | --- | --- | --- | --- | --- | --- | --- |
| +xx | 0.706 | 0.256 | 0.393 | −0.089 | 0.010 | −0.033 | 0.189 | 0.027 |
| −xx | −0.664 | −0.272 | −0.433 | 0.059 | −0.007 | 0.047 | 0.176 | 0.043 |
| +yy | 0.256 | 0.514 | 0.204 | 0.078 | 0.005 | −0.011 | 0.140 | 0.024 |
| −yy | −0.269 | −0.537 | −0.226 | −0.071 | 0.001 | 0.006 | 0.144 | 0.022 |
| +zz | 0.403 | 0.212 | 0.523 | −0.099 | 0.020 | −0.025 | 0.140 | 0.036 |
| −zz | −0.413 | −0.219 | −0.503 | 0.120 | −0.019 | 0.019 | 0.137 | 0.039 |
| +yz | −0.073 | 0.071 | −0.107 | 0.285 | −0.015 | 0.016 | 0.079 | 0.036 |
| −yz | 0.083 | −0.077 | 0.112 | −0.288 | 0.015 | −0.013 | 0.080 | 0.034 |
| +xz | 0.009 | −0.001 | 0.016 | −0.014 | 0.383 | −0.199 | 0.105 | 0.012 |
| −xz | −0.010 | −0.004 | −0.023 | 0.016 | −0.383 | 0.200 | 0.105 | 0.012 |
| +xy | −0.033 | −0.008 | −0.022 | 0.015 | −0.200 | 0.219 | 0.062 | 0.030 |
| −xy | 0.042 | 0.010 | 0.024 | −0.014 | 0.199 | −0.221 | 0.062 | 0.029 |

Each column of the stiffness is the difference between two such stresses over 0.012. So C₁₁ = (0.706 − (−0.664))/0.012 = 114.2 GPa. Making the matrix symmetric and giving it the relaxed structure's symmetry changes no entry by more than 0.5 GPa.

| C (GPa) | xx | yy | zz | yz | xz | xy |
| --- | --- | --- | --- | --- | --- | --- |
| xx | 114.2 | 43.9 | 68.4 | −12.7 | 1.5 | −6.5 |
| yy | 43.9 | 87.6 | 35.9 | 12.4 | 0.3 | −1.4 |
| zz | 68.4 | 35.9 | 85.5 | −18.2 | 3.3 | −3.7 |
| yz | −12.7 | 12.4 | −18.2 | 47.8 | −2.5 | 2.4 |
| xz | 1.5 | 0.3 | 3.3 | −2.5 | 63.9 | −33.2 |
| xy | −6.5 | −1.4 | −3.7 | 2.4 | −33.2 | 36.6 |

Its least eigenvalue is 14.0 GPa, so it resists every strain. Its inverse is the compliance S, and one over the sum of S's upper left nine entries is the static bulk modulus under even pressure, 60.3 GPa.

#### Grüneisen parameters

The force constants were calculated again in each of the twelve strained cells. A mode with eigenvector e and angular frequency ω then has γᵢ = −⟨e|∂D/∂εᵢ|e⟩/(2ω²) = −∂ln ω/∂εᵢ, where D is the dynamical matrix, and its volume parameter is the mean of γ along x, y and z. The optical modes at Γ are these. Modes within 0.005 THz share their mean. No separate long-range electric term is added to the phonons, so the splitting of longitudinal from transverse optical modes is missing at Γ and rough near it.

| Mode | THz | Mostly | γ xx | γ yy | γ zz | γ volume |
| --- | --- | --- | --- | --- | --- | --- |
| 4 | 1.15 | F 84% | −22.42 | 0.94 | 2.09 | −6.46 |
| 5 | 1.66 | F 73% | 1.63 | −0.19 | −4.09 | −0.88 |
| 6 | 1.67 | F 82% | −12.06 | 2.98 | 2.67 | −2.14 |
| 7 | 1.87 | Hf 38% | −0.35 | 1.58 | 0.57 | 0.60 |
| 8 | 2.22 | F 54% | −3.88 | 4.36 | 3.86 | 1.45 |
| 9 | 2.33 | F 83% | −3.77 | 1.08 | 0.01 | −0.89 |
| 10 | 2.49 | F 49% | 0.00 | 0.89 | 1.32 | 0.74 |
| 11 | 2.55 | F 78% | −2.65 | 0.90 | 1.16 | −0.20 |
| 12 | 2.63 | F 65% | −0.92 | 1.23 | 1.05 | 0.45 |
| 13 | 2.70 | Hf 38% | −0.09 | 2.70 | 2.37 | 1.66 |
| 14 | 2.89 | F 55% | −0.18 | 1.82 | 1.54 | 1.06 |
| 15 | 2.90 | F 68% | −1.29 | 2.01 | 1.62 | 0.78 |
| 16 | 2.94 | F 51% | −0.79 | 2.12 | 1.53 | 0.95 |
| 17 | 3.12 | F 54% | −0.43 | 0.36 | −0.17 | −0.08 |
| 18 | 3.26 | F 65% | −0.51 | 2.07 | 2.05 | 1.20 |
| 19 | 3.26 | F 52% | −0.68 | 1.98 | 1.22 | 0.84 |
| 20 | 3.34 | F 56% | 0.51 | 3.39 | 1.75 | 1.88 |
| 21 | 3.52 | F 55% | −0.18 | 1.07 | 0.87 | 0.59 |
| 22 | 3.68 | F 56% | −1.00 | 1.54 | 2.29 | 0.94 |
| 23 | 3.83 | F 76% | −0.60 | 0.37 | 0.01 | −0.08 |
| 24 | 3.88 | Tb 34% | −0.11 | 1.43 | 0.84 | 0.72 |
| 25 | 4.02 | F 83% | −2.00 | 2.35 | 3.54 | 1.30 |
| 26 | 4.27 | F 76% | 1.36 | 1.61 | 0.42 | 1.13 |
| 27 | 4.31 | F 42% | 1.23 | 0.82 | 0.06 | 0.70 |
| 28 | 4.38 | F 73% | 0.17 | 2.35 | 2.66 | 1.72 |
| 29 | 4.52 | F 61% | 1.25 | 0.59 | 0.30 | 0.71 |
| 30 | 4.54 | F 34% | 0.64 | 0.88 | 0.48 | 0.67 |
| 31 | 4.69 | F 40% | −0.06 | 1.52 | 1.38 | 0.95 |
| 32 | 4.88 | F 72% | 1.55 | 1.59 | 0.72 | 1.29 |
| 33 | 4.88 | F 67% | 1.55 | 1.59 | 0.72 | 1.29 |
| 34 | 4.99 | F 76% | 0.70 | 1.12 | 0.72 | 0.84 |
| 35 | 5.09 | F 77% | 3.39 | 2.38 | 0.20 | 1.99 |
| 36 | 5.14 | F 81% | 0.73 | 1.43 | 0.96 | 1.04 |
| 37 | 5.37 | F 52% | 1.22 | 1.25 | 0.71 | 1.06 |
| 38 | 5.51 | F 74% | 0.53 | 0.75 | 1.47 | 0.92 |
| 39 | 5.57 | F 44% | 1.24 | 1.08 | 0.50 | 0.94 |
| 40 | 5.72 | F 53% | 1.79 | 0.43 | 0.36 | 0.86 |
| 41 | 5.74 | F 52% | 1.59 | 0.88 | 1.23 | 1.23 |
| 42 | 5.91 | F 64% | 1.37 | 0.26 | 0.52 | 0.72 |
| 43 | 6.01 | F 63% | 1.32 | 0.10 | −0.33 | 0.37 |
| 44 | 6.19 | F 65% | 1.97 | 0.66 | 0.01 | 0.88 |
| 45 | 6.27 | F 80% | 0.27 | −0.09 | 0.95 | 0.37 |
| 46 | 6.51 | F 86% | 1.51 | 1.73 | 0.03 | 1.09 |
| 47 | 6.58 | F 77% | 0.20 | 0.53 | 0.80 | 0.51 |
| 48 | 6.60 | F 75% | 0.76 | 1.21 | 1.43 | 1.13 |
| 49 | 6.67 | F 72% | 0.45 | 0.76 | 0.91 | 0.71 |
| 50 | 6.72 | F 77% | −0.38 | 0.66 | 0.91 | 0.40 |
| 51 | 6.81 | F 91% | 0.96 | 1.02 | 0.78 | 0.92 |
| 52 | 6.94 | F 77% | 1.07 | 1.61 | 0.25 | 0.98 |
| 53 | 7.11 | F 97% | 1.66 | 0.95 | 0.86 | 1.16 |
| 54 | 7.20 | F 92% | 0.75 | 0.76 | 1.04 | 0.85 |
| 55 | 7.40 | F 75% | 0.28 | 0.97 | 0.95 | 0.73 |
| 56 | 7.40 | F 83% | 1.30 | 1.50 | 0.83 | 1.21 |
| 57 | 7.51 | F 83% | 0.48 | 0.62 | 0.58 | 0.56 |
| 58 | 7.54 | F 98% | 1.36 | 1.45 | 1.02 | 1.28 |
| 59 | 7.61 | F 83% | 0.38 | 0.81 | 0.79 | 0.66 |
| 60 | 7.75 | F 90% | 0.96 | 0.72 | 0.88 | 0.85 |
| 61 | 7.80 | F 73% | 0.77 | 0.95 | 0.51 | 0.74 |
| 62 | 7.96 | F 81% | 0.76 | 0.54 | 0.84 | 0.71 |
| 63 | 8.13 | F 85% | 0.82 | 1.11 | 1.06 | 1.00 |
| 64 | 8.32 | F 91% | 0.36 | 0.74 | 1.21 | 0.77 |
| 65 | 8.56 | F 93% | 0.12 | 1.07 | 1.13 | 0.77 |
| 66 | 8.77 | F 96% | 0.32 | 0.47 | 0.04 | 0.28 |
| 67 | 8.88 | F 89% | 0.50 | 1.28 | 1.81 | 1.20 |
| 68 | 8.90 | F 93% | 0.98 | 1.11 | 0.82 | 0.97 |
| 69 | 9.14 | F 68% | 0.44 | 0.84 | 0.54 | 0.61 |
| 70 | 9.18 | F 85% | 0.58 | 0.79 | 0.19 | 0.52 |
| 71 | 9.20 | F 91% | 1.24 | 1.07 | 0.84 | 1.05 |
| 72 | 9.49 | F 97% | 0.58 | 0.59 | 1.05 | 0.74 |
| 73 | 9.69 | F 96% | 0.01 | 0.50 | 1.01 | 0.51 |
| 74 | 9.73 | F 96% | 0.58 | 1.05 | 1.27 | 0.97 |
| 75 | 9.94 | F 97% | 0.92 | 0.93 | 1.24 | 1.03 |
| 76 | 10.02 | F 86% | 1.29 | 1.13 | 0.81 | 1.08 |
| 77 | 10.10 | F 94% | 1.30 | 1.09 | 1.59 | 1.32 |
| 78 | 10.70 | F 93% | 1.02 | 1.04 | 1.63 | 1.23 |
| 79 | 10.86 | F 97% | 1.39 | 1.11 | 1.24 | 1.24 |
| 80 | 11.17 | F 95% | 1.44 | 1.30 | 1.54 | 1.43 |
| 81 | 12.06 | F 97% | 0.83 | 0.35 | 0.92 | 0.70 |
| 82 | 12.06 | F 98% | 0.83 | 0.35 | 0.92 | 0.70 |
| 83 | 12.34 | F 97% | 1.13 | 0.56 | 0.85 | 0.85 |
| 84 | 12.45 | F 97% | 1.02 | 0.54 | 0.97 | 0.84 |
| 85 | 12.92 | F 97% | 1.31 | 0.83 | 1.23 | 1.12 |
| 86 | 12.98 | F 96% | 1.45 | 0.76 | 1.20 | 1.14 |
| 87 | 13.13 | F 96% | 1.13 | 1.01 | 1.12 | 1.09 |
| 88 | 13.14 | F 95% | 0.79 | 0.94 | 1.05 | 0.93 |
| 89 | 13.24 | F 96% | 1.39 | 0.82 | 1.26 | 1.16 |
| 90 | 13.31 | F 95% | 1.41 | 0.80 | 1.01 | 1.07 |
| 91 | 13.40 | F 96% | 0.49 | 1.04 | 0.88 | 0.80 |
| 92 | 13.53 | F 99% | 1.18 | 0.69 | 1.24 | 1.04 |
| 93 | 13.64 | F 92% | 1.08 | 0.63 | 0.60 | 0.77 |
| 94 | 13.65 | F 93% | 0.11 | 0.70 | 0.58 | 0.46 |
| 95 | 13.80 | F 93% | 0.70 | 0.62 | 0.45 | 0.59 |
| 96 | 13.83 | F 93% | 1.40 | 0.44 | 0.74 | 0.86 |
| 97 | 13.95 | F 93% | 1.50 | 0.71 | 0.85 | 1.02 |
| 98 | 13.96 | F 93% | 0.56 | 0.87 | 0.72 | 0.72 |
| 99 | 14.00 | F 96% | 1.25 | 0.69 | 0.81 | 0.92 |
| 100 | 14.06 | F 99% | 1.70 | 0.83 | 0.81 | 1.11 |
| 101 | 14.13 | F 99% | 1.60 | 0.70 | 0.87 | 1.06 |
| 102 | 16.33 | F 100% | 0.89 | 0.58 | 0.30 | 0.59 |
| 103 | 17.25 | F 90% | 0.91 | 0.19 | 0.63 | 0.58 |
| 104 | 17.50 | F 91% | 1.04 | 0.50 | 0.31 | 0.62 |
| 105 | 18.28 | F 100% | 0.91 | 0.33 | 0.57 | 0.60 |
| 106 | 18.51 | F 97% | 0.90 | 0.34 | 0.55 | 0.60 |
| 107 | 18.55 | F 97% | 0.86 | 0.42 | 0.38 | 0.55 |
| 108 | 18.85 | F 100% | 0.82 | 0.34 | 0.39 | 0.52 |

Over the whole mesh, with the branches numbered by frequency at each wave vector:

| Branch | Range (THz) | Mean γ | Its standard deviation | Heat capacity at 300 K (k) | Mostly |
| --- | --- | --- | --- | --- | --- |
| 1 | 0.13i to 1.59 | −2.01 | 2.54 | 0.988 | F 43% |
| 2 | 0.38 to 1.73 | −1.36 | 1.71 | 0.996 | F 44% |
| 3 | 0.46 to 2.01 | −0.85 | 1.50 | 0.995 | F 46% |
| 4 | 1.16 to 2.13 | −0.27 | 1.55 | 0.994 | F 44% |
| 5 | 1.54 to 2.24 | −0.32 | 0.95 | 0.993 | F 45% |
| 6 | 1.70 to 2.33 | −0.38 | 0.68 | 0.991 | F 48% |
| 7 | 1.88 to 2.47 | −0.15 | 0.68 | 0.990 | F 49% |
| 8 | 2.04 to 2.52 | −0.16 | 0.61 | 0.989 | F 50% |
| 9 | 2.16 to 2.61 | −0.05 | 0.64 | 0.988 | F 52% |
| 10 | 2.25 to 2.70 | 0.15 | 0.58 | 0.987 | F 55% |
| 11 | 2.34 to 2.84 | 0.20 | 0.50 | 0.986 | F 57% |
| 12 | 2.40 to 2.91 | 0.33 | 0.53 | 0.985 | F 59% |
| 13 | 2.49 to 3.00 | 0.38 | 0.47 | 0.984 | F 61% |
| 14 | 2.55 to 3.08 | 0.60 | 0.51 | 0.983 | F 61% |
| 15 | 2.68 to 3.20 | 0.69 | 0.55 | 0.981 | F 60% |
| 16 | 2.75 to 3.27 | 0.74 | 0.48 | 0.980 | F 58% |
| 17 | 2.85 to 3.37 | 0.90 | 0.55 | 0.979 | F 54% |
| 18 | 3.09 to 3.51 | 1.02 | 0.51 | 0.977 | F 57% |
| 19 | 3.20 to 3.57 | 0.94 | 0.42 | 0.976 | F 58% |
| 20 | 3.30 to 3.65 | 1.01 | 0.31 | 0.974 | F 61% |
| 21 | 3.49 to 3.77 | 0.97 | 0.32 | 0.972 | F 61% |
| 22 | 3.62 to 3.84 | 0.94 | 0.34 | 0.971 | F 61% |
| 23 | 3.68 to 3.95 | 0.80 | 0.35 | 0.969 | F 62% |
| 24 | 3.78 to 4.07 | 0.92 | 0.40 | 0.968 | F 61% |
| 25 | 3.89 to 4.14 | 0.96 | 0.34 | 0.966 | F 60% |
| 26 | 3.99 to 4.26 | 0.90 | 0.30 | 0.964 | F 57% |
| 27 | 4.13 to 4.35 | 0.86 | 0.29 | 0.963 | F 58% |
| 28 | 4.23 to 4.50 | 0.93 | 0.26 | 0.961 | F 57% |
| 29 | 4.29 to 4.56 | 0.95 | 0.25 | 0.959 | F 55% |
| 30 | 4.36 to 4.63 | 0.97 | 0.27 | 0.957 | F 57% |
| 31 | 4.54 to 4.77 | 1.01 | 0.23 | 0.955 | F 60% |
| 32 | 4.62 to 4.90 | 1.15 | 0.37 | 0.953 | F 66% |
| 33 | 4.72 to 5.12 | 1.09 | 0.26 | 0.951 | F 70% |
| 34 | 4.82 to 5.18 | 1.18 | 0.28 | 0.948 | F 71% |
| 35 | 4.91 to 5.32 | 1.15 | 0.28 | 0.946 | F 70% |
| 36 | 4.98 to 5.41 | 1.05 | 0.24 | 0.944 | F 69% |
| 37 | 5.15 to 5.49 | 0.99 | 0.29 | 0.942 | F 67% |
| 38 | 5.28 to 5.58 | 1.02 | 0.25 | 0.940 | F 67% |
| 39 | 5.39 to 5.69 | 0.95 | 0.22 | 0.937 | F 66% |
| 40 | 5.48 to 5.79 | 0.82 | 0.24 | 0.935 | F 65% |
| 41 | 5.54 to 5.90 | 0.69 | 0.19 | 0.933 | F 64% |
| 42 | 5.64 to 6.03 | 0.79 | 0.17 | 0.931 | F 61% |
| 43 | 5.88 to 6.11 | 0.74 | 0.17 | 0.927 | F 66% |
| 44 | 5.96 to 6.31 | 0.72 | 0.13 | 0.925 | F 69% |
| 45 | 6.24 to 6.48 | 0.67 | 0.22 | 0.918 | F 82% |
| 46 | 6.36 to 6.56 | 0.89 | 0.13 | 0.915 | F 86% |
| 47 | 6.51 to 6.69 | 0.84 | 0.18 | 0.912 | F 83% |
| 48 | 6.60 to 6.81 | 0.84 | 0.20 | 0.909 | F 82% |
| 49 | 6.67 to 6.89 | 0.78 | 0.20 | 0.908 | F 83% |
| 50 | 6.71 to 6.97 | 0.75 | 0.25 | 0.905 | F 83% |
| 51 | 6.80 to 7.10 | 0.77 | 0.21 | 0.903 | F 86% |
| 52 | 6.91 to 7.17 | 0.85 | 0.22 | 0.900 | F 87% |
| 53 | 7.03 to 7.38 | 0.91 | 0.19 | 0.897 | F 87% |
| 54 | 7.15 to 7.44 | 0.82 | 0.18 | 0.894 | F 87% |
| 55 | 7.20 to 7.54 | 0.85 | 0.13 | 0.891 | F 85% |
| 56 | 7.30 to 7.72 | 0.93 | 0.12 | 0.888 | F 89% |
| 57 | 7.47 to 7.92 | 0.90 | 0.15 | 0.883 | F 87% |
| 58 | 7.54 to 8.10 | 0.87 | 0.17 | 0.880 | F 85% |
| 59 | 7.61 to 8.25 | 0.75 | 0.17 | 0.876 | F 83% |
| 60 | 7.72 to 8.36 | 0.71 | 0.14 | 0.874 | F 81% |
| 61 | 7.78 to 8.41 | 0.65 | 0.13 | 0.871 | F 81% |
| 62 | 7.89 to 8.51 | 0.77 | 0.11 | 0.867 | F 86% |
| 63 | 8.08 to 8.59 | 0.73 | 0.15 | 0.863 | F 87% |
| 64 | 8.30 to 8.74 | 0.73 | 0.14 | 0.857 | F 88% |
| 65 | 8.56 to 8.82 | 0.75 | 0.16 | 0.853 | F 88% |
| 66 | 8.64 to 8.92 | 0.74 | 0.19 | 0.850 | F 87% |
| 67 | 8.81 to 9.00 | 0.87 | 0.18 | 0.847 | F 88% |
| 68 | 8.89 to 9.11 | 0.77 | 0.17 | 0.844 | F 86% |
| 69 | 9.02 to 9.22 | 0.75 | 0.13 | 0.841 | F 85% |
| 70 | 9.08 to 9.33 | 0.73 | 0.12 | 0.837 | F 88% |
| 71 | 9.17 to 9.44 | 0.74 | 0.11 | 0.834 | F 90% |
| 72 | 9.31 to 9.59 | 0.76 | 0.11 | 0.830 | F 91% |
| 73 | 9.38 to 9.69 | 0.81 | 0.14 | 0.826 | F 92% |
| 74 | 9.43 to 9.76 | 0.91 | 0.06 | 0.824 | F 91% |
| 75 | 9.68 to 9.96 | 1.08 | 0.04 | 0.817 | F 90% |
| 76 | 9.88 to 10.01 | 1.07 | 0.04 | 0.813 | F 91% |
| 77 | 10.09 to 10.49 | 1.23 | 0.06 | 0.801 | F 92% |
| 78 | 10.47 to 10.85 | 1.19 | 0.07 | 0.790 | F 92% |
| 79 | 10.80 to 11.16 | 1.35 | 0.15 | 0.779 | F 95% |
| 80 | 11.05 to 11.29 | 1.47 | 0.09 | 0.772 | F 95% |
| 81 | 11.83 to 12.12 | 0.75 | 0.03 | 0.741 | F 96% |
| 82 | 12.07 to 12.35 | 0.84 | 0.08 | 0.734 | F 96% |
| 83 | 12.21 to 12.46 | 0.80 | 0.06 | 0.730 | F 97% |
| 84 | 12.42 to 12.65 | 0.87 | 0.03 | 0.723 | F 98% |
| 85 | 12.84 to 12.97 | 1.04 | 0.07 | 0.710 | F 96% |
| 86 | 12.91 to 13.06 | 1.03 | 0.05 | 0.706 | F 96% |
| 87 | 13.01 to 13.19 | 0.99 | 0.05 | 0.702 | F 96% |
| 88 | 13.14 to 13.33 | 1.00 | 0.07 | 0.698 | F 96% |
| 89 | 13.20 to 13.39 | 0.99 | 0.07 | 0.696 | F 96% |
| 90 | 13.28 to 13.46 | 1.00 | 0.07 | 0.692 | F 96% |
| 91 | 13.37 to 13.56 | 0.93 | 0.06 | 0.689 | F 96% |
| 92 | 13.47 to 13.67 | 0.88 | 0.16 | 0.685 | F 95% |
| 93 | 13.61 to 13.74 | 0.63 | 0.14 | 0.682 | F 93% |
| 94 | 13.66 to 13.82 | 0.78 | 0.10 | 0.678 | F 93% |
| 95 | 13.75 to 13.90 | 0.78 | 0.09 | 0.676 | F 93% |
| 96 | 13.82 to 13.95 | 0.85 | 0.13 | 0.673 | F 94% |
| 97 | 13.90 to 14.01 | 0.83 | 0.15 | 0.671 | F 94% |
| 98 | 13.94 to 14.03 | 0.93 | 0.11 | 0.670 | F 95% |
| 99 | 13.98 to 14.09 | 1.01 | 0.10 | 0.668 | F 97% |
| 100 | 14.03 to 14.15 | 1.08 | 0.08 | 0.666 | F 98% |
| 101 | 14.13 to 16.62 | 0.68 | 0.11 | 0.593 | F 94% |
| 102 | 16.33 to 16.90 | 0.65 | 0.05 | 0.574 | F 96% |
| 103 | 16.46 to 17.29 | 0.61 | 0.05 | 0.563 | F 94% |
| 104 | 16.88 to 17.50 | 0.61 | 0.05 | 0.554 | F 92% |
| 105 | 18.18 to 18.46 | 0.58 | 0.02 | 0.512 | F 99% |
| 106 | 18.30 to 18.54 | 0.59 | 0.03 | 0.508 | F 98% |
| 107 | 18.43 to 18.66 | 0.58 | 0.03 | 0.504 | F 98% |
| 108 | 18.47 to 18.88 | 0.56 | 0.02 | 0.499 | F 98% |

#### Expansion to first order

Warming at a fixed cell builds up a thermal pressure, positive in compression, whose slope with temperature is Σ c·γᵢ/V over the modes, where c is a mode's heat capacity. Letting the cell yield turns that into α = S·Σ c·γ/V. At 300 K, Cv = 2.5471 k per atom and V = 13.954 Å³ per atom, so Cv/V = 2.5202 MPa/K.

| Direction | γ, weighted by heat capacity | Thermal pressure's slope (MPa/K) | α (10⁻⁶/K) |
| --- | --- | --- | --- |
| xx | 0.424 | 1.069 | −14.32 |
| yy | 0.899 | 2.265 | 19.99 |
| zz | 0.789 | 1.988 | 28.46 |
| yz | 0.150 | 0.378 | 9.70 |
| xz | −0.033 | −0.083 | −2.64 |
| xy | 0.013 | 0.032 | −1.00 |

The first three add up to a volume coefficient of 34.1×10⁻⁶/K, and the shears are engineering strains. The tensor's principal values are −14.4, 17.8, 30.7×10⁻⁶/K. Zero-point motion alone swells the static cell by 0.78% in volume. The heat capacity at constant pressure adds T·V·α·C·α, which is 0.0274 k per atom at 300 K.

| T (K) | γ = αBV/Cv | α along a (10⁻⁶/K) | along b | along c | α volume | Volume over the static one (%) | Cp (J/(K mol of atoms)) |
| --- | --- | --- | --- | --- | --- | --- | --- |
| 30 | 0.236 | −6.26 | 1.30 | 3.70 | 0.84 | 0.784 | 1.805 |
| 40 | 0.467 | −9.19 | 2.64 | 6.62 | 2.85 | 0.786 | 3.099 |
| 50 | 0.592 | −11.30 | 4.12 | 9.11 | 5.21 | 0.790 | 4.453 |
| 75 | 0.726 | −14.01 | 7.49 | 13.66 | 11.08 | 0.810 | 7.746 |
| 100 | 0.774 | −15.04 | 10.06 | 16.96 | 16.25 | 0.845 | 10.662 |
| 125 | 0.795 | −15.38 | 11.97 | 19.50 | 20.54 | 0.891 | 13.124 |
| 150 | 0.806 | −15.40 | 13.41 | 21.43 | 24.01 | 0.947 | 15.152 |
| 200 | 0.814 | −15.07 | 15.36 | 23.97 | 28.97 | 1.080 | 18.134 |
| 250 | 0.816 | −14.66 | 16.54 | 25.45 | 32.10 | 1.233 | 20.091 |
| 300 | 0.816 | −14.32 | 17.30 | 26.35 | 34.13 | 1.399 | 21.406 |
| 350 | 0.816 | −14.05 | 17.81 | 26.92 | 35.50 | 1.573 | 22.319 |
| 400 | 0.815 | −13.85 | 18.16 | 27.32 | 36.45 | 1.753 | 22.978 |
| 450 | 0.815 | −13.70 | 18.42 | 27.59 | 37.14 | 1.937 | 23.470 |
| 500 | 0.814 | −13.58 | 18.61 | 27.79 | 37.65 | 2.125 | 23.849 |
| 600 | 0.814 | −13.42 | 18.86 | 28.06 | 38.34 | 2.505 | 24.395 |
| 700 | 0.814 | −13.31 | 19.02 | 28.22 | 38.77 | 2.891 | 24.774 |
| 800 | 0.813 | −13.24 | 19.12 | 28.33 | 39.06 | 3.280 | 25.058 |
| 900 | 0.813 | −13.19 | 19.20 | 28.40 | 39.25 | 3.671 | 25.286 |
| 1000 | 0.813 | −13.16 | 19.25 | 28.46 | 39.40 | 4.065 | 25.478 |

Under 30 K the mesh is too coarse for the few modes that count.

#### The quasi-harmonic approximation over volume

At each of these volumes the cell's shape and the atoms were relaxed in the static potential, and the phonons were calculated again. Energies are in meV per atom, the static one being measured from the static minimum.

| Change (%) | Volume (Å³/atom) | Static energy | Static pressure (GPa) | Lowest mode (THz) | Mean (THz) | Phonons' free energy at 0 K | 300 K | 600 K | 900 K | In the fit |
| --- | --- | --- | --- | --- | --- | --- | --- | --- | --- | --- |
| −3.5 | 13.466 | 3.30 | 2.225 | 0.15i | 8.338 | 51.72 | 15.00 | −88.32 | −229.92 | yes |
| −2.0 | 13.675 | 1.07 | 1.232 | 0.16i | 8.231 | 51.06 | 13.76 | −90.56 | −233.20 | yes |
| −1.0 | 13.815 | 0.27 | 0.612 | 0.15i | 8.163 | 50.64 | 12.99 | −91.95 | −235.25 | yes |
| 0.0 | 13.954 | 0.00 | 0.000 | 0.13i | 8.096 | 50.22 | 12.24 | −93.29 | −237.21 | yes |
| 1.0 | 14.094 | 0.26 | −0.583 | 0.18i | 8.031 | 49.82 | 11.51 | −94.60 | −239.12 | yes |
| 2.0 | 14.233 | 1.00 | −1.101 | 0.26i | 7.969 | 49.44 | 10.79 | −95.89 | −241.02 | yes |
| 3.5 | 14.442 | 2.83 | −1.650 | 0.38i | 7.891 | 48.95 | 9.84 | −97.60 | −243.50 | yes |
| 5.0 | 14.652 | 5.19 | −1.935 | 0.45i | 7.832 | 48.59 | 9.04 | −99.09 | −245.71 | no |
| 7.0 | 14.931 | 8.66 | −1.998 | 0.48i | 7.777 | 48.25 | 8.08 | −100.92 | −248.42 | no |
| 9.5 | 15.280 | 12.97 | −2.063 | 0.33i | 7.710 | 47.83 | 6.67 | −103.68 | −252.57 | no |

Modes that are imaginary or under 0.1 THz are left out of the sums, and take their entropy with them. So the fit uses the longest run of volumes round the static one in which a real lowest mode keeps a third of its frequency, the share that is left out changes by under 0.05%, the cell relaxed, and the results lie on smooth curves.

The static energy is fitted by a third-order Birch–Murnaghan curve, which gives the calculated pressures within 0.13 GPa, and the phonons' free energy by a parabola, which misses it at 300 K by at most 0.023 meV per atom. Their sum F is least at the equilibrium volume. There B = V·∂²F/∂V², α = (∂s/∂V)/B with s the entropy, and Cp = Cv + T·V·B·α².

| T (K) | Volume (Å³/atom) | B (GPa) | α volume (10⁻⁶/K) | The same to first order | Cp (J/(K mol of atoms)) |
| --- | --- | --- | --- | --- | --- |
| 0 | 14.0640 | 56.5 | 0.0 | 0.0 | 0.000 |
| 50 | 14.0654 | 56.5 | 7.1 | 5.2 | 4.499 |
| 75 | 14.0691 | 56.4 | 13.2 | 11.1 | 7.807 |
| 100 | 14.0747 | 56.3 | 18.4 | 16.2 | 10.730 |
| 125 | 14.0818 | 56.3 | 22.7 | 20.5 | 13.194 |
| 150 | 14.0906 | 56.2 | 26.1 | 24.0 | 15.219 |
| 200 | 14.1108 | 56.0 | 30.8 | 29.0 | 18.187 |
| 250 | 14.1336 | 55.9 | 33.7 | 32.1 | 20.127 |
| 300 | 14.1580 | 55.7 | 35.4 | 34.1 | 21.423 |
| 350 | 14.1836 | 55.6 | 36.4 | 35.5 | 22.317 |
| 400 | 14.2095 | 55.5 | 37.0 | 36.5 | 22.955 |
| 450 | 14.2361 | 55.4 | 37.3 | 37.1 | 23.426 |
| 500 | 14.2627 | 55.3 | 37.4 | 37.7 | 23.784 |
| 600 | 14.3162 | 55.3 | 37.3 | 38.3 | 24.284 |
| 700 | 14.3695 | 55.3 | 36.9 | 38.8 | 24.612 |
| 800 | 14.4220 | 55.3 | 36.3 | 39.1 | 24.841 |

By 900 K the least free energy has left the volumes in the fit, and no value is given.

#### Error bars

The first-order calculation was repeated with a supercell of 216 atoms, a mesh of 8×4×4 and strains of ±1.0%. Its lowest mode is 0.66i THz. At 300 K the two runs give the following.

| Run | α along a (10⁻⁶/K) | along b | along c | α volume | γ = αBV/Cv | Static B (GPa) | Cp (J/(K mol of atoms)) | Entropy (J/(K mol of atoms)) |
| --- | --- | --- | --- | --- | --- | --- | --- | --- |
| Main | −14.32 | 17.30 | 26.35 | 34.13 | 0.82 | 60.26 | 21.41 | 25.30 |
| Repeated | −14.80 | 15.82 | 27.50 | 33.91 | 0.81 | 60.13 | 21.39 | 25.31 |

The fit over volume was repeated without an outer volume.

| Fit | B (GPa) | α volume (10⁻⁶/K) |
| --- | --- | --- |
| All volumes | 55.72 | 35.39 |
| Without the smallest | 54.81 | 36.06 |
| Without the largest | 59.96 | 33.15 |

The potential was tested against r²SCAN+rVV10 in a cell of 36 atoms of ordering S16, at rest and with every atom moved at random by about 0.06 Å along each axis, one way and then the opposite way. The part of the forces that changes sign is harmonic, and the part that keeps its sign is anharmonic.

| Part | DFT's rms force (eV/Å) | The potential's over DFT's, by least squares | Rms miss |
| --- | --- | --- | --- |
| Harmonic | 0.9842 | 0.98 | 6% |
| Anharmonic | 0.2358 | 0.95 | 7% |

Scaling each set of constants to match DFT gives a further row. The expansion goes as the cubic constants over the square of the harmonic ones, γ as their plain ratio, B as the harmonic ones, and the entropy as −1.5R times their logarithm.

| Value | Source | Arithmetic | Change |
| --- | --- | --- | --- |
| Volume expansion, first order (10⁻⁶/K) | supercell, mesh and strain | 33.91 − 34.13 | −0.22 |
| Volume expansion, first order (10⁻⁶/K) | the two theories | 35.39 − 34.13 | 1.26 |
| Volume expansion, first order (10⁻⁶/K) | the potential against DFT | 34.13 × (0.98²/0.95 − 1) | 0.37 |
| Volume expansion, quasi-harmonic over volume (10⁻⁶/K) | the two theories | 34.13 − 35.39 | −1.26 |
| Volume expansion, quasi-harmonic over volume (10⁻⁶/K) | the fit's range | 33.15 − 35.39 | −2.24 |
| Volume expansion, quasi-harmonic over volume (10⁻⁶/K) | the potential against DFT | 35.39 × (0.98²/0.95 − 1) | 0.39 |
| Grüneisen parameter, αBV/Cv | supercell, mesh and strain | 0.81 − 0.82 | −0.01 |
| Grüneisen parameter, αBV/Cv | the two theories | 1.26 × 0.0239, which is BV/Cv in 10⁶ K | 0.03 |
| Grüneisen parameter, αBV/Cv | the potential against DFT | 0.82 × (0.98/0.95 − 1) | 0.03 |
| Cp (J/(K mol of atoms)) | supercell, mesh and strain | 21.39 − 21.41 | −0.02 |
| Cp (J/(K mol of atoms)) | the expansion's bar | 2 × 1.33/62.86 × 0.23, which is Cp − Cv; 62.86 is the sum of the principal expansions without their signs | 0.01 |
| Vibrational entropy (J/(K mol of atoms)) | supercell, mesh and strain | 25.31 − 25.30 | 0.01 |
| Vibrational entropy (J/(K mol of atoms)) | the potential against DFT | 1.5R × ln 0.98 | −0.25 |
| Static bulk modulus (GPa) | supercell, mesh and strain | 60.13 − 60.26 | −0.13 |
| Static bulk modulus (GPa) | the potential against DFT | 60.26 × (1/0.98 − 1) | 1.23 |
| Bulk modulus, quasi-harmonic over volume (GPa) | the fit's range | 59.96 − 55.72 | 4.24 |
| Bulk modulus, quasi-harmonic over volume (GPa) | the potential against DFT | 55.72 × (1/0.98 − 1) | 1.14 |

A value's bar is the root of the sum of the squares of its changes, and at least one in the last place that is printed.

### The polymorph's values

| At 300 K | Value | Error bar | The bar covers | Spread among orderings |
| --- | --- | --- | --- | --- |
| Volume expansion, first order (10⁻⁶/K) | 35.0 | ±3.6 | supercell, mesh and strain; the two theories; the potential against DFT | 0.6 |
| Volume expansion, quasi-harmonic over volume (10⁻⁶/K) | 38.1 | ±4.3 | the two theories; the fit's range; the potential against DFT | 1.7 |
| Grüneisen parameter, αBV/Cv | 0.82 | ±0.09 | supercell, mesh and strain; the two theories; the potential against DFT | 0.01 |
| Cp (J/(K mol of atoms)) | 21.40 | ±0.04 | supercell, mesh and strain; the expansion's bar | 0.00 |
| Vibrational entropy (J/(K mol of atoms)) | 25.27 | ±0.25 | supercell, mesh and strain; the potential against DFT | 0.02 |
| Static bulk modulus (GPa) | 59.4 | ±1.2 | supercell, mesh and strain; the potential against DFT | 0.5 |
| Bulk modulus, quasi-harmonic over volume (GPa) | 54.8 | ±3.4 | the fit's range; the potential against DFT | 0.6 |
| Cp (J/(g K)) | 0.417 | ±0.001 | supercell, mesh and strain; the expansion's bar | 0.000 |
| Debye temperature of the hot limit, from the mean square frequency (K) | 576 | not calculated | nothing | 0 |

The linear expansion of ordering S18 at 300 K, to first order and in 10⁻⁶/K, is:

| Run | Along a | Along b | Along c | Least principal value | Middle | Greatest |
| --- | --- | --- | --- | --- | --- | --- |
| Main | 17.8 | −7.9 | 17.4 | −7.9 | 15.2 | 28.1 |
| Repeated with other settings | 16.7 | −8.3 | 17.2 | −8.3 | 14.6 | 27.1 |

As a test, six supercells were drawn from the harmonic phonons' own distribution of displacements, with zero-point motion. This is the rms force that the harmonic constants miss in them, as a share of the whole, at the first of 100, 300 and 600 K where it passes 40%. A large share need not shift an element's mean frequency much.

| T (K) | All atoms of ordering S16 | F | Pr | Tb | Hf |
| --- | --- | --- | --- | --- | --- |
| 600 | 36% | 37% | 38% | 41% | 34% |

Each error bar is the weighted mean of the orderings' own. No bar covers anharmonicity beyond the quasi-harmonic level or the functional's error. The test against DFT enters only as overall ratios of the forces in a fixed cell, and strains nothing, so the potential's error can be far over these bars, most of all in the bulk modulus. With the force constants interpolated between the supercell's own wave vectors, ordering S16 has imaginary modes down to 0.18i THz, which are left out of any sum that meets them. At q = (−1/30, 1/10, 1/10) in the conventional cell's reciprocal axes, interpolation gives 0.18i THz, and a supercell that holds that wave vector gives 0.31 THz. So that mode is an artefact of the interpolation. For Tb in ordering S16 41% of the rms force isn't harmonic at 600 K, so that element's motion is rough from there. No separate long-range electric term is added to the phonons, so the splitting of longitudinal from transverse optical modes is missing at Γ and rough near it. Values above room temperature assume that the phase survives.

## Inelastic neutron scattering of polymorph F2

The phonons here are calculated in the learned interatomic potential that was used for the structure search.

A neutron that creates a phonon loses that phonon's energy, so the scattering at each momentum transfer Q maps the spectrum. For one mode of angular frequency ω and eigenvector e, the strength is |Σ b·exp(−Q·U·Q/2)·(Q·e)/√m|²·(n + 1)·ħ/(2ω). Σ runs over the primitive cell's N atoms, b is the natural element's coherent scattering length in pymatgen's table, U the atom's mean square displacement, m its mass and n the mode's occupation. The dynamical matrix is taken at Q with the atoms' positions in its phases, so e already holds the phase factor through which the atoms interfere. S(Q, E) is the sum of the strengths in an energy bin, averaged over the directions of Q, and divided by N and by the bin's width. Modes under 0.1 THz are left out.

Polymorph F2 is an ensemble of orderings. This covers ordering S18 (C2, 36 atoms) and ordering S16 (P-1, 36 atoms), which stand for 72% and 28% of its weight at 300 K, each for itself and for any uncalculated orderings that are assigned to it.

### Ordering S18

The phonons are the learned potential's, from a supercell of 432 atoms. In each of 40 shells of Q, 0.25 1/Å thick, 100 vectors were drawn at random. The table gives S(Q, E) in thousandths of fm² per meV and atom, averaged over ranges of Q in 1/Å. Empty rows are skipped. Below the optical modes the scattering comes from few of the vectors, and is the least sure. Warming fills the low modes, but its thermal factor also weakens every one-phonon line, so the warm spectrum can lie under the cold one at high energies.

| Energy (meV) | 20 K, Q 0 to 2 | 20 K, Q 2 to 4 | 20 K, Q 4 to 6 | 20 K, Q 6 to 8 | 20 K, Q 8 to 10 | 300 K, Q 2 to 10 |
| --- | --- | --- | --- | --- | --- | --- |
| 0.0 to 2.0 | 0.2 | 5.5 | 4.4 | 16.7 | 21.4 | 77.2 |
| 2.0 to 4.1 | 0.8 | 9.0 | 22.0 | 34.6 | 52.4 | 142.4 |
| 4.1 to 6.1 | 1.2 | 22.7 | 45.4 | 93.6 | 135.2 | 228.2 |
| 6.1 to 8.1 | 2.0 | 37.6 | 88.6 | 163.2 | 222.3 | 300.3 |
| 8.1 to 10.1 | 2.0 | 35.6 | 85.8 | 166.3 | 229.1 | 243.1 |
| 10.1 to 12.2 | 2.5 | 46.5 | 109.1 | 190.0 | 267.0 | 243.5 |
| 12.2 to 14.2 | 2.2 | 35.9 | 88.1 | 154.2 | 209.4 | 175.2 |
| 14.2 to 16.2 | 1.8 | 33.0 | 73.7 | 130.0 | 189.7 | 138.6 |
| 16.2 to 18.2 | 1.9 | 28.4 | 68.4 | 121.9 | 172.0 | 118.3 |
| 18.2 to 20.3 | 2.0 | 25.5 | 61.7 | 103.3 | 148.7 | 94.7 |
| 20.3 to 22.3 | 1.7 | 22.3 | 55.7 | 99.1 | 141.0 | 81.3 |
| 22.3 to 24.3 | 1.6 | 20.2 | 47.8 | 85.7 | 115.8 | 65.4 |
| 24.3 to 26.3 | 1.2 | 13.3 | 34.2 | 64.2 | 85.4 | 44.5 |
| 26.3 to 28.4 | 2.2 | 20.9 | 54.3 | 94.1 | 129.8 | 63.7 |
| 28.4 to 30.4 | 2.3 | 18.4 | 46.1 | 84.5 | 118.9 | 54.4 |
| 30.4 to 32.4 | 2.3 | 17.0 | 44.3 | 74.6 | 108.8 | 48.9 |
| 32.4 to 34.4 | 2.2 | 14.3 | 35.9 | 60.1 | 89.2 | 39.1 |
| 34.4 to 36.5 | 2.5 | 12.3 | 30.2 | 51.2 | 77.9 | 32.2 |
| 36.5 to 38.5 | 3.9 | 17.0 | 45.3 | 75.5 | 108.9 | 46.1 |
| 38.5 to 40.5 | 3.2 | 12.0 | 30.7 | 55.8 | 84.4 | 33.0 |
| 40.5 to 42.5 | 1.8 | 7.0 | 16.0 | 32.1 | 43.9 | 18.6 |
| 42.5 to 44.6 | 0.8 | 4.7 | 12.0 | 21.6 | 28.9 | 13.4 |
| 44.6 to 46.6 | 1.1 | 6.3 | 15.9 | 26.4 | 39.6 | 17.2 |
| 46.6 to 48.6 | 0.1 | 0.3 | 0.8 | 1.3 | 2.6 | 0.9 |
| 48.6 to 50.7 | 0.8 | 5.5 | 13.9 | 25.6 | 38.9 | 15.7 |
| 50.7 to 52.7 | 0.9 | 5.3 | 14.1 | 25.9 | 37.5 | 15.7 |
| 52.7 to 54.7 | 1.6 | 9.7 | 26.4 | 46.5 | 69.7 | 27.9 |
| 54.7 to 56.7 | 2.5 | 12.4 | 33.9 | 61.2 | 93.9 | 36.9 |
| 56.7 to 58.8 | 2.6 | 15.5 | 41.7 | 73.2 | 109.4 | 44.4 |
| 58.8 to 60.8 | 0.0 | 0.1 | 0.3 | 0.3 | 0.6 | 0.2 |
| 60.8 to 62.8 | 0.0 | 0.1 | 0.3 | 0.7 | 0.6 | 0.3 |
| 62.8 to 64.8 | 0.1 | 0.1 | 0.5 | 0.5 | 0.7 | 0.3 |
| 64.8 to 66.9 | 0.1 | 0.3 | 0.8 | 1.2 | 1.7 | 0.7 |
| 66.9 to 68.9 | 0.7 | 3.5 | 9.0 | 13.6 | 23.1 | 8.7 |
| 68.9 to 70.9 | 0.7 | 3.3 | 8.9 | 15.2 | 22.9 | 8.9 |
| 70.9 to 72.9 | 0.2 | 0.8 | 1.9 | 3.4 | 5.2 | 2.0 |
| 75.0 to 77.0 | 2.0 | 5.8 | 16.8 | 30.0 | 43.5 | 16.7 |
| 77.0 to 79.0 | 0.4 | 0.8 | 2.7 | 5.0 | 6.3 | 2.6 |

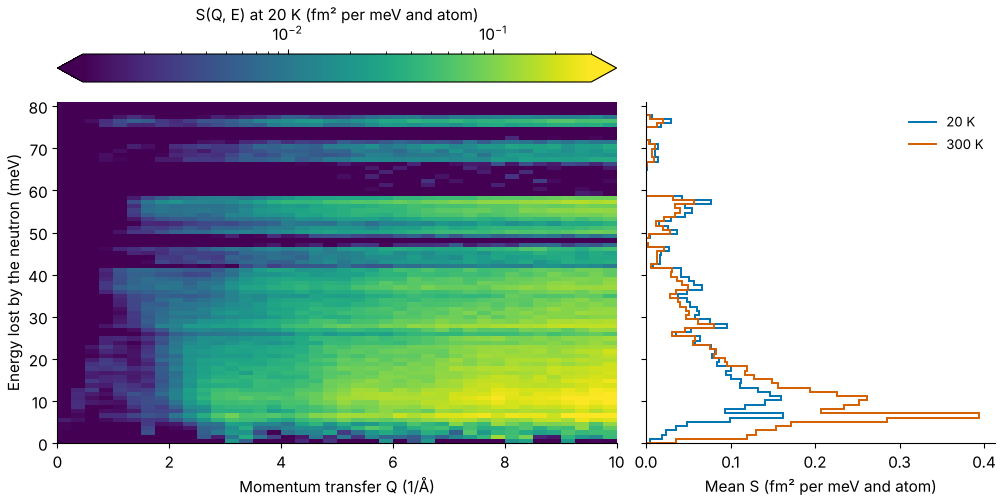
The coherent one-phonon scattering by a powder of ordering S18 at 20 K (left, on a logarithmic scale), and its mean over Q from 2 to 10 1/Å at two temperatures (right). The speckle comes from sampling 100 vectors in each shell of Q.

These are the peaks of the mean spectrum at 20 K. A peak is a bin, 1.01 meV wide, that stands over three combined standard errors above the dip between it and any higher one. The search starts after the first bin that lies wholly above 0.1 THz, and at most the ten highest are listed.

| Energy (meV) | THz | S (fm² per meV and atom) | Standard error of S over ten batches of directions |
| --- | --- | --- | --- |
| 6.6 | 1.59 | 0.1619 | ±0.0037 |
| 10.6 | 2.57 | 0.1595 | ±0.0018 |
| 27.9 | 6.74 | 0.0959 | ±0.0014 |
| 37.0 | 8.94 | 0.0664 | ±0.0007 |
| 46.1 | 11.15 | 0.0266 | ±0.0006 |
| 50.1 | 12.13 | 0.0371 | ±0.0005 |
| 55.2 | 13.35 | 0.0548 | ±0.0006 |
| 57.2 | 13.84 | 0.0770 | ±0.0008 |
| 70.4 | 17.02 | 0.0143 | ±0.0004 |
| 76.5 | 18.49 | 0.0300 | ±0.0005 |

### Ordering S16

The phonons are the learned potential's, from a supercell of 432 atoms. In each of 40 shells of Q, 0.25 1/Å thick, 100 vectors were drawn at random. The table gives S(Q, E) in thousandths of fm² per meV and atom, averaged over ranges of Q in 1/Å. Empty rows are skipped. Below the optical modes the scattering comes from few of the vectors, and is the least sure. Warming fills the low modes, but its thermal factor also weakens every one-phonon line, so the warm spectrum can lie under the cold one at high energies.

| Energy (meV) | 20 K, Q 0 to 2 | 20 K, Q 2 to 4 | 20 K, Q 4 to 6 | 20 K, Q 6 to 8 | 20 K, Q 8 to 10 | 300 K, Q 2 to 10 |
| --- | --- | --- | --- | --- | --- | --- |
| 0.0 to 2.0 | 0.7 | 1.9 | 13.1 | 49.3 | 27.1 | 152.6 |
| 2.0 to 4.1 | 0.9 | 9.5 | 19.1 | 49.2 | 67.3 | 162.3 |
| 4.1 to 6.1 | 1.4 | 27.2 | 63.5 | 116.8 | 148.2 | 265.1 |
| 6.1 to 8.1 | 1.9 | 34.8 | 86.5 | 167.1 | 225.3 | 289.2 |
| 8.1 to 10.2 | 2.0 | 40.1 | 94.0 | 165.8 | 234.2 | 244.1 |
| 10.2 to 12.2 | 2.4 | 44.3 | 106.4 | 183.6 | 260.9 | 234.0 |
| 12.2 to 14.2 | 2.0 | 34.9 | 82.3 | 140.4 | 199.9 | 162.7 |
| 14.2 to 16.2 | 1.8 | 34.6 | 75.6 | 140.1 | 197.6 | 143.0 |
| 16.2 to 18.3 | 1.8 | 26.7 | 66.5 | 115.0 | 164.3 | 110.3 |
| 18.3 to 20.3 | 1.9 | 24.7 | 57.8 | 98.4 | 141.4 | 88.5 |
| 20.3 to 22.3 | 1.8 | 23.0 | 58.7 | 104.4 | 144.2 | 83.2 |
| 22.3 to 24.4 | 1.7 | 20.5 | 47.7 | 84.6 | 122.5 | 65.2 |
| 24.4 to 26.4 | 1.2 | 13.4 | 30.7 | 56.2 | 82.9 | 40.6 |
| 26.4 to 28.4 | 2.1 | 20.7 | 57.0 | 98.5 | 137.6 | 65.6 |
| 28.4 to 30.5 | 2.3 | 18.8 | 47.5 | 82.3 | 114.9 | 52.7 |
| 30.5 to 32.5 | 2.4 | 17.0 | 43.3 | 75.1 | 111.7 | 47.9 |
| 32.5 to 34.5 | 2.1 | 13.2 | 34.1 | 60.4 | 86.8 | 37.3 |
| 34.5 to 36.5 | 2.6 | 13.6 | 32.5 | 60.9 | 84.1 | 34.9 |
| 36.5 to 38.6 | 3.6 | 16.3 | 42.2 | 70.7 | 104.5 | 42.5 |
| 38.6 to 40.6 | 3.5 | 12.3 | 31.3 | 55.0 | 80.3 | 32.0 |
| 40.6 to 42.6 | 1.5 | 6.3 | 15.6 | 29.9 | 42.1 | 17.5 |
| 42.6 to 44.7 | 0.7 | 4.7 | 11.9 | 21.2 | 30.2 | 13.1 |
| 44.7 to 46.7 | 1.2 | 6.3 | 15.5 | 26.9 | 39.6 | 17.0 |
| 46.7 to 48.7 | 0.0 | 0.0 | 0.1 | 0.1 | 0.1 | 0.0 |
| 48.7 to 50.8 | 0.7 | 4.9 | 13.6 | 26.5 | 37.0 | 15.0 |
| 50.8 to 52.8 | 1.0 | 5.1 | 14.6 | 25.0 | 35.6 | 14.9 |
| 52.8 to 54.8 | 1.8 | 10.2 | 28.3 | 48.2 | 72.3 | 28.7 |
| 54.8 to 56.8 | 2.5 | 12.5 | 34.5 | 59.4 | 90.4 | 35.4 |
| 56.8 to 58.9 | 2.4 | 15.2 | 41.2 | 69.6 | 108.4 | 43.0 |
| 58.9 to 60.9 | 0.0 | 0.1 | 0.2 | 0.4 | 0.4 | 0.2 |
| 60.9 to 62.9 | 0.0 | 0.1 | 0.2 | 0.4 | 0.5 | 0.2 |
| 62.9 to 65.0 | 0.0 | 0.2 | 0.4 | 0.9 | 1.1 | 0.5 |
| 65.0 to 67.0 | 0.1 | 0.4 | 1.0 | 1.9 | 2.8 | 1.1 |
| 67.0 to 69.0 | 0.7 | 3.5 | 8.1 | 14.0 | 21.5 | 8.3 |
| 69.0 to 71.1 | 0.8 | 3.4 | 8.6 | 15.0 | 21.5 | 8.6 |
| 71.1 to 73.1 | 0.2 | 0.7 | 1.5 | 2.8 | 4.4 | 1.7 |
| 75.1 to 77.1 | 2.0 | 5.5 | 16.8 | 29.6 | 44.0 | 16.4 |
| 77.1 to 79.2 | 0.4 | 0.8 | 2.5 | 5.4 | 7.3 | 2.7 |

These are the peaks of the mean spectrum at 20 K. A peak is a bin, 1.02 meV wide, that stands over three combined standard errors above the dip between it and any higher one. The search starts after the first bin that lies wholly above 0.1 THz, and at most the ten highest are listed.

| Energy (meV) | THz | S (fm² per meV and atom) | Standard error of S over ten batches of directions |
| --- | --- | --- | --- |
| 6.6 | 1.60 | 0.1568 | ±0.0041 |
| 10.7 | 2.58 | 0.1601 | ±0.0022 |
| 27.9 | 6.75 | 0.0904 | ±0.0013 |
| 31.0 | 7.49 | 0.0713 | ±0.0011 |
| 37.0 | 8.96 | 0.0620 | ±0.0009 |
| 46.2 | 11.17 | 0.0247 | ±0.0005 |
| 50.2 | 12.15 | 0.0305 | ±0.0006 |
| 55.3 | 13.38 | 0.0520 | ±0.0010 |
| 57.4 | 13.87 | 0.0720 | ±0.0009 |
| 76.6 | 18.53 | 0.0294 | ±0.0005 |

### Limits

As a test, six supercells were drawn from the harmonic phonons' own distribution of displacements, with zero-point motion. This is the rms force that the harmonic constants miss in them, as a share of the whole, at the first of 100, 300 and 600 K where it passes 40%. A large share need not shift an element's mean frequency much.

| T (K) | All atoms of ordering S16 | F | Pr | Tb | Hf |
| --- | --- | --- | --- | --- | --- |
| 600 | 36% | 37% | 38% | 41% | 34% |

The bars cover the sampling alone. Incoherent scattering, absorption, scattering by several phonons and the modes' widths are left out, as is which Q and E an instrument can reach. With the force constants interpolated between the supercell's own wave vectors, ordering S16 has imaginary modes down to 0.18i THz, which are left out of any sum that meets them. At q = (−1/30, 1/10, 1/10) in the conventional cell's reciprocal axes, interpolation gives 0.18i THz, and a supercell that holds that wave vector gives 0.31 THz. So that mode is an artefact of the interpolation. For Tb in ordering S16 41% of the rms force isn't harmonic at 600 K, so that element's motion is rough from there. No separate long-range electric term is added to the phonons, so the splitting of longitudinal from transverse optical modes is missing at Γ and rough near it.

## Powder patterns and thermal motion of polymorph F2

DFT here is VASP in r²SCAN+rVV10.

The phonons here are calculated in the learned interatomic potential that was used for the structure search.

A powder pattern is how a laboratory would recognise the phase. The lines' places follow from the cell by Bragg's law, λ = 2d sin θ, and their strengths from the structure factor F = Σ f·exp(−2π² g·U·g)·exp(2πi g·r), summed over the atoms. Here g is the reciprocal vector of length 1/d, r an atom's place, U its tensor of mean square displacements, and f its scattering strength. For X-rays f starts at the atomic number and falls with sin θ/λ, and for neutrons it's a fixed length, which doesn't grow with the atomic number. Both come from standard tables for neutral, natural atoms. The wavelength is set to λ = 1.5406 Å (copper Kα₁) throughout.

Polymorph F2 is an ensemble of orderings. Patterns were simulated for ordering S18 (C2, 36 atoms) and ordering S16 (P-1, 36 atoms), which stand for 72% and 28% of its weight at 300 K, each for itself and for any uncalculated orderings that are assigned to it. The drawn pattern is their sum with those weights. Each is a periodic ordering, so disorder within a crystal isn't included.

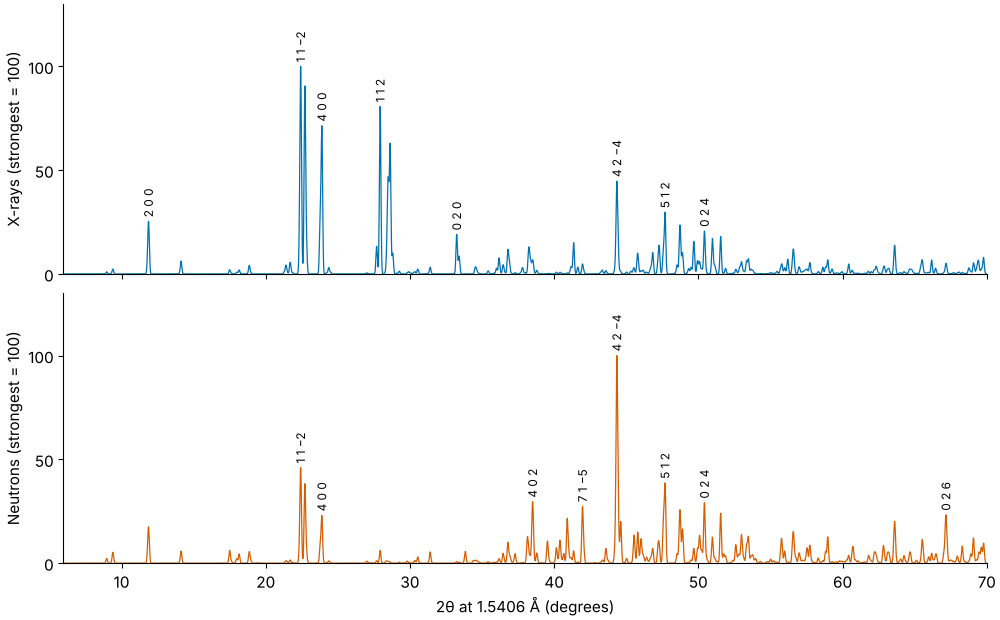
The calculated powder pattern of ordering S18 and ordering S16, added by their weights as separate crystallites, for X-rays (top) and neutrons (bottom). Lines are given a full width of 0.12°, and some strong peaks are labelled, in the conventional cell of ordering S18, by the reflection that adds the most at their top.

### Ordering S18

DFT's static cell, in C2, has a = 18.972, b = 5.394 and c = 12.447 Å, with α = 90.0°, β = 129.0° and γ = 90.0°. The thermal strain comes from the learned potential's phonons in twelve strained cells. To first order it is the elastic compliance times Σ E·γ/V, where E is a mode's energy with its zero-point part, γ its Grüneisen tensor and V the volume. At 300 K that gives 0.67%, −0.14% and 0.66% along a, b and c. The cell then has a = 19.099, b = 5.386 and c = 12.529 Å, with α = 90.0°, β = 128.8° and γ = 90.0°, which is 1.4% larger in volume. The fractional coordinates are left as DFT's.

#### Thermal motion

An atom of mass m has U = Σ E·e·e*/(m·ω²), averaged over the mesh's wave vectors and summed over the branches, where E is a mode's energy with its zero-point part and e the atom's part of its eigenvector. These come from the learned potential's harmonic phonons, on a mesh of 12×6×6. A finite mesh misses a little of the longest waves' motion. At 300 K the distinct sites have the following, in Å², with B = 8π²U for the mean.

| Element and Wyckoff letter | x | y | z | Least U | Middle | Greatest | Mean U | B |
| --- | --- | --- | --- | --- | --- | --- | --- | --- |
| F c | 0.6373 | 0.7605 | 0.3999 | 0.0061 | 0.0136 | 0.0261 | 0.0153 | 1.21 |
| F c | 0.3203 | 0.2141 | 0.5692 | 0.0068 | 0.0094 | 0.0334 | 0.0165 | 1.30 |
| F c | 0.4857 | 0.0922 | 0.8370 | 0.0061 | 0.0137 | 0.0283 | 0.0160 | 1.26 |
| F c | 0.5134 | 0.8841 | 0.6519 | 0.0059 | 0.0129 | 0.0261 | 0.0150 | 1.18 |
| F c | 0.4671 | 0.3453 | 0.6360 | 0.0068 | 0.0129 | 0.0155 | 0.0118 | 0.93 |
| F c | 0.6154 | 0.7311 | 0.5914 | 0.0060 | 0.0152 | 0.0305 | 0.0172 | 1.36 |
| F c | 0.4005 | 0.2277 | 0.3886 | 0.0061 | 0.0152 | 0.0181 | 0.0132 | 1.04 |
| F c | 0.7450 | 0.0197 | 0.6610 | 0.0064 | 0.0138 | 0.0274 | 0.0158 | 1.25 |
| F c | 0.1103 | 0.7667 | 0.0764 | 0.0062 | 0.0160 | 0.0357 | 0.0193 | 1.52 |
| F c | 0.9018 | 0.2809 | 0.9002 | 0.0062 | 0.0162 | 0.0205 | 0.0143 | 1.13 |
| F c | 0.6804 | 0.8021 | 0.9138 | 0.0068 | 0.0089 | 0.0282 | 0.0146 | 1.15 |
| F c | 0.3636 | 0.2513 | 0.1090 | 0.0058 | 0.0132 | 0.0227 | 0.0139 | 1.10 |
| F c | 0.4585 | 0.6510 | 0.1393 | 0.0070 | 0.0133 | 0.0166 | 0.0123 | 0.97 |
| F c | 0.2473 | 0.4763 | 0.1544 | 0.0064 | 0.0129 | 0.0239 | 0.0144 | 1.14 |
| Pr c | 0.6018 | 0.4645 | 0.2363 | 0.0055 | 0.0057 | 0.0059 | 0.0057 | 0.45 |
| Tb c | 0.6038 | 0.5382 | 0.7379 | 0.0051 | 0.0053 | 0.0056 | 0.0053 | 0.42 |
| Hf c | 0.3865 | 0.0310 | 0.5135 | 0.0047 | 0.0051 | 0.0058 | 0.0052 | 0.41 |
| Hf c | 0.3834 | 0.9711 | 0.0216 | 0.0047 | 0.0052 | 0.0060 | 0.0053 | 0.42 |

| T (K) | Mean U of F | Mean U of Pr | Mean U of Tb | Mean U of Hf |
| --- | --- | --- | --- | --- |
| 0 | 0.0043 | 0.0010 | 0.0009 | 0.0008 |
| 100 | 0.0064 | 0.0021 | 0.0020 | 0.0019 |
| 200 | 0.0105 | 0.0039 | 0.0036 | 0.0036 |
| 300 | 0.0150 | 0.0057 | 0.0053 | 0.0052 |
| 400 | 0.0196 | 0.0075 | 0.0070 | 0.0069 |
| 600 | 0.0289 | 0.0112 | 0.0105 | 0.0104 |
| 900 | 0.0431 | 0.0168 | 0.0157 | 0.0155 |

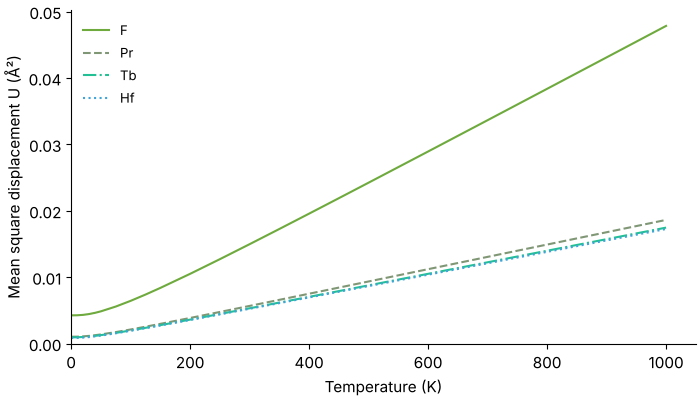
The harmonic mean square displacement along one direction in ordering S18, averaged over directions and over each element's atoms. What remains at 0 K is zero-point motion.

#### The strongest X-ray line, worked through

For 1 1 −2, d = 3.9625 Å, so 2θ = 22.42° and sin θ/λ = 0.1262 per Å. Each element's sum is over its atoms in the calculated cell of 36, and holds their phases and thermal factors.

| Element | f (electrons) | Sum, real part | Imaginary part |
| --- | --- | --- | --- |
| F | 7.94 | −2.725 | −0.098 |
| Pr | 52.52 | −1.334 | 0.302 |
| Tb | 58.91 | −1.338 | −0.328 |
| Hf | 65.97 | −2.287 | −0.052 |

Adding f times each sum gives |F| = 321.4 electrons. The line's strength is |F|² times the number of equivalent reflections, 4, times the Lorentz and polarisation factor (1 + cos²2θ)/(sin²θ·cos θ) = 50.0. Neutrons have the same form without the factor 1 + cos²2θ.

#### Lines

From 2θ = 3.1° to 70°, 164 distinct reflections reach 1% of the strongest for X-rays or for neutrons. These are the 150 strongest. Reflections that overlap are listed apart.

| h k l | d (Å) | 2θ (°) | Equivalents | X-ray F (electrons) | X-ray strength (strongest = 100) | Neutron F (fm) | Neutron strength (strongest = 100) |
| --- | --- | --- | --- | --- | --- | --- | --- |
| 2 0 −1 | 9.4082 | 9.39 | 2 | 31.5 | 2.8 | 10.9 | 6.6 |
| 2 0 0 | 7.4429 | 11.88 | 2 | 119.6 | 25.4 | 23.0 | 18.2 |
| 2 0 −2 | 6.2600 | 14.14 | 2 | 67.8 | 5.7 | 15.2 | 5.6 |
| 1 1 0 | 5.0649 | 17.50 | 4 | 35.8 | 2.1 | 14.1 | 6.3 |
| 0 0 2 | 4.8824 | 18.15 | 2 | 56.3 | 2.4 | 19.4 | 5.6 |
| 4 0 −2 | 4.7041 | 18.85 | 2 | 73.2 | 3.7 | 19.3 | 5.2 |
| 1 1 1 | 4.1491 | 21.40 | 4 | 68.0 | 4.9 | 8.0 | 1.4 |
| 3 1 −1 | 4.0924 | 21.70 | 4 | 74.6 | 5.8 | 8.6 | 1.6 |
| 1 1 −2 | 3.9625 | 22.42 | 4 | 321.4 | 100.0 | 49.0 | 47.5 |
| 3 1 −2 | 3.9130 | 22.71 | 4 | 312.8 | 92.2 | 45.8 | 40.4 |
| 4 0 0 | 3.7215 | 23.89 | 2 | 446.7 | 84.6 | 56.7 | 28.1 |
| 3 1 0 | 3.6494 | 24.37 | 4 | 67.5 | 3.7 | 9.1 | 1.4 |
| 1 1 2 | 3.1916 | 27.93 | 4 | 368.1 | 82.6 | 22.2 | 6.4 |
| 4 0 −4 | 3.1300 | 28.49 | 2 | 396.6 | 45.9 | 11.5 | 0.8 |
| 5 1 −2 | 3.1154 | 28.63 | 4 | 337.9 | 66.0 | 6.5 | 0.5 |
| 1 1 −3 | 3.0499 | 29.26 | 4 | 53.8 | 1.6 | 6.8 | 0.5 |
| 2 0 −4 | 2.9250 | 30.54 | 2 | 106.2 | 2.8 | 26.4 | 3.8 |
| 6 0 −4 | 2.8471 | 31.39 | 2 | 112.5 | 3.0 | 31.1 | 5.0 |
| 0 2 0 | 2.6931 | 33.24 | 2 | 331.5 | 23.1 | 14.2 | 0.9 |
| 3 1 −4 | 2.6780 | 33.43 | 4 | 61.0 | 1.5 | 3.8 | 0.1 |
| 5 1 −4 | 2.6474 | 33.83 | 4 | 3.6 | 0.0 | 24.6 | 5.5 |
| 5 1 0 | 2.6056 | 34.39 | 4 | 5.4 | 0.0 | 13.0 | 1.5 |
| 0 2 1 | 2.5962 | 34.52 | 4 | 91.9 | 3.3 | 9.3 | 0.8 |
| 2 2 −1 | 2.5891 | 34.62 | 4 | 65.1 | 1.6 | 12.3 | 1.3 |
| 6 0 0 | 2.4810 | 36.18 | 2 | 231.9 | 9.4 | 25.9 | 2.7 |
| 0 0 4 | 2.4412 | 36.79 | 2 | 278.0 | 13.0 | 56.0 | 12.1 |
| 3 1 2 | 2.4343 | 36.90 | 4 | 127.7 | 5.4 | 17.7 | 2.4 |
| 7 1 −3 | 2.4329 | 36.92 | 4 | 42.2 | 0.6 | 13.1 | 1.3 |
| 1 1 −4 | 2.4091 | 37.29 | 4 | 47.9 | 0.7 | 27.5 | 5.7 |
| 7 1 −2 | 2.3779 | 37.80 | 4 | 108.2 | 3.7 | 6.3 | 0.3 |
| 0 2 2 | 2.3582 | 38.13 | 4 | 10.1 | 0.0 | 34.0 | 8.4 |
| 8 0 −4 | 2.3521 | 38.23 | 2 | 282.2 | 12.3 | 29.5 | 3.1 |
| 7 1 −4 | 2.3439 | 38.37 | 4 | 128.7 | 5.1 | 11.7 | 1.0 |
| 4 2 −2 | 2.3372 | 38.49 | 4 | 80.4 | 2.0 | 29.7 | 6.3 |
| 4 0 2 | 2.3369 | 38.49 | 2 | 140.1 | 3.0 | 77.5 | 21.4 |
| 2 2 1 | 2.3335 | 38.55 | 4 | 104.0 | 3.3 | 44.1 | 13.9 |
| 4 2 −1 | 2.3182 | 38.82 | 4 | 56.5 | 1.0 | 16.0 | 1.8 |
| 8 0 −2 | 2.2772 | 39.54 | 2 | 30.2 | 0.1 | 55.7 | 10.5 |
| 2 2 −3 | 2.2440 | 40.15 | 4 | 55.4 | 0.8 | 34.3 | 7.8 |
| 5 1 1 | 2.2312 | 40.39 | 4 | 8.9 | 0.0 | 29.8 | 5.8 |
| 4 2 −3 | 2.2304 | 40.41 | 4 | 58.4 | 0.9 | 33.2 | 7.2 |
| 7 1 −1 | 2.2046 | 40.90 | 4 | 18.4 | 0.1 | 63.9 | 26.2 |
| 3 1 −5 | 2.1929 | 41.13 | 4 | 79.7 | 1.7 | 18.1 | 2.1 |
| 4 2 0 | 2.1818 | 41.35 | 4 | 265.9 | 18.3 | 34.5 | 7.5 |
| 7 1 −5 | 2.1513 | 41.96 | 4 | 140.3 | 4.9 | 67.8 | 28.1 |
| 6 0 −6 | 2.0867 | 43.33 | 2 | 130.6 | 2.0 | 19.5 | 1.1 |
| 0 2 3 | 2.0750 | 43.58 | 4 | 90.4 | 1.9 | 37.7 | 8.1 |
| 6 2 −2 | 2.0462 | 44.23 | 4 | 104.9 | 2.5 | 39.7 | 8.8 |
| 6 2 −3 | 2.0431 | 44.30 | 4 | 91.5 | 1.9 | 31.4 | 5.5 |
| 4 2 −4 | 2.0415 | 44.34 | 4 | 457.3 | 46.4 | 134.2 | 100.0 |
| 1 1 4 | 2.0359 | 44.46 | 4 | 59.4 | 0.8 | 25.7 | 3.7 |
| 4 0 −6 | 2.0292 | 44.62 | 2 | 81.5 | 0.7 | 90.4 | 22.4 |
| 3 1 3 | 2.0119 | 45.02 | 4 | 72.3 | 1.1 | 23.3 | 2.9 |
| 8 0 −6 | 1.9898 | 45.55 | 2 | 119.9 | 1.5 | 62.6 | 10.4 |
| 2 0 4 | 1.9810 | 45.76 | 2 | 205.0 | 4.3 | 11.6 | 0.4 |
| 4 2 1 | 1.9801 | 45.79 | 4 | 165.6 | 5.7 | 55.6 | 16.3 |
| 7 1 0 | 1.9780 | 45.84 | 4 | 118.4 | 2.9 | 24.1 | 3.1 |
| 9 1 −4 | 1.9708 | 46.02 | 4 | 49.1 | 0.5 | 40.3 | 8.5 |
| 1 1 −5 | 1.9685 | 46.07 | 4 | 53.0 | 0.6 | 27.3 | 3.9 |
| 6 2 −1 | 1.9646 | 46.17 | 4 | 100.8 | 2.1 | 26.4 | 3.6 |
| 9 1 −3 | 1.9550 | 46.41 | 4 | 51.7 | 0.5 | 23.2 | 2.8 |
| 5 1 −6 | 1.9381 | 46.84 | 4 | 249.3 | 12.2 | 41.2 | 8.6 |
| 7 1 −6 | 1.9207 | 47.29 | 4 | 237.8 | 10.8 | 38.2 | 7.2 |
| 10 0 −4 | 1.9095 | 47.58 | 2 | 212.3 | 4.3 | 39.6 | 3.9 |
| 9 1 −5 | 1.9095 | 47.58 | 4 | 79.4 | 1.2 | 47.4 | 11.1 |
| 5 1 2 | 1.9054 | 47.69 | 4 | 429.7 | 34.7 | 96.1 | 45.2 |
| 9 1 −2 | 1.8673 | 48.73 | 4 | 388.0 | 27.0 | 78.2 | 28.9 |
| 8 0 0 | 1.8607 | 48.91 | 2 | 318.3 | 9.0 | 86.1 | 17.4 |
| 3 1 −6 | 1.8335 | 49.68 | 4 | 320.2 | 17.6 | 34.9 | 5.6 |
| 6 2 0 | 1.8247 | 49.94 | 4 | 207.5 | 7.3 | 42.4 | 8.2 |
| 2 2 3 | 1.8196 | 50.09 | 4 | 134.6 | 3.0 | 46.3 | 9.7 |
| 6 2 −5 | 1.8140 | 50.26 | 4 | 92.3 | 1.4 | 29.9 | 4.0 |
| 0 2 4 | 1.8087 | 50.41 | 4 | 370.3 | 22.7 | 86.2 | 33.2 |
| 6 0 2 | 1.8023 | 50.61 | 2 | 55.2 | 0.3 | 31.5 | 2.2 |
| 10 0 −6 | 1.7914 | 50.93 | 2 | 161.6 | 2.1 | 35.3 | 2.7 |
| 9 1 −6 | 1.7902 | 50.97 | 4 | 308.0 | 15.3 | 50.1 | 11.0 |
| 8 2 −3 | 1.7840 | 51.16 | 4 | 136.7 | 3.0 | 20.4 | 1.8 |
| 8 2 −4 | 1.7715 | 51.55 | 4 | 338.1 | 18.0 | 76.0 | 24.8 |
| 4 2 2 | 1.7650 | 51.75 | 4 | 23.9 | 0.1 | 31.7 | 4.3 |
| 8 2 −2 | 1.7389 | 52.59 | 4 | 132.9 | 2.7 | 51.5 | 11.0 |
| 2 2 −5 | 1.7358 | 52.69 | 4 | 62.4 | 0.6 | 20.2 | 1.7 |
| 9 1 −1 | 1.7331 | 52.78 | 4 | 20.0 | 0.1 | 27.7 | 3.2 |
| 1 3 1 | 1.7307 | 52.86 | 4 | 152.9 | 3.5 | 21.3 | 1.9 |
| 3 3 −1 | 1.7266 | 52.99 | 4 | 208.7 | 6.4 | 61.9 | 15.7 |
| 1 3 −2 | 1.7164 | 53.33 | 4 | 213.8 | 6.7 | 45.6 | 8.5 |
| 3 3 −2 | 1.7123 | 53.47 | 4 | 225.1 | 7.3 | 57.9 | 13.6 |
| 1 1 5 | 1.7043 | 53.74 | 4 | 61.2 | 0.5 | 21.1 | 1.8 |
| 7 1 −7 | 1.6974 | 53.98 | 4 | 42.6 | 0.3 | 23.7 | 2.2 |
| 5 1 −7 | 1.6679 | 55.01 | 4 | 72.3 | 0.7 | 24.8 | 2.4 |
| 1 1 −6 | 1.6557 | 55.45 | 4 | 104.9 | 1.5 | 12.0 | 0.5 |
| 11 1 −5 | 1.6472 | 55.76 | 4 | 94.3 | 1.2 | 44.8 | 7.6 |
| 11 1 −4 | 1.6462 | 55.80 | 4 | 182.4 | 4.4 | 38.0 | 5.5 |
| 1 3 2 | 1.6353 | 56.20 | 4 | 246.2 | 7.8 | 12.9 | 0.6 |
| 4 0 4 | 1.6266 | 56.53 | 2 | 292.5 | 5.5 | 69.0 | 8.8 |
| 5 3 −2 | 1.6248 | 56.60 | 4 | 279.4 | 9.9 | 60.0 | 13.3 |
| 4 2 −6 | 1.6207 | 56.76 | 4 | 40.0 | 0.2 | 24.7 | 2.2 |
| 1 3 −3 | 1.6153 | 56.96 | 4 | 150.4 | 2.8 | 33.6 | 4.1 |
| 5 3 −3 | 1.6052 | 57.36 | 4 | 106.9 | 1.4 | 11.1 | 0.4 |
| 11 1 −6 | 1.6031 | 57.44 | 4 | 96.5 | 1.1 | 20.7 | 1.6 |
| 5 3 −1 | 1.6004 | 57.54 | 4 | 95.1 | 1.1 | 35.8 | 4.6 |
| 11 1 −3 | 1.6004 | 57.54 | 4 | 56.2 | 0.4 | 19.3 | 1.3 |
| 8 2 −6 | 1.6003 | 57.54 | 4 | 74.0 | 0.7 | 23.7 | 2.0 |
| 2 2 4 | 1.5958 | 57.72 | 4 | 204.8 | 5.1 | 48.5 | 8.4 |
| 9 1 0 | 1.5811 | 58.31 | 4 | 66.0 | 0.5 | 26.9 | 2.6 |
| 12 0 −4 | 1.5736 | 58.62 | 2 | 217.9 | 2.8 | 23.7 | 1.0 |
| 8 0 −8 | 1.5650 | 58.97 | 2 | 365.8 | 7.8 | 92.7 | 14.9 |
| 10 2 −4 | 1.5577 | 59.28 | 4 | 157.7 | 2.9 | 17.1 | 1.0 |
| 10 2 −3 | 1.5341 | 60.28 | 4 | 25.6 | 0.1 | 20.8 | 1.5 |
| 8 2 0 | 1.5309 | 60.42 | 4 | 230.9 | 5.9 | 37.7 | 4.7 |
| 2 2 −6 | 1.5249 | 60.68 | 4 | 80.9 | 0.7 | 30.2 | 3.0 |
| 11 1 −7 | 1.5239 | 60.73 | 4 | 49.9 | 0.3 | 42.1 | 5.9 |
| 1 3 3 | 1.5162 | 61.07 | 4 | 67.8 | 0.5 | 20.7 | 1.4 |
| 7 1 −8 | 1.5007 | 61.77 | 4 | 108.5 | 1.2 | 19.7 | 1.3 |
| 3 3 2 | 1.4999 | 61.80 | 4 | 54.0 | 0.3 | 29.4 | 2.8 |
| 6 2 2 | 1.4978 | 61.90 | 4 | 4.0 | 0.0 | 21.0 | 1.4 |
| 10 2 −6 | 1.4916 | 62.19 | 4 | 129.8 | 1.7 | 28.5 | 2.6 |
| 9 1 −8 | 1.4899 | 62.27 | 4 | 37.8 | 0.1 | 32.3 | 3.3 |
| 10 0 0 | 1.4886 | 62.33 | 2 | 274.3 | 3.9 | 42.1 | 2.8 |
| 7 3 −4 | 1.4780 | 62.82 | 4 | 130.5 | 1.7 | 51.8 | 8.5 |
| 4 0 −8 | 1.4625 | 63.57 | 2 | 339.7 | 5.7 | 82.6 | 10.6 |
| 1 1 6 | 1.4614 | 63.62 | 4 | 355.0 | 12.4 | 68.0 | 14.3 |
| 8 0 2 | 1.4607 | 63.65 | 2 | 132.8 | 0.9 | 56.7 | 5.0 |
| 5 1 −8 | 1.4530 | 64.03 | 4 | 88.0 | 0.7 | 27.5 | 2.3 |
| 5 3 1 | 1.4485 | 64.25 | 4 | 117.0 | 1.3 | 38.2 | 4.5 |
| 7 3 −1 | 1.4411 | 64.62 | 4 | 151.3 | 2.2 | 28.5 | 2.5 |
| 4 2 −7 | 1.4395 | 64.70 | 4 | 86.2 | 0.7 | 39.3 | 4.7 |
| 3 3 −5 | 1.4378 | 64.79 | 4 | 143.4 | 1.9 | 4.7 | 0.1 |
| 7 3 −5 | 1.4259 | 65.40 | 4 | 166.4 | 2.6 | 12.5 | 0.5 |
| 11 1 −8 | 1.4241 | 65.49 | 4 | 163.3 | 2.5 | 23.1 | 1.6 |
| 12 0 −8 | 1.4235 | 65.52 | 2 | 295.8 | 4.0 | 82.7 | 10.2 |
| 10 2 −7 | 1.4148 | 65.98 | 4 | 79.8 | 0.6 | 31.8 | 3.0 |
| 13 1 −6 | 1.4110 | 66.18 | 4 | 273.9 | 6.8 | 38.6 | 4.4 |
| 2 2 5 | 1.4081 | 66.33 | 4 | 36.2 | 0.1 | 23.9 | 1.7 |
| 8 2 1 | 1.4056 | 66.46 | 4 | 119.3 | 1.3 | 15.4 | 0.7 |
| 10 2 −1 | 1.3956 | 67.00 | 4 | 69.1 | 0.4 | 22.3 | 1.4 |
| 0 2 6 | 1.3929 | 67.15 | 4 | 73.2 | 0.5 | 79.6 | 18.2 |
| 4 2 4 | 1.3924 | 67.18 | 4 | 238.4 | 5.0 | 53.3 | 8.2 |
| 13 1 −4 | 1.3912 | 67.24 | 4 | 86.7 | 0.7 | 54.7 | 8.6 |
| 13 1 −7 | 1.3781 | 67.97 | 4 | 50.0 | 0.2 | 24.6 | 1.7 |
| 7 1 3 | 1.3723 | 68.29 | 4 | 73.6 | 0.5 | 59.2 | 9.8 |
| 6 0 4 | 1.3644 | 68.74 | 2 | 258.5 | 2.8 | 18.4 | 0.5 |
| 3 1 −8 | 1.3616 | 68.91 | 4 | 68.9 | 0.4 | 32.0 | 2.8 |
| 12 2 −4 | 1.3586 | 69.08 | 4 | 222.9 | 4.1 | 70.8 | 13.9 |
| 5 3 −6 | 1.3584 | 69.09 | 4 | 147.6 | 1.8 | 2.0 | 0.0 |
| 12 2 −6 | 1.3551 | 69.28 | 4 | 87.3 | 0.6 | 22.5 | 1.4 |
| 8 2 −8 | 1.3531 | 69.40 | 4 | 240.9 | 4.7 | 8.6 | 0.2 |
| 7 3 −6 | 1.3523 | 69.45 | 4 | 168.7 | 2.3 | 30.8 | 2.6 |
| 2 2 −7 | 1.3495 | 69.61 | 4 | 134.3 | 1.5 | 53.3 | 7.8 |
| 5 3 2 | 1.3469 | 69.76 | 4 | 263.1 | 5.6 | 33.4 | 3.0 |
| 0 4 0 | 1.3466 | 69.79 | 2 | 260.1 | 2.7 | 79.7 | 8.7 |

### Ordering S16

DFT's static cell, in P-1, has a = 5.379, b = 9.825 and c = 10.238 Å, with α = 76.8°, β = 75.2° and γ = 74.6°. The thermal strain comes from the learned potential's phonons in twelve strained cells. To first order it is the elastic compliance times Σ E·γ/V, where E is a mode's energy with its zero-point part, γ its Grüneisen tensor and V the volume. At 300 K that gives −0.34%, 0.66% and 0.94% along a, b and c. The cell then has a = 5.361, b = 9.889 and c = 10.333 Å, with α = 76.8°, β = 75.5° and γ = 74.7°, which is 1.4% larger in volume. The fractional coordinates are left as DFT's.

#### Thermal motion

An atom of mass m has U = Σ E·e·e*/(m·ω²), averaged over the mesh's wave vectors and summed over the branches, where E is a mode's energy with its zero-point part and e the atom's part of its eigenvector. These come from the learned potential's harmonic phonons, on a mesh of 12×6×6. A finite mesh misses a little of the longest waves' motion. At 300 K the distinct sites have the following, in Å², with B = 8π²U for the mean.

| Element and Wyckoff letter | x | y | z | Least U | Middle | Greatest | Mean U | B |
| --- | --- | --- | --- | --- | --- | --- | --- | --- |
| F i | 0.3761 | 0.8661 | 0.3624 | 0.0056 | 0.0130 | 0.0225 | 0.0137 | 1.08 |
| F i | 0.6315 | 0.6918 | 0.1715 | 0.0067 | 0.0094 | 0.0359 | 0.0173 | 1.37 |
| F i | 0.8859 | 0.6229 | 0.8953 | 0.0059 | 0.0144 | 0.0329 | 0.0177 | 1.40 |
| F i | 0.0991 | 0.1199 | 0.4100 | 0.0063 | 0.0125 | 0.0283 | 0.0157 | 1.24 |
| F i | 0.6226 | 0.4659 | 0.1128 | 0.0073 | 0.0123 | 0.0185 | 0.0127 | 1.00 |
| F i | 0.3838 | 0.0996 | 0.1715 | 0.0065 | 0.0154 | 0.0361 | 0.0193 | 1.53 |
| F i | 0.6708 | 0.3399 | 0.3560 | 0.0064 | 0.0154 | 0.0189 | 0.0136 | 1.07 |
| F i | 0.2104 | 0.9130 | 0.1013 | 0.0065 | 0.0140 | 0.0282 | 0.0162 | 1.28 |
| F i | 0.7172 | 0.5874 | 0.4124 | 0.0065 | 0.0130 | 0.0238 | 0.0144 | 1.14 |
| F i | 0.8567 | 0.6095 | 0.6516 | 0.0058 | 0.0164 | 0.0339 | 0.0187 | 1.48 |
| F i | 0.1188 | 0.8439 | 0.8517 | 0.0059 | 0.0166 | 0.0203 | 0.0142 | 1.12 |
| F i | 0.1188 | 0.6220 | 0.1558 | 0.0062 | 0.0146 | 0.0292 | 0.0166 | 1.31 |
| F i | 0.9583 | 0.8121 | 0.3349 | 0.0070 | 0.0093 | 0.0284 | 0.0149 | 1.18 |
| F i | 0.6843 | 0.0427 | 0.3896 | 0.0069 | 0.0133 | 0.0174 | 0.0125 | 0.99 |
| Pr i | 0.4355 | 0.7203 | 0.9861 | 0.0053 | 0.0055 | 0.0060 | 0.0056 | 0.44 |
| Tb i | 0.6344 | 0.7815 | 0.5132 | 0.0049 | 0.0054 | 0.0062 | 0.0055 | 0.43 |
| Hf i | 0.8532 | 0.4981 | 0.2403 | 0.0046 | 0.0055 | 0.0060 | 0.0053 | 0.42 |
| Hf i | 0.0805 | 0.0004 | 0.2746 | 0.0046 | 0.0055 | 0.0061 | 0.0054 | 0.43 |

| T (K) | Mean U of F | Mean U of Pr | Mean U of Tb | Mean U of Hf |
| --- | --- | --- | --- | --- |
| 0 | 0.0043 | 0.0010 | 0.0010 | 0.0008 |
| 100 | 0.0066 | 0.0021 | 0.0020 | 0.0020 |
| 200 | 0.0109 | 0.0038 | 0.0037 | 0.0036 |
| 300 | 0.0156 | 0.0056 | 0.0055 | 0.0054 |
| 400 | 0.0203 | 0.0074 | 0.0073 | 0.0071 |
| 600 | 0.0301 | 0.0111 | 0.0108 | 0.0106 |
| 900 | 0.0448 | 0.0166 | 0.0162 | 0.0159 |

#### The strongest X-ray line, worked through

For 0 2 2, d = 3.7394 Å, so 2θ = 23.78° and sin θ/λ = 0.1337 per Å. Each element's sum is over its atoms in the calculated cell of 36, and holds their phases and thermal factors.

| Element | f (electrons) | Sum, real part | Imaginary part |
| --- | --- | --- | --- |
| F | 7.82 | −1.250 | 0.000 |
| Pr | 52.02 | −1.693 | 0.000 |
| Tb | 58.41 | −1.680 | 0.000 |
| Hf | 65.44 | −3.850 | 0.000 |

Adding f times each sum gives |F| = 447.9 electrons. The line's strength is |F|² times the number of equivalent reflections, 2, times the Lorentz and polarisation factor (1 + cos²2θ)/(sin²θ·cos θ) = 44.3. Neutrons have the same form without the factor 1 + cos²2θ.

#### Lines

From 2θ = 3.1° to 70°, 279 distinct reflections reach 1% of the strongest for X-rays or for neutrons. These are the 150 strongest. Reflections that overlap are listed apart.

| h k l | d (Å) | 2θ (°) | Equivalents | X-ray F (electrons) | X-ray strength (strongest = 100) | Neutron F (fm) | Neutron strength (strongest = 100) |
| --- | --- | --- | --- | --- | --- | --- | --- |
| 0 0 1 | 9.8505 | 8.97 | 2 | 32.0 | 3.7 | 11.1 | 14.9 |
| 0 1 1 | 7.4789 | 11.82 | 2 | 115.7 | 28.0 | 22.2 | 34.0 |
| 0 1 −1 | 6.2754 | 14.10 | 2 | 66.8 | 6.5 | 14.9 | 10.9 |
| 1 0 0 | 5.0639 | 17.50 | 2 | 35.5 | 1.2 | 15.0 | 7.2 |
| 1 1 1 | 5.0290 | 17.62 | 2 | 33.0 | 1.0 | 12.5 | 4.9 |
| 0 0 2 | 4.9253 | 18.00 | 2 | 56.7 | 2.9 | 19.8 | 11.9 |
| 0 2 0 | 4.6974 | 18.88 | 2 | 73.0 | 4.3 | 19.1 | 10.1 |
| 1 −1 0 | 4.0988 | 21.66 | 2 | 81.4 | 4.0 | 10.0 | 2.1 |
| 1 1 −1 | 3.9736 | 22.36 | 2 | 315.7 | 56.5 | 50.2 | 50.0 |
| 1 0 2 | 3.9547 | 22.46 | 2 | 327.4 | 60.2 | 49.4 | 47.9 |
| 1 −1 1 | 3.9089 | 22.73 | 2 | 313.2 | 53.7 | 45.9 | 40.5 |
| 1 2 0 | 3.8947 | 22.81 | 2 | 318.6 | 55.1 | 45.1 | 38.9 |
| 0 2 2 | 3.7394 | 23.78 | 2 | 447.9 | 100.0 | 56.9 | 57.0 |
| 1 0 −2 | 3.2191 | 27.69 | 2 | 368.9 | 49.2 | 24.3 | 7.8 |
| 1 1 3 | 3.1913 | 27.94 | 2 | 369.9 | 48.5 | 23.3 | 7.0 |
| 0 2 −2 | 3.1377 | 28.42 | 2 | 400.5 | 54.8 | 13.3 | 2.2 |
| 1 −2 0 | 3.1203 | 28.58 | 2 | 339.3 | 38.9 | 6.9 | 0.6 |
| 1 3 1 | 3.0968 | 28.81 | 2 | 331.5 | 36.5 | 5.8 | 0.4 |
| 0 1 −3 | 2.9443 | 30.33 | 2 | 108.9 | 3.5 | 26.1 | 7.5 |
| 0 3 −1 | 2.8450 | 31.42 | 2 | 104.9 | 3.0 | 31.1 | 10.0 |
| 2 1 1 | 2.6803 | 33.40 | 2 | 330.3 | 26.4 | 16.1 | 2.4 |
| 1 −2 2 | 2.6474 | 33.83 | 2 | 0.9 | 0.0 | 24.9 | 5.6 |
| 1 3 −1 | 2.6435 | 33.88 | 2 | 8.2 | 0.0 | 23.0 | 4.7 |
| 0 3 3 | 2.4930 | 36.00 | 2 | 219.6 | 9.9 | 20.8 | 3.5 |
| 0 0 4 | 2.4626 | 36.46 | 2 | 270.1 | 14.6 | 61.1 | 29.4 |
| 1 1 −3 | 2.4284 | 36.99 | 2 | 53.8 | 0.6 | 32.2 | 8.0 |
| 2 1 −1 | 2.3618 | 38.07 | 2 | 3.4 | 0.0 | 24.2 | 4.3 |
| 0 2 4 | 2.3560 | 38.17 | 2 | 137.1 | 3.4 | 74.6 | 40.3 |
| 0 4 0 | 2.3487 | 38.29 | 2 | 289.8 | 15.0 | 27.8 | 5.6 |
| 2 1 3 | 2.3468 | 38.32 | 2 | 3.6 | 0.0 | 36.4 | 9.5 |
| 2 0 −1 | 2.3403 | 38.43 | 2 | 89.9 | 1.4 | 42.1 | 12.7 |
| 2 3 1 | 2.3216 | 38.76 | 2 | 80.8 | 1.1 | 32.2 | 7.3 |
| 2 2 3 | 2.3193 | 38.79 | 2 | 114.3 | 2.3 | 48.4 | 16.5 |
| 0 4 2 | 2.2796 | 39.50 | 2 | 34.0 | 0.2 | 53.3 | 19.3 |
| 2 2 −1 | 2.2438 | 40.16 | 2 | 55.4 | 0.5 | 34.6 | 7.9 |
| 2 0 3 | 2.2366 | 40.29 | 2 | 40.7 | 0.3 | 34.6 | 7.9 |
| 1 3 4 | 2.2326 | 40.37 | 2 | 15.3 | 0.0 | 26.1 | 4.4 |
| 2 −1 2 | 2.2256 | 40.50 | 2 | 54.9 | 0.5 | 32.3 | 6.8 |
| 2 3 0 | 2.2207 | 40.59 | 2 | 62.1 | 0.6 | 29.9 | 5.8 |
| −1 3 2 | 2.2167 | 40.67 | 2 | 14.7 | 0.0 | 66.4 | 28.5 |
| 1 4 3 | 2.1993 | 41.00 | 2 | 31.1 | 0.1 | 70.9 | 32.0 |
| −2 1 1 | 2.1898 | 41.19 | 2 | 254.2 | 9.8 | 38.9 | 9.6 |
| 2 3 3 | 2.1674 | 41.64 | 2 | 286.3 | 12.2 | 24.4 | 3.7 |
| 1 −3 2 | 2.1514 | 41.96 | 2 | 119.5 | 2.1 | 65.3 | 26.1 |
| 1 4 −1 | 2.1469 | 42.05 | 2 | 163.6 | 3.9 | 77.3 | 36.4 |
| 2 1 −2 | 2.0841 | 43.38 | 2 | 94.8 | 1.2 | 29.1 | 4.9 |
| 2 1 4 | 2.0687 | 43.72 | 2 | 76.8 | 0.8 | 39.9 | 9.0 |
| 2 −2 0 | 2.0494 | 44.16 | 2 | 100.9 | 1.3 | 33.4 | 6.2 |
| 1 1 5 | 2.0443 | 44.27 | 2 | 66.4 | 0.6 | 30.8 | 5.3 |
| 2 −2 1 | 2.0428 | 44.31 | 2 | 84.5 | 0.9 | 35.2 | 6.9 |
| 0 2 −4 | 2.0401 | 44.37 | 2 | 78.6 | 0.8 | 86.4 | 41.4 |
| 2 3 −1 | 2.0385 | 44.40 | 2 | 450.6 | 26.1 | 134.4 | 100.0 |
| 2 −1 3 | 2.0374 | 44.43 | 2 | 465.8 | 27.9 | 131.9 | 96.1 |
| 2 4 2 | 2.0315 | 44.57 | 2 | 117.2 | 1.8 | 47.1 | 12.2 |
| 2 4 1 | 2.0299 | 44.60 | 2 | 101.0 | 1.3 | 34.5 | 6.6 |
| 0 1 5 | 1.9993 | 45.32 | 2 | 202.0 | 5.0 | 11.5 | 0.7 |
| −1 3 3 | 1.9924 | 45.49 | 2 | 125.6 | 1.9 | 28.1 | 4.2 |
| −2 1 2 | 1.9921 | 45.50 | 2 | 195.8 | 4.7 | 59.1 | 18.5 |
| 0 4 −2 | 1.9898 | 45.55 | 2 | 120.9 | 1.8 | 63.2 | 21.1 |
| 1 1 −4 | 1.9857 | 45.65 | 2 | 43.6 | 0.2 | 28.0 | 4.1 |
| 1 −4 0 | 1.9723 | 45.98 | 2 | 49.9 | 0.3 | 39.7 | 8.2 |
| 2 3 4 | 1.9708 | 46.02 | 2 | 130.3 | 2.0 | 51.5 | 13.8 |
| 1 5 1 | 1.9625 | 46.22 | 2 | 49.5 | 0.3 | 37.5 | 7.3 |
| 2 4 3 | 1.9517 | 46.49 | 2 | 96.8 | 1.1 | 27.4 | 3.8 |
| 1 3 −3 | 1.9449 | 46.66 | 2 | 237.3 | 6.5 | 39.2 | 7.8 |
| 1 −2 4 | 1.9422 | 46.73 | 2 | 261.8 | 7.9 | 50.0 | 12.7 |
| −1 2 4 | 1.9241 | 47.20 | 2 | 421.3 | 19.9 | 96.7 | 46.6 |
| 1 −3 3 | 1.9220 | 47.25 | 2 | 256.5 | 7.4 | 46.7 | 10.9 |
| 1 4 −2 | 1.9208 | 47.29 | 2 | 240.4 | 6.5 | 33.6 | 5.6 |
| 1 3 5 | 1.9105 | 47.56 | 2 | 423.6 | 19.8 | 88.4 | 38.4 |
| 1 −4 1 | 1.9095 | 47.58 | 2 | 78.4 | 0.7 | 51.0 | 12.8 |
| 0 5 1 | 1.9077 | 47.63 | 2 | 206.2 | 4.7 | 42.4 | 8.8 |
| 1 5 0 | 1.9026 | 47.77 | 2 | 66.1 | 0.5 | 42.1 | 8.7 |
| −1 4 2 | 1.8748 | 48.52 | 2 | 386.2 | 15.7 | 78.7 | 29.5 |
| 0 4 4 | 1.8697 | 48.66 | 2 | 323.2 | 10.9 | 88.4 | 37.0 |
| 1 5 3 | 1.8626 | 48.86 | 2 | 385.3 | 15.4 | 76.1 | 27.2 |
| 1 2 −4 | 1.8461 | 49.32 | 2 | 306.5 | 9.5 | 24.3 | 2.7 |
| 1 −1 5 | 1.8404 | 49.49 | 2 | 339.1 | 11.6 | 45.9 | 9.7 |
| −2 2 2 | 1.8354 | 49.63 | 2 | 207.3 | 4.3 | 41.9 | 8.0 |
| 2 0 −3 | 1.8331 | 49.70 | 2 | 150.9 | 2.3 | 54.5 | 13.6 |
| 2 1 −3 | 1.8203 | 50.07 | 2 | 360.0 | 12.7 | 90.8 | 37.2 |
| 2 2 5 | 1.8161 | 50.19 | 2 | 118.2 | 1.4 | 44.3 | 8.8 |
| 0 3 5 | 1.8159 | 50.20 | 2 | 68.1 | 0.5 | 35.6 | 5.7 |
| 2 4 4 | 1.8156 | 50.21 | 2 | 200.6 | 3.9 | 45.1 | 9.1 |
| 2 1 5 | 1.8066 | 50.48 | 2 | 385.9 | 14.3 | 87.0 | 33.7 |
| 1 −4 2 | 1.7901 | 50.97 | 2 | 308.1 | 8.9 | 43.6 | 8.3 |
| 0 5 −1 | 1.7893 | 51.00 | 2 | 167.9 | 2.6 | 37.9 | 6.3 |
| 1 5 −1 | 1.7860 | 51.10 | 2 | 295.6 | 8.2 | 42.1 | 7.7 |
| −2 1 3 | 1.7788 | 51.32 | 2 | 7.0 | 0.0 | 33.8 | 5.0 |
| 2 −3 1 | 1.7721 | 51.53 | 2 | 350.0 | 11.2 | 81.7 | 28.7 |
| 2 5 1 | 1.7609 | 51.88 | 2 | 333.7 | 10.1 | 66.8 | 19.0 |
| −2 3 1 | 1.7449 | 52.39 | 2 | 123.3 | 1.3 | 45.2 | 8.5 |
| 1 5 4 | 1.7317 | 52.82 | 2 | 25.8 | 0.1 | 42.9 | 7.6 |
| 2 5 3 | 1.7282 | 52.94 | 2 | 139.8 | 1.7 | 54.8 | 12.4 |
| 3 0 1 | 1.7229 | 53.11 | 2 | 209.3 | 3.8 | 63.0 | 16.2 |
| 3 3 2 | 1.7149 | 53.38 | 2 | 206.8 | 3.6 | 67.6 | 18.6 |
| 3 2 0 | 1.7122 | 53.47 | 2 | 200.8 | 3.4 | 44.1 | 7.9 |
| 3 1 3 | 1.7076 | 53.63 | 2 | 226.0 | 4.3 | 44.3 | 7.9 |
| 3 0 2 | 1.7066 | 53.66 | 2 | 220.5 | 4.1 | 54.3 | 11.9 |
| 3 3 1 | 1.7030 | 53.78 | 2 | 237.1 | 4.7 | 62.7 | 15.8 |
| −1 5 1 | 1.6487 | 55.71 | 2 | 193.8 | 2.9 | 45.0 | 7.7 |
| 1 −5 0 | 1.6479 | 55.74 | 2 | 82.7 | 0.5 | 42.2 | 6.8 |
| 0 2 6 | 1.6412 | 55.98 | 2 | 290.5 | 6.4 | 68.7 | 17.8 |
| 1 6 1 | 1.6411 | 55.99 | 2 | 101.8 | 0.8 | 48.4 | 8.8 |
| 1 6 2 | 1.6406 | 56.01 | 2 | 186.2 | 2.6 | 35.2 | 4.7 |
| 3 1 −1 | 1.6369 | 56.14 | 2 | 241.0 | 4.4 | 11.6 | 0.5 |
| 3 2 4 | 1.6259 | 56.56 | 2 | 259.3 | 5.0 | 21.3 | 1.7 |
| 3 −1 1 | 1.6232 | 56.66 | 2 | 285.4 | 6.0 | 59.3 | 13.0 |
| 2 −1 5 | 1.6206 | 56.76 | 2 | 58.7 | 0.3 | 33.8 | 4.2 |
| 3 2 −1 | 1.6151 | 56.97 | 2 | 165.2 | 2.0 | 39.9 | 5.8 |
| 3 4 2 | 1.6133 | 57.04 | 2 | 274.8 | 5.5 | 61.5 | 13.8 |
| 2 0 −4 | 1.6096 | 57.19 | 2 | 192.9 | 2.7 | 39.2 | 5.6 |
| 3 −1 0 | 1.6015 | 57.50 | 2 | 116.7 | 1.0 | 38.0 | 5.2 |
| 2 2 6 | 1.5956 | 57.73 | 2 | 210.0 | 3.1 | 55.6 | 11.1 |
| −1 4 4 | 1.5923 | 57.86 | 2 | 59.9 | 0.3 | 31.6 | 3.6 |
| 0 6 2 | 1.5733 | 58.63 | 2 | 230.0 | 3.6 | 27.5 | 2.6 |
| 0 4 −4 | 1.5689 | 58.81 | 2 | 373.7 | 9.5 | 96.8 | 32.6 |
| −2 4 1 | 1.5387 | 60.08 | 2 | 31.1 | 0.1 | 32.2 | 3.5 |
| 2 5 5 | 1.5257 | 60.65 | 2 | 247.2 | 3.9 | 38.7 | 5.0 |
| 1 −5 2 | 1.5237 | 60.74 | 2 | 27.6 | 0.0 | 49.2 | 8.0 |
| 1 6 −1 | 1.5202 | 60.89 | 2 | 40.2 | 0.1 | 46.0 | 7.0 |
| 0 5 5 | 1.4958 | 61.99 | 2 | 262.2 | 4.2 | 37.5 | 4.5 |
| 3 3 5 | 1.4918 | 62.18 | 2 | 64.8 | 0.3 | 35.5 | 4.0 |
| 1 −4 4 | 1.4915 | 62.19 | 2 | 33.9 | 0.1 | 33.1 | 3.5 |
| 1 0 −6 | 1.4763 | 62.90 | 2 | 332.4 | 6.5 | 55.6 | 9.8 |
| 3 −2 2 | 1.4762 | 62.91 | 2 | 129.1 | 1.0 | 47.7 | 7.2 |
| 0 2 −6 | 1.4722 | 63.10 | 2 | 338.3 | 6.7 | 82.0 | 21.1 |
| 0 4 6 | 1.4711 | 63.15 | 2 | 136.6 | 1.1 | 59.6 | 11.1 |
| 1 1 7 | 1.4699 | 63.21 | 2 | 366.7 | 7.8 | 75.5 | 17.8 |
| 3 5 1 | 1.4690 | 63.25 | 2 | 133.1 | 1.0 | 57.0 | 10.2 |
| −3 1 2 | 1.4549 | 63.94 | 2 | 125.8 | 0.9 | 38.1 | 4.5 |
| 2 3 −4 | 1.4466 | 64.35 | 2 | 101.5 | 0.6 | 36.0 | 3.9 |
| 2 −1 6 | 1.4410 | 64.63 | 2 | 53.1 | 0.2 | 35.2 | 3.8 |
| 3 4 5 | 1.4399 | 64.68 | 2 | 102.9 | 0.6 | 37.6 | 4.3 |
| 0 6 −2 | 1.4225 | 65.57 | 2 | 302.1 | 4.9 | 77.3 | 17.7 |
| 1 −6 0 | 1.4113 | 66.16 | 2 | 280.7 | 4.1 | 42.1 | 5.2 |
| 2 6 −1 | 1.4105 | 66.20 | 2 | 95.0 | 0.5 | 37.6 | 4.1 |
| 1 7 1 | 1.4063 | 66.43 | 2 | 273.1 | 3.9 | 38.8 | 4.4 |
| −2 1 5 | 1.4058 | 66.45 | 2 | 226.2 | 2.7 | 61.0 | 10.9 |
| 2 1 −5 | 1.4048 | 66.51 | 2 | 55.2 | 0.2 | 75.6 | 16.6 |
| 2 1 7 | 1.3953 | 67.02 | 2 | 83.1 | 0.4 | 76.0 | 16.6 |
| −1 6 2 | 1.3942 | 67.08 | 2 | 83.7 | 0.4 | 55.9 | 9.0 |
| 2 3 7 | 1.3936 | 67.11 | 2 | 251.6 | 3.2 | 49.4 | 7.0 |
| 1 7 3 | 1.3878 | 67.43 | 2 | 82.6 | 0.3 | 51.8 | 7.6 |
| −1 3 6 | 1.3857 | 67.54 | 2 | 69.2 | 0.2 | 57.2 | 9.3 |
| 1 4 7 | 1.3784 | 67.95 | 2 | 76.7 | 0.3 | 64.1 | 11.6 |
| −2 5 1 | 1.3621 | 68.88 | 2 | 224.4 | 2.4 | 70.5 | 13.8 |
| 2 2 −5 | 1.3594 | 69.03 | 2 | 161.7 | 1.3 | 60.0 | 10.0 |
| 2 0 7 | 1.3521 | 69.46 | 2 | 97.5 | 0.5 | 46.3 | 5.9 |
| 2 7 3 | 1.3516 | 69.49 | 2 | 237.0 | 2.7 | 71.7 | 14.1 |

### Limits

As a test, six supercells were drawn from the harmonic phonons' own distribution of displacements, with zero-point motion. This is the rms force that the harmonic constants miss in them, as a share of the whole, at the first of 100, 300 and 600 K where it passes 40%. A large share need not shift an element's mean frequency much.

| T (K) | All atoms of ordering S16 | F | Pr | Tb | Hf |
| --- | --- | --- | --- | --- | --- |
| 600 | 36% | 37% | 38% | 41% | 34% |

Texture, absorption, anomalous scattering and diffuse scattering are left out. Each ordering is periodic, so lines that come only from its order would be weaker, broader or absent in a disordered sample. With the force constants interpolated between the supercell's own wave vectors, ordering S16 has imaginary modes down to 0.18i THz, which are left out of any sum that meets them. At q = (−1/30, 1/10, 1/10) in the conventional cell's reciprocal axes, interpolation gives 0.18i THz, and a supercell that holds that wave vector gives 0.31 THz. So that mode is an artefact of the interpolation. For Tb in ordering S16 41% of the rms force isn't harmonic at 600 K, so that element's motion is rough from there. No separate long-range electric term is added to the phonons, so the splitting of longitudinal from transverse optical modes is missing at Γ and rough near it.

## Local structure and the atoms' vibrations of polymorph F2

The phonons here are calculated in the learned interatomic potential that was used for the structure search.

Total scattering and X-ray absorption fine structure see distances between atoms, blurred by vibration. Neighbours tend to move together, so the blur is less than their separate motions would give. For two atoms joined by the unit vector d, the mean square relative displacement is σ² = d·U₁·d + d·U₂·d − 2⟨(d·u₁)(d·u₂)⟩, where U is an atom's own mean square displacement and the last term is summed over all the phonons with their phases.

Polymorph F2 is an ensemble of orderings. This covers ordering S18 (C2, 36 atoms) and ordering S16 (P-1, 36 atoms), which stand for 72% and 28% of its weight at 300 K, each for itself and for any uncalculated orderings that are assigned to it.

### Ordering S18

The phonons are the learned potential's, from a supercell of 432 atoms and a mesh of 12×6×6 wave vectors. Distances are those of its static structure, with no thermal expansion.

#### Near contacts

Each row is a set of contacts that symmetry makes equal, in the first shell of its two elements. Two elements are listed if their shortest distance is within 1.25 times the larger of their nearest-neighbour distances. A shell ends at the widest gap in their distances that begins within 1.35 times the shortest. σ² is in Å². The last column is the share of the two atoms' separate motion at 300 K that their moving together removes.

| Pair | Length (Å) | In the primitive cell | σ² at 20 K | σ² at 100 K | σ² at 200 K | σ² at 300 K | σ² at 450 K | σ² at 600 K | Correlation |
| --- | --- | --- | --- | --- | --- | --- | --- | --- | --- |
| F–F | 2.419 | 2 | 0.0043 | 0.0045 | 0.0052 | 0.0063 | 0.0084 | 0.0106 | 69% |
| F–F | 2.450 | 2 | 0.0045 | 0.0047 | 0.0055 | 0.0068 | 0.0091 | 0.0116 | 67% |
| F–F | 2.512 | 2 | 0.0054 | 0.0058 | 0.0074 | 0.0096 | 0.0133 | 0.0173 | 74% |
| F–F | 2.512 | 2 | 0.0053 | 0.0056 | 0.0071 | 0.0092 | 0.0128 | 0.0165 | 71% |
| F–F | 2.526 | 2 | 0.0051 | 0.0055 | 0.0069 | 0.0089 | 0.0122 | 0.0158 | 63% |
| F–F | 2.553 | 2 | 0.0056 | 0.0060 | 0.0076 | 0.0099 | 0.0137 | 0.0177 | 67% |
| F–F | 2.558 | 2 | 0.0054 | 0.0058 | 0.0074 | 0.0096 | 0.0133 | 0.0171 | 62% |
| F–F | 2.564 | 2 | 0.0057 | 0.0060 | 0.0077 | 0.0100 | 0.0139 | 0.0180 | 63% |
| F–F | 2.564 | 2 | 0.0056 | 0.0062 | 0.0083 | 0.0109 | 0.0152 | 0.0198 | 71% |
| F–F | 2.569 | 2 | 0.0057 | 0.0061 | 0.0079 | 0.0103 | 0.0144 | 0.0187 | 78% |
| F–F | 2.570 | 2 | 0.0057 | 0.0062 | 0.0080 | 0.0105 | 0.0147 | 0.0190 | 75% |
| F–F | 2.573 | 2 | 0.0053 | 0.0057 | 0.0074 | 0.0096 | 0.0133 | 0.0171 | 58% |
| F–F | 2.578 | 2 | 0.0055 | 0.0058 | 0.0074 | 0.0096 | 0.0133 | 0.0173 | 56% |
| F–F | 2.596 | 2 | 0.0056 | 0.0061 | 0.0078 | 0.0102 | 0.0142 | 0.0183 | 57% |
| F–F | 2.605 | 2 | 0.0056 | 0.0061 | 0.0078 | 0.0102 | 0.0142 | 0.0184 | 54% |
| F–F | 2.615 | 2 | 0.0059 | 0.0067 | 0.0091 | 0.0122 | 0.0172 | 0.0224 | 69% |
| F–F | 2.627 | 2 | 0.0063 | 0.0072 | 0.0098 | 0.0132 | 0.0187 | 0.0244 | 55% |
| F–F | 2.661 | 2 | 0.0058 | 0.0067 | 0.0092 | 0.0123 | 0.0173 | 0.0226 | 51% |
| F–F | 2.662 | 2 | 0.0059 | 0.0066 | 0.0088 | 0.0117 | 0.0165 | 0.0214 | 52% |
| F–F | 2.663 | 2 | 0.0072 | 0.0085 | 0.0123 | 0.0168 | 0.0241 | 0.0316 | 51% |
| F–F | 2.674 | 2 | 0.0060 | 0.0070 | 0.0098 | 0.0132 | 0.0188 | 0.0245 | 50% |
| F–F | 2.681 | 2 | 0.0057 | 0.0064 | 0.0085 | 0.0112 | 0.0157 | 0.0205 | 51% |
| F–F | 2.700 | 2 | 0.0058 | 0.0065 | 0.0088 | 0.0117 | 0.0165 | 0.0215 | 49% |
| F–F | 2.704 | 2 | 0.0076 | 0.0092 | 0.0134 | 0.0185 | 0.0267 | 0.0350 | 45% |
| F–F | 2.706 | 2 | 0.0060 | 0.0069 | 0.0094 | 0.0125 | 0.0177 | 0.0231 | 46% |
| F–F | 2.711 | 2 | 0.0071 | 0.0085 | 0.0123 | 0.0168 | 0.0241 | 0.0317 | 41% |
| F–F | 2.717 | 2 | 0.0063 | 0.0075 | 0.0107 | 0.0145 | 0.0206 | 0.0269 | 36% |
| F–F | 2.756 | 2 | 0.0073 | 0.0087 | 0.0127 | 0.0175 | 0.0252 | 0.0331 | 46% |
| F–F | 2.765 | 2 | 0.0080 | 0.0096 | 0.0141 | 0.0195 | 0.0281 | 0.0370 | 31% |
| F–F | 2.774 | 2 | 0.0066 | 0.0078 | 0.0112 | 0.0153 | 0.0218 | 0.0286 | 37% |
| F–F | 2.785 | 2 | 0.0082 | 0.0099 | 0.0147 | 0.0204 | 0.0295 | 0.0388 | 32% |
| F–F | 2.805 | 2 | 0.0075 | 0.0093 | 0.0138 | 0.0192 | 0.0276 | 0.0363 | 24% |
| F–F | 2.805 | 2 | 0.0068 | 0.0083 | 0.0121 | 0.0165 | 0.0237 | 0.0311 | 32% |
| F–F | 2.805 | 2 | 0.0077 | 0.0095 | 0.0143 | 0.0198 | 0.0286 | 0.0375 | 24% |
| F–F | 2.806 | 2 | 0.0069 | 0.0084 | 0.0123 | 0.0169 | 0.0243 | 0.0318 | 33% |
| F–F | 2.807 | 2 | 0.0061 | 0.0072 | 0.0102 | 0.0137 | 0.0195 | 0.0254 | 32% |
| F–F | 2.823 | 2 | 0.0067 | 0.0085 | 0.0126 | 0.0174 | 0.0251 | 0.0329 | 27% |
| F–F | 2.824 | 2 | 0.0074 | 0.0089 | 0.0131 | 0.0180 | 0.0260 | 0.0341 | 27% |
| F–F | 2.837 | 2 | 0.0079 | 0.0101 | 0.0153 | 0.0213 | 0.0309 | 0.0406 | 30% |
| F–F | 2.848 | 2 | 0.0067 | 0.0085 | 0.0126 | 0.0174 | 0.0251 | 0.0329 | 27% |
| F–F | 2.855 | 2 | 0.0068 | 0.0084 | 0.0124 | 0.0171 | 0.0246 | 0.0322 | 33% |
| F–F | 2.862 | 2 | 0.0072 | 0.0098 | 0.0151 | 0.0212 | 0.0306 | 0.0403 | 28% |
| F–F | 2.881 | 2 | 0.0066 | 0.0088 | 0.0133 | 0.0185 | 0.0266 | 0.0350 | 33% |
| F–F | 2.891 | 2 | 0.0076 | 0.0108 | 0.0173 | 0.0244 | 0.0355 | 0.0468 | 25% |
| F–F | 2.909 | 2 | 0.0081 | 0.0102 | 0.0155 | 0.0216 | 0.0313 | 0.0412 | 18% |
| F–F | 2.918 | 2 | 0.0072 | 0.0093 | 0.0141 | 0.0196 | 0.0282 | 0.0371 | 29% |
| F–F | 2.928 | 2 | 0.0065 | 0.0080 | 0.0117 | 0.0161 | 0.0231 | 0.0302 | 35% |
| F–F | 2.930 | 1 | 0.0099 | 0.0127 | 0.0200 | 0.0282 | 0.0412 | 0.0544 | 26% |
| F–F | 2.943 | 2 | 0.0071 | 0.0101 | 0.0159 | 0.0224 | 0.0325 | 0.0428 | 31% |
| F–F | 2.965 | 2 | 0.0071 | 0.0094 | 0.0144 | 0.0200 | 0.0290 | 0.0381 | 18% |
| F–F | 2.970 | 2 | 0.0063 | 0.0079 | 0.0116 | 0.0159 | 0.0228 | 0.0298 | 30% |
| F–F | 2.986 | 1 | 0.0101 | 0.0134 | 0.0214 | 0.0304 | 0.0444 | 0.0587 | 13% |
| F–F | 2.996 | 2 | 0.0072 | 0.0089 | 0.0132 | 0.0182 | 0.0262 | 0.0344 | 22% |
| F–F | 3.005 | 2 | 0.0082 | 0.0119 | 0.0194 | 0.0276 | 0.0402 | 0.0531 | 25% |
| F–F | 3.030 | 2 | 0.0064 | 0.0080 | 0.0118 | 0.0162 | 0.0233 | 0.0305 | 29% |
| F–F | 3.032 | 2 | 0.0074 | 0.0097 | 0.0148 | 0.0207 | 0.0299 | 0.0393 | 16% |
| F–F | 3.032 | 2 | 0.0078 | 0.0111 | 0.0178 | 0.0251 | 0.0366 | 0.0483 | 20% |
| Pr–F | 2.292 | 2 | 0.0027 | 0.0029 | 0.0035 | 0.0044 | 0.0059 | 0.0076 | 69% |
| Pr–F | 2.307 | 2 | 0.0026 | 0.0028 | 0.0035 | 0.0045 | 0.0061 | 0.0079 | 64% |
| Pr–F | 2.329 | 2 | 0.0028 | 0.0031 | 0.0040 | 0.0051 | 0.0070 | 0.0091 | 61% |
| Pr–F | 2.331 | 2 | 0.0028 | 0.0030 | 0.0039 | 0.0050 | 0.0068 | 0.0088 | 60% |
| Pr–F | 2.349 | 2 | 0.0027 | 0.0030 | 0.0039 | 0.0050 | 0.0069 | 0.0089 | 59% |
| Pr–F | 2.378 | 2 | 0.0030 | 0.0033 | 0.0044 | 0.0057 | 0.0080 | 0.0104 | 57% |
| Pr–F | 2.397 | 2 | 0.0032 | 0.0036 | 0.0048 | 0.0064 | 0.0090 | 0.0117 | 54% |
| Pr–F | 2.725 | 2 | 0.0055 | 0.0079 | 0.0129 | 0.0184 | 0.0270 | 0.0357 | 8% |
| Tb–F | 2.226 | 2 | 0.0027 | 0.0028 | 0.0033 | 0.0042 | 0.0057 | 0.0072 | 68% |
| Tb–F | 2.229 | 2 | 0.0025 | 0.0027 | 0.0033 | 0.0041 | 0.0056 | 0.0072 | 64% |
| Tb–F | 2.244 | 2 | 0.0026 | 0.0028 | 0.0035 | 0.0045 | 0.0062 | 0.0079 | 62% |
| Tb–F | 2.268 | 2 | 0.0026 | 0.0029 | 0.0037 | 0.0047 | 0.0065 | 0.0083 | 60% |
| Tb–F | 2.275 | 2 | 0.0028 | 0.0031 | 0.0040 | 0.0053 | 0.0073 | 0.0094 | 57% |
| Tb–F | 2.300 | 2 | 0.0029 | 0.0032 | 0.0041 | 0.0054 | 0.0075 | 0.0097 | 55% |
| Tb–F | 2.317 | 2 | 0.0031 | 0.0035 | 0.0047 | 0.0063 | 0.0088 | 0.0114 | 52% |
| Tb–F | 2.569 | 2 | 0.0053 | 0.0075 | 0.0122 | 0.0173 | 0.0254 | 0.0335 | 14% |
| Hf–F | 2.025 | 2 | 0.0021 | 0.0022 | 0.0024 | 0.0028 | 0.0037 | 0.0046 | 78% |
| Hf–F | 2.027 | 2 | 0.0021 | 0.0022 | 0.0024 | 0.0029 | 0.0037 | 0.0046 | 77% |
| Hf–F | 2.030 | 2 | 0.0021 | 0.0022 | 0.0024 | 0.0028 | 0.0037 | 0.0046 | 75% |
| Hf–F | 2.031 | 2 | 0.0021 | 0.0022 | 0.0024 | 0.0029 | 0.0037 | 0.0047 | 74% |
| Hf–F | 2.031 | 2 | 0.0021 | 0.0021 | 0.0024 | 0.0028 | 0.0036 | 0.0046 | 75% |
| Hf–F | 2.031 | 2 | 0.0021 | 0.0021 | 0.0024 | 0.0028 | 0.0037 | 0.0046 | 74% |
| Hf–F | 2.036 | 2 | 0.0022 | 0.0022 | 0.0025 | 0.0030 | 0.0039 | 0.0049 | 75% |
| Hf–F | 2.042 | 2 | 0.0022 | 0.0022 | 0.0025 | 0.0030 | 0.0039 | 0.0049 | 74% |
| Hf–F | 2.042 | 2 | 0.0022 | 0.0023 | 0.0025 | 0.0030 | 0.0039 | 0.0049 | 75% |
| Hf–F | 2.043 | 2 | 0.0022 | 0.0023 | 0.0026 | 0.0031 | 0.0040 | 0.0051 | 75% |
| Hf–F | 2.053 | 2 | 0.0022 | 0.0023 | 0.0026 | 0.0031 | 0.0041 | 0.0052 | 73% |
| Hf–F | 2.058 | 2 | 0.0022 | 0.0023 | 0.0026 | 0.0032 | 0.0042 | 0.0053 | 72% |
| Hf–F | 2.140 | 2 | 0.0028 | 0.0030 | 0.0037 | 0.0047 | 0.0065 | 0.0083 | 64% |
| Hf–F | 2.145 | 2 | 0.0028 | 0.0030 | 0.0038 | 0.0048 | 0.0066 | 0.0085 | 62% |

Where a shell is narrow, a measurement sees its thermal σ² and the static variance of its lengths added together. By kind, and split at any gap of over 0.2 Å, these are:

| Pair | Contacts in the primitive cell | Mean length (Å) | Static variance (Å²) | Thermal σ² at 20 K (Å²) | At 300 K | Range of lengths (Å) | Range of σ² at 300 K |
| --- | --- | --- | --- | --- | --- | --- | --- |
| F–F | 112 | 2.748 | 0.0265 | 0.0066 | 0.0156 | 2.419 to 3.032 | 0.0063 to 0.0304 |
| Pr–F from 2.29 Å | 14 | 2.340 | 0.0012 | 0.0028 | 0.0052 | 2.292 to 2.397 | 0.0044 to 0.0064 |
| Pr–F from 2.73 Å | 2 | 2.725 | 0.0000 | 0.0055 | 0.0184 | 2.725 to 2.725 | 0.0184 to 0.0184 |
| Tb–F from 2.23 Å | 14 | 2.266 | 0.0010 | 0.0027 | 0.0049 | 2.226 to 2.317 | 0.0041 to 0.0063 |
| Tb–F from 2.57 Å | 2 | 2.569 | 0.0000 | 0.0053 | 0.0173 | 2.569 to 2.569 | 0.0173 to 0.0173 |
| Hf–F | 28 | 2.052 | 0.0014 | 0.0023 | 0.0032 | 2.025 to 2.145 | 0.0028 to 0.0048 |

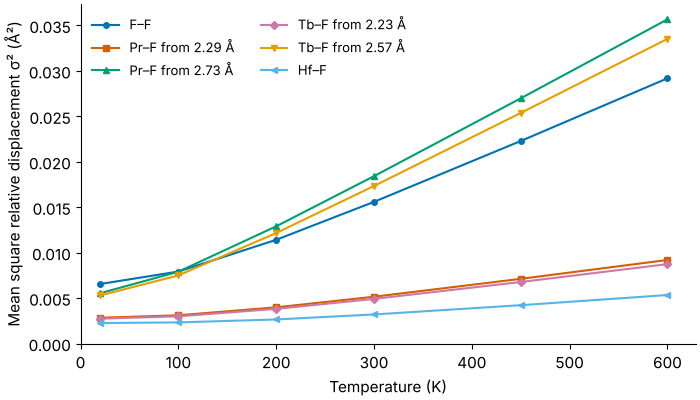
The mean σ² of each kind of near contact in ordering S18. A stiff bond has a small value that rises slowly.

#### Pair distribution

Every pair within 13.5 Å adds a Gaussian of variance σ² at its distance. With ρᵢⱼ(r) the pairs of two elements per Å and per atom, each counted from both of its atoms, ρ the atoms per Å³ and w an element's weight, G(r) = Σ wᵢ·wⱼ·ρᵢⱼ(r)/(⟨w⟩²·r) − 4πr·ρ. Here ρ = 1/13.942. For X-rays w is taken as the atomic number, and for neutrons it is the natural element's scattering length in pymatgen's table. At 300 K, in 1/Å²:

| r (Å) | X-rays | neutrons |
| --- | --- | --- |
| 1.20 | −1.08 | −1.08 |
| 1.30 | −1.17 | −1.17 |
| 1.40 | −1.26 | −1.26 |
| 1.50 | −1.35 | −1.35 |
| 1.60 | −1.44 | −1.44 |
| 1.70 | −1.53 | −1.53 |
| 1.80 | −1.62 | −1.62 |
| 1.90 | −1.41 | −1.44 |
| 2.00 | 3.52 | 3.09 |
| 2.10 | 2.25 | 1.92 |
| 2.20 | 0.72 | 0.50 |
| 2.30 | 1.63 | 1.18 |
| 2.40 | −0.12 | 0.38 |
| 2.50 | −1.29 | 0.83 |
| 2.60 | −1.39 | 1.64 |
| 2.70 | −1.51 | 1.50 |
| 2.80 | −1.75 | 0.98 |
| 2.90 | −2.01 | 0.34 |
| 3.00 | −2.25 | −0.40 |
| 3.10 | −2.44 | −1.11 |
| 3.20 | −2.56 | −1.63 |
| 3.30 | −2.61 | −1.88 |
| 3.40 | −2.59 | −1.86 |
| 3.50 | −2.47 | −1.65 |
| 3.60 | −1.96 | −1.42 |
| 3.70 | −0.12 | −1.06 |
| 3.80 | 0.93 | −0.61 |
| 3.90 | −0.03 | 0.08 |
| 4.00 | −0.38 | 0.59 |
| 4.10 | 3.29 | 0.80 |
| 4.20 | 12.45 | 1.97 |
| 4.30 | 9.03 | 1.40 |
| 4.40 | 0.68 | 0.14 |
| 4.50 | −0.78 | −0.02 |
| 4.60 | 0.85 | 0.60 |
| 4.70 | 1.53 | 1.30 |
| 4.80 | 0.61 | 1.41 |
| 4.90 | −1.07 | 0.70 |
| 5.00 | −2.27 | −0.11 |
| 5.10 | −2.76 | −0.51 |
| 5.20 | −2.58 | −0.60 |
| 5.30 | −0.66 | −0.43 |
| 5.40 | 0.94 | −0.31 |
| 5.50 | −0.52 | −0.54 |
| 5.60 | −1.25 | −0.54 |
| 5.70 | −0.94 | −0.34 |
| 5.80 | −0.24 | 0.03 |
| 5.90 | 0.57 | 0.44 |
| 6.00 | 1.06 | 0.56 |
| 6.10 | 1.04 | 0.49 |
| 6.20 | 1.00 | 0.41 |
| 6.30 | 0.36 | 0.09 |
| 6.40 | −0.49 | −0.20 |
| 6.50 | −0.57 | −0.15 |
| 6.60 | −1.25 | −0.13 |
| 6.70 | −2.67 | −0.46 |
| 6.80 | −3.18 | −0.88 |
| 6.90 | −2.48 | −1.03 |
| 7.00 | −0.39 | −0.49 |
| 7.10 | 1.44 | 0.24 |
| 7.20 | 0.45 | 0.25 |
| 7.30 | −0.62 | −0.14 |
| 7.40 | −1.07 | −0.47 |
| 7.50 | −0.94 | −0.50 |
| 7.60 | −0.01 | −0.30 |
| 7.70 | 0.74 | −0.07 |
| 7.80 | 1.41 | 0.28 |
| 7.90 | 1.43 | 0.53 |
| 8.00 | 2.37 | 0.75 |

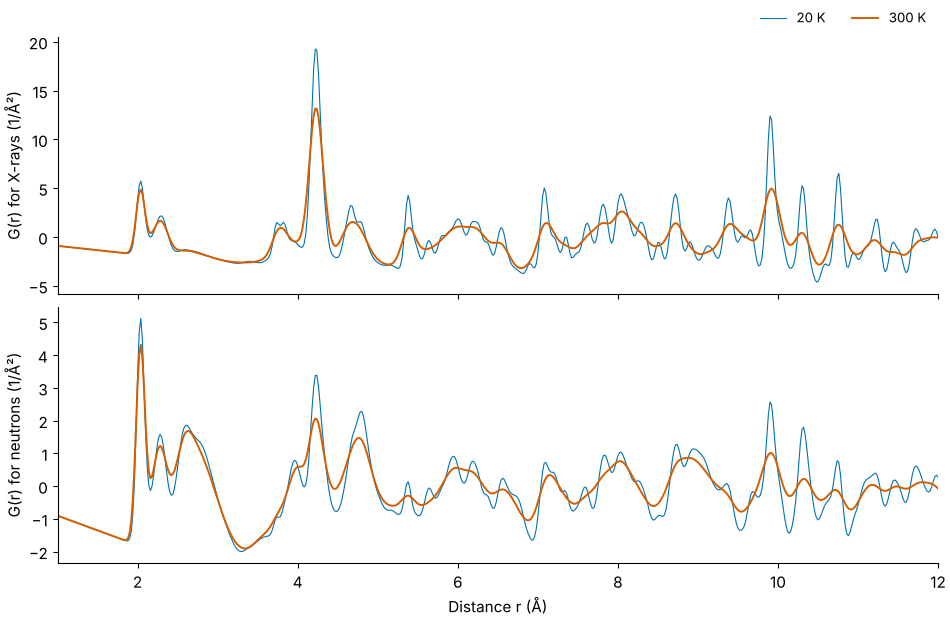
The reduced pair distribution function of ordering S18 at 20 and 300 K, weighted for X-rays and for neutrons. The peaks' widths come from harmonic vibration alone, with no instrument's blur.

#### Kinetic energies and isotopes

An atom's kinetic energy K is half of its share of every mode's energy, and its mean force constant is its mass times its mean square angular frequency. K exceeds the classical 3kT/2 by an amount that, when hot, goes as the force constant over the mass, so among one element's sites the stiffest draws the heavy isotopes most. Modes too soft to count elsewhere are given their classical energy here. For a nominal isotope one unit heavier than the element's mean mass m, whether or not it has one, ln β = (K/kT − 3/2)/(m + 1), to first order in the mass. For the first site below at 300 K that is (46.635/25.852 − 1.5)/(19.00 + 1) = 15.20×10⁻³. Between two phases at equilibrium the difference of their 1000 ln β is the vibrational part of the fractionation, per thousand. In the heaviest elements the nucleus's size matters more.

| Element | Atoms | Nearest neighbour (Å) | K at 20 K (meV) | K at 300 K | K at 600 K | Force constant (N/m) | 1000 ln β at 300 K | At 600 K |
| --- | --- | --- | --- | --- | --- | --- | --- | --- |
| F | 2 | 2.031 | 27.645 | 46.635 | 81.710 | 128 | 15.20 | 4.02 |
| F | 2 | 2.036 | 29.674 | 47.512 | 82.157 | 141 | 16.89 | 4.45 |
| F | 2 | 2.043 | 27.888 | 46.483 | 81.604 | 124 | 14.90 | 3.91 |
| F | 2 | 2.042 | 28.441 | 46.755 | 81.753 | 129 | 15.43 | 4.06 |
| F | 2 | 2.145 | 27.150 | 45.727 | 81.172 | 110 | 13.44 | 3.50 |
| F | 2 | 2.058 | 27.661 | 46.502 | 81.623 | 125 | 14.94 | 3.93 |
| F | 2 | 2.031 | 27.460 | 46.493 | 81.632 | 125 | 14.92 | 3.94 |
| F | 2 | 2.027 | 27.386 | 46.467 | 81.615 | 125 | 14.87 | 3.93 |
| F | 2 | 2.053 | 26.767 | 46.153 | 81.438 | 119 | 14.26 | 3.75 |
| F | 2 | 2.030 | 26.812 | 46.234 | 81.493 | 121 | 14.42 | 3.81 |
| F | 2 | 2.042 | 30.244 | 47.730 | 82.273 | 145 | 17.31 | 4.56 |
| F | 2 | 2.031 | 28.436 | 47.009 | 81.915 | 134 | 15.92 | 4.22 |
| F | 2 | 2.140 | 27.554 | 45.955 | 81.294 | 114 | 13.88 | 3.62 |
| F | 2 | 2.025 | 27.753 | 46.548 | 81.655 | 126 | 15.03 | 3.96 |
| Pr | 2 | 2.292 | 14.377 | 40.976 | 78.678 | 253 | 0.60 | 0.15 |
| Tb | 2 | 2.226 | 13.960 | 40.851 | 78.613 | 268 | 0.50 | 0.13 |
| Hf | 2 | 2.027 | 16.652 | 42.081 | 79.267 | 490 | 0.71 | 0.18 |
| Hf | 2 | 2.025 | 16.642 | 42.090 | 79.272 | 492 | 0.71 | 0.18 |

### Ordering S16

The phonons are the learned potential's, from a supercell of 432 atoms and a mesh of 12×6×6 wave vectors. Distances are those of its static structure, with no thermal expansion.

#### Near contacts

Each row is a set of contacts that symmetry makes equal, in the first shell of its two elements. Two elements are listed if their shortest distance is within 1.25 times the larger of their nearest-neighbour distances. A shell ends at the widest gap in their distances that begins within 1.35 times the shortest. σ² is in Å². The last column is the share of the two atoms' separate motion at 300 K that their moving together removes.

| Pair | Length (Å) | In the primitive cell | σ² at 20 K | σ² at 100 K | σ² at 200 K | σ² at 300 K | σ² at 450 K | σ² at 600 K | Correlation |
| --- | --- | --- | --- | --- | --- | --- | --- | --- | --- |
| F–F | 2.436 | 2 | 0.0044 | 0.0045 | 0.0053 | 0.0064 | 0.0086 | 0.0109 | 68% |
| F–F | 2.436 | 2 | 0.0044 | 0.0046 | 0.0054 | 0.0066 | 0.0089 | 0.0113 | 69% |
| F–F | 2.499 | 2 | 0.0053 | 0.0056 | 0.0070 | 0.0091 | 0.0125 | 0.0162 | 77% |
| F–F | 2.521 | 2 | 0.0054 | 0.0058 | 0.0074 | 0.0096 | 0.0134 | 0.0173 | 70% |
| F–F | 2.549 | 2 | 0.0052 | 0.0056 | 0.0072 | 0.0093 | 0.0129 | 0.0167 | 60% |
| F–F | 2.551 | 2 | 0.0052 | 0.0057 | 0.0073 | 0.0094 | 0.0131 | 0.0169 | 62% |
| F–F | 2.556 | 2 | 0.0054 | 0.0059 | 0.0075 | 0.0098 | 0.0136 | 0.0176 | 66% |
| F–F | 2.560 | 2 | 0.0056 | 0.0060 | 0.0077 | 0.0100 | 0.0139 | 0.0180 | 64% |
| F–F | 2.560 | 2 | 0.0057 | 0.0061 | 0.0078 | 0.0101 | 0.0140 | 0.0182 | 67% |
| F–F | 2.566 | 2 | 0.0057 | 0.0062 | 0.0082 | 0.0108 | 0.0151 | 0.0197 | 75% |
| F–F | 2.570 | 2 | 0.0055 | 0.0058 | 0.0074 | 0.0096 | 0.0133 | 0.0173 | 60% |
| F–F | 2.571 | 2 | 0.0057 | 0.0062 | 0.0080 | 0.0105 | 0.0147 | 0.0191 | 78% |
| F–F | 2.580 | 2 | 0.0058 | 0.0063 | 0.0083 | 0.0110 | 0.0153 | 0.0199 | 78% |
| F–F | 2.595 | 2 | 0.0056 | 0.0060 | 0.0077 | 0.0100 | 0.0139 | 0.0179 | 53% |
| F–F | 2.601 | 2 | 0.0056 | 0.0061 | 0.0079 | 0.0104 | 0.0144 | 0.0187 | 58% |
| F–F | 2.605 | 2 | 0.0058 | 0.0066 | 0.0090 | 0.0120 | 0.0169 | 0.0220 | 67% |
| F–F | 2.649 | 2 | 0.0064 | 0.0074 | 0.0102 | 0.0138 | 0.0196 | 0.0256 | 54% |
| F–F | 2.657 | 2 | 0.0059 | 0.0070 | 0.0098 | 0.0132 | 0.0188 | 0.0245 | 54% |
| F–F | 2.664 | 2 | 0.0059 | 0.0067 | 0.0092 | 0.0123 | 0.0173 | 0.0226 | 50% |
| F–F | 2.665 | 2 | 0.0073 | 0.0088 | 0.0127 | 0.0175 | 0.0251 | 0.0329 | 49% |
| F–F | 2.665 | 2 | 0.0057 | 0.0063 | 0.0084 | 0.0112 | 0.0157 | 0.0204 | 53% |
| F–F | 2.680 | 2 | 0.0059 | 0.0067 | 0.0090 | 0.0120 | 0.0170 | 0.0221 | 49% |
| F–F | 2.691 | 2 | 0.0061 | 0.0069 | 0.0095 | 0.0128 | 0.0181 | 0.0235 | 49% |
| F–F | 2.714 | 2 | 0.0070 | 0.0084 | 0.0122 | 0.0167 | 0.0240 | 0.0314 | 52% |
| F–F | 2.723 | 2 | 0.0058 | 0.0065 | 0.0088 | 0.0116 | 0.0164 | 0.0213 | 48% |
| F–F | 2.727 | 2 | 0.0078 | 0.0096 | 0.0143 | 0.0199 | 0.0286 | 0.0377 | 48% |
| F–F | 2.731 | 2 | 0.0079 | 0.0094 | 0.0139 | 0.0192 | 0.0276 | 0.0363 | 38% |
| F–F | 2.741 | 2 | 0.0074 | 0.0091 | 0.0134 | 0.0185 | 0.0267 | 0.0351 | 42% |
| F–F | 2.745 | 2 | 0.0063 | 0.0075 | 0.0107 | 0.0146 | 0.0208 | 0.0272 | 35% |
| F–F | 2.779 | 2 | 0.0068 | 0.0081 | 0.0117 | 0.0160 | 0.0229 | 0.0301 | 39% |
| F–F | 2.795 | 1 | 0.0063 | 0.0079 | 0.0114 | 0.0156 | 0.0223 | 0.0292 | 32% |
| F–F | 2.805 | 2 | 0.0076 | 0.0094 | 0.0141 | 0.0196 | 0.0283 | 0.0372 | 25% |
| F–F | 2.806 | 2 | 0.0077 | 0.0096 | 0.0144 | 0.0200 | 0.0288 | 0.0379 | 33% |
| F–F | 2.808 | 2 | 0.0068 | 0.0084 | 0.0123 | 0.0169 | 0.0242 | 0.0318 | 34% |
| F–F | 2.813 | 2 | 0.0073 | 0.0088 | 0.0128 | 0.0176 | 0.0253 | 0.0331 | 27% |
| F–F | 2.816 | 2 | 0.0065 | 0.0087 | 0.0132 | 0.0182 | 0.0263 | 0.0345 | 39% |
| F–F | 2.823 | 2 | 0.0083 | 0.0102 | 0.0153 | 0.0213 | 0.0308 | 0.0405 | 25% |
| F–F | 2.828 | 2 | 0.0067 | 0.0086 | 0.0129 | 0.0178 | 0.0256 | 0.0336 | 23% |
| F–F | 2.828 | 2 | 0.0071 | 0.0097 | 0.0150 | 0.0210 | 0.0304 | 0.0400 | 31% |
| F–F | 2.829 | 2 | 0.0070 | 0.0090 | 0.0136 | 0.0188 | 0.0271 | 0.0357 | 29% |
| F–F | 2.835 | 2 | 0.0066 | 0.0081 | 0.0119 | 0.0163 | 0.0233 | 0.0306 | 33% |
| F–F | 2.836 | 2 | 0.0081 | 0.0105 | 0.0161 | 0.0226 | 0.0327 | 0.0431 | 21% |
| F–F | 2.852 | 1 | 0.0058 | 0.0069 | 0.0094 | 0.0126 | 0.0179 | 0.0233 | 30% |
| F–F | 2.860 | 2 | 0.0070 | 0.0088 | 0.0131 | 0.0181 | 0.0261 | 0.0343 | 31% |
| F–F | 2.883 | 2 | 0.0070 | 0.0092 | 0.0140 | 0.0194 | 0.0281 | 0.0369 | 26% |
| F–F | 2.939 | 2 | 0.0083 | 0.0108 | 0.0166 | 0.0234 | 0.0339 | 0.0447 | 20% |
| F–F | 2.947 | 2 | 0.0072 | 0.0095 | 0.0145 | 0.0202 | 0.0292 | 0.0384 | 28% |
| F–F | 2.950 | 2 | 0.0071 | 0.0091 | 0.0136 | 0.0189 | 0.0272 | 0.0358 | 19% |
| F–F | 2.950 | 2 | 0.0099 | 0.0129 | 0.0205 | 0.0290 | 0.0424 | 0.0560 | 20% |
| F–F | 2.954 | 2 | 0.0065 | 0.0084 | 0.0124 | 0.0172 | 0.0246 | 0.0323 | 30% |
| F–F | 2.970 | 2 | 0.0080 | 0.0119 | 0.0192 | 0.0273 | 0.0399 | 0.0527 | 24% |
| F–F | 2.979 | 2 | 0.0064 | 0.0079 | 0.0115 | 0.0158 | 0.0226 | 0.0296 | 32% |
| F–F | 2.987 | 2 | 0.0078 | 0.0109 | 0.0174 | 0.0245 | 0.0357 | 0.0470 | 23% |
| F–F | 2.994 | 2 | 0.0072 | 0.0091 | 0.0135 | 0.0187 | 0.0270 | 0.0355 | 20% |
| F–F | 3.016 | 2 | 0.0071 | 0.0102 | 0.0162 | 0.0227 | 0.0330 | 0.0435 | 27% |
| F–F | 3.039 | 2 | 0.0062 | 0.0077 | 0.0111 | 0.0152 | 0.0217 | 0.0284 | 30% |
| F–F | 3.050 | 2 | 0.0084 | 0.0128 | 0.0211 | 0.0301 | 0.0441 | 0.0582 | 22% |
| F–F | 3.076 | 2 | 0.0063 | 0.0079 | 0.0116 | 0.0159 | 0.0228 | 0.0299 | 29% |
| F–F | 3.086 | 2 | 0.0077 | 0.0104 | 0.0160 | 0.0225 | 0.0326 | 0.0429 | 19% |
| F–F | 3.107 | 2 | 0.0102 | 0.0151 | 0.0250 | 0.0359 | 0.0526 | 0.0697 | 5% |
| F–F | 3.115 | 1 | 0.0113 | 0.0196 | 0.0340 | 0.0493 | 0.0728 | 0.0965 | 1% |
| F–F | 3.162 | 2 | 0.0111 | 0.0182 | 0.0312 | 0.0451 | 0.0665 | 0.0881 | 0% |
| F–F | 3.209 | 2 | 0.0074 | 0.0099 | 0.0154 | 0.0215 | 0.0312 | 0.0411 | 18% |
| F–F | 3.213 | 1 | 0.0097 | 0.0132 | 0.0212 | 0.0302 | 0.0441 | 0.0582 | 9% |
| Pr–F | 2.302 | 2 | 0.0028 | 0.0029 | 0.0036 | 0.0045 | 0.0061 | 0.0079 | 67% |
| Pr–F | 2.314 | 2 | 0.0027 | 0.0029 | 0.0036 | 0.0046 | 0.0064 | 0.0082 | 64% |
| Pr–F | 2.328 | 2 | 0.0028 | 0.0030 | 0.0038 | 0.0049 | 0.0068 | 0.0088 | 62% |
| Pr–F | 2.335 | 2 | 0.0028 | 0.0031 | 0.0040 | 0.0052 | 0.0072 | 0.0092 | 60% |
| Pr–F | 2.345 | 2 | 0.0027 | 0.0030 | 0.0038 | 0.0049 | 0.0067 | 0.0087 | 57% |
| Pr–F | 2.368 | 2 | 0.0029 | 0.0033 | 0.0042 | 0.0055 | 0.0077 | 0.0100 | 56% |
| Pr–F | 2.407 | 2 | 0.0032 | 0.0037 | 0.0049 | 0.0065 | 0.0091 | 0.0118 | 54% |
| Pr–F | 2.626 | 2 | 0.0049 | 0.0065 | 0.0102 | 0.0144 | 0.0210 | 0.0276 | 20% |
| Tb–F | 2.216 | 2 | 0.0026 | 0.0027 | 0.0032 | 0.0040 | 0.0054 | 0.0069 | 70% |
| Tb–F | 2.224 | 2 | 0.0025 | 0.0026 | 0.0032 | 0.0041 | 0.0055 | 0.0071 | 64% |
| Tb–F | 2.247 | 2 | 0.0026 | 0.0029 | 0.0036 | 0.0046 | 0.0063 | 0.0081 | 60% |
| Tb–F | 2.265 | 2 | 0.0026 | 0.0029 | 0.0037 | 0.0047 | 0.0065 | 0.0083 | 62% |
| Tb–F | 2.274 | 2 | 0.0028 | 0.0031 | 0.0040 | 0.0052 | 0.0072 | 0.0093 | 59% |
| Tb–F | 2.299 | 2 | 0.0029 | 0.0032 | 0.0042 | 0.0054 | 0.0076 | 0.0098 | 57% |
| Tb–F | 2.308 | 2 | 0.0031 | 0.0035 | 0.0047 | 0.0062 | 0.0087 | 0.0112 | 54% |
| Tb–F | 2.656 | 2 | 0.0059 | 0.0091 | 0.0153 | 0.0221 | 0.0325 | 0.0430 | 4% |
| Hf–F | 2.023 | 2 | 0.0021 | 0.0022 | 0.0024 | 0.0028 | 0.0036 | 0.0046 | 78% |
| Hf–F | 2.023 | 2 | 0.0021 | 0.0021 | 0.0023 | 0.0028 | 0.0036 | 0.0045 | 75% |
| Hf–F | 2.024 | 2 | 0.0021 | 0.0022 | 0.0024 | 0.0028 | 0.0037 | 0.0046 | 78% |
| Hf–F | 2.027 | 2 | 0.0021 | 0.0022 | 0.0024 | 0.0028 | 0.0037 | 0.0046 | 76% |
| Hf–F | 2.036 | 2 | 0.0021 | 0.0022 | 0.0024 | 0.0028 | 0.0037 | 0.0046 | 73% |
| Hf–F | 2.039 | 2 | 0.0021 | 0.0022 | 0.0024 | 0.0029 | 0.0038 | 0.0048 | 76% |
| Hf–F | 2.039 | 2 | 0.0022 | 0.0022 | 0.0025 | 0.0029 | 0.0038 | 0.0048 | 77% |
| Hf–F | 2.042 | 2 | 0.0022 | 0.0023 | 0.0026 | 0.0031 | 0.0040 | 0.0050 | 74% |
| Hf–F | 2.042 | 2 | 0.0022 | 0.0023 | 0.0025 | 0.0030 | 0.0040 | 0.0050 | 74% |
| Hf–F | 2.043 | 2 | 0.0022 | 0.0022 | 0.0025 | 0.0030 | 0.0039 | 0.0050 | 76% |
| Hf–F | 2.052 | 2 | 0.0022 | 0.0023 | 0.0026 | 0.0031 | 0.0041 | 0.0052 | 74% |
| Hf–F | 2.054 | 2 | 0.0022 | 0.0023 | 0.0026 | 0.0031 | 0.0041 | 0.0052 | 72% |
| Hf–F | 2.143 | 2 | 0.0028 | 0.0030 | 0.0038 | 0.0048 | 0.0066 | 0.0085 | 64% |
| Hf–F | 2.149 | 2 | 0.0029 | 0.0031 | 0.0039 | 0.0050 | 0.0068 | 0.0088 | 62% |

Where a shell is narrow, a measurement sees its thermal σ² and the static variance of its lengths added together. By kind, and split at any gap of over 0.2 Å, these are:

| Pair | Contacts in the primitive cell | Mean length (Å) | Static variance (Å²) | Thermal σ² at 20 K (Å²) | At 300 K | Range of lengths (Å) | Range of σ² at 300 K |
| --- | --- | --- | --- | --- | --- | --- | --- |
| F–F | 124 | 2.786 | 0.0374 | 0.0068 | 0.0173 | 2.436 to 3.213 | 0.0064 to 0.0493 |
| Pr–F from 2.30 Å | 14 | 2.343 | 0.0011 | 0.0028 | 0.0052 | 2.302 to 2.407 | 0.0045 to 0.0065 |
| Pr–F from 2.63 Å | 2 | 2.626 | 0.0000 | 0.0049 | 0.0144 | 2.626 to 2.626 | 0.0144 to 0.0144 |
| Tb–F from 2.22 Å | 14 | 2.262 | 0.0011 | 0.0027 | 0.0049 | 2.216 to 2.308 | 0.0040 to 0.0062 |
| Tb–F from 2.66 Å | 2 | 2.656 | 0.0000 | 0.0059 | 0.0221 | 2.656 to 2.656 | 0.0221 to 0.0221 |
| Hf–F | 28 | 2.053 | 0.0015 | 0.0023 | 0.0032 | 2.023 to 2.149 | 0.0028 to 0.0050 |

#### Pair distribution

Every pair within 13.5 Å adds a Gaussian of variance σ² at its distance. With ρᵢⱼ(r) the pairs of two elements per Å and per atom, each counted from both of its atoms, ρ the atoms per Å³ and w an element's weight, G(r) = Σ wᵢ·wⱼ·ρᵢⱼ(r)/(⟨w⟩²·r) − 4πr·ρ. Here ρ = 1/13.954. For X-rays w is taken as the atomic number, and for neutrons it is the natural element's scattering length in pymatgen's table. At 300 K, in 1/Å²:

| r (Å) | X-rays | neutrons |
| --- | --- | --- |
| 1.20 | −1.08 | −1.08 |
| 1.30 | −1.17 | −1.17 |
| 1.40 | −1.26 | −1.26 |
| 1.50 | −1.35 | −1.35 |
| 1.60 | −1.44 | −1.44 |
| 1.70 | −1.53 | −1.53 |
| 1.80 | −1.62 | −1.62 |
| 1.90 | −1.40 | −1.43 |
| 2.00 | 3.54 | 3.11 |
| 2.10 | 2.21 | 1.89 |
| 2.20 | 0.76 | 0.55 |
| 2.30 | 1.58 | 1.13 |
| 2.40 | −0.14 | 0.35 |
| 2.50 | −1.29 | 0.81 |
| 2.60 | −1.35 | 1.64 |
| 2.70 | −1.49 | 1.51 |
| 2.80 | −1.76 | 0.98 |
| 2.90 | −2.03 | 0.33 |
| 3.00 | −2.26 | −0.42 |
| 3.10 | −2.45 | −1.14 |
| 3.20 | −2.59 | −1.68 |
| 3.30 | −2.66 | −1.93 |
| 3.40 | −2.66 | −1.89 |
| 3.50 | −2.51 | −1.65 |
| 3.60 | −1.99 | −1.34 |
| 3.70 | −0.21 | −0.92 |
| 3.80 | 1.31 | −0.43 |
| 3.90 | −0.06 | 0.12 |
| 4.00 | −0.27 | 0.62 |
| 4.10 | 3.42 | 0.80 |
| 4.20 | 11.72 | 1.78 |
| 4.30 | 9.41 | 1.39 |
| 4.40 | 0.73 | 0.17 |
| 4.50 | −1.00 | −0.01 |
| 4.60 | 0.63 | 0.60 |
| 4.70 | 1.88 | 1.31 |
| 4.80 | 0.71 | 1.30 |
| 4.90 | −0.97 | 0.64 |
| 5.00 | −2.23 | −0.08 |
| 5.10 | −2.81 | −0.46 |
| 5.20 | −2.53 | −0.54 |
| 5.30 | −0.53 | −0.39 |
| 5.40 | 0.90 | −0.36 |
| 5.50 | −0.16 | −0.55 |
| 5.60 | −1.04 | −0.51 |
| 5.70 | −1.24 | −0.31 |
| 5.80 | −0.58 | −0.02 |
| 5.90 | 0.32 | 0.27 |
| 6.00 | 0.66 | 0.46 |
| 6.10 | 0.89 | 0.58 |
| 6.20 | 1.37 | 0.49 |
| 6.30 | 0.73 | 0.14 |
| 6.40 | −0.43 | −0.05 |
| 6.50 | −0.67 | −0.02 |
| 6.60 | −1.31 | −0.14 |
| 6.70 | −2.57 | −0.51 |
| 6.80 | −3.08 | −0.93 |
| 6.90 | −2.45 | −1.00 |
| 7.00 | −0.49 | −0.44 |
| 7.10 | 1.56 | 0.23 |
| 7.20 | 0.77 | 0.23 |
| 7.30 | −0.59 | −0.24 |
| 7.40 | −1.24 | −0.68 |
| 7.50 | −1.15 | −0.70 |
| 7.60 | −0.36 | −0.36 |
| 7.70 | 0.55 | 0.02 |
| 7.80 | 1.19 | 0.32 |
| 7.90 | 1.60 | 0.61 |
| 8.00 | 2.34 | 0.87 |

#### Kinetic energies and isotopes

An atom's kinetic energy K is half of its share of every mode's energy, and its mean force constant is its mass times its mean square angular frequency. K exceeds the classical 3kT/2 by an amount that, when hot, goes as the force constant over the mass, so among one element's sites the stiffest draws the heavy isotopes most. Modes too soft to count elsewhere are given their classical energy here. For a nominal isotope one unit heavier than the element's mean mass m, whether or not it has one, ln β = (K/kT − 3/2)/(m + 1), to first order in the mass. For the first site below at 300 K that is (46.932/25.852 − 1.5)/(19.00 + 1) = 15.77×10⁻³. Between two phases at equilibrium the difference of their 1000 ln β is the vibrational part of the fractionation, per thousand. In the heaviest elements the nucleus's size matters more.

| Element | Atoms | Nearest neighbour (Å) | K at 20 K (meV) | K at 300 K | K at 600 K | Force constant (N/m) | 1000 ln β at 300 K | At 600 K |
| --- | --- | --- | --- | --- | --- | --- | --- | --- |
| F | 2 | 2.036 | 28.302 | 46.932 | 81.872 | 133 | 15.77 | 4.17 |
| F | 2 | 2.042 | 29.457 | 47.370 | 82.077 | 139 | 16.62 | 4.37 |
| F | 2 | 2.042 | 27.795 | 46.523 | 81.630 | 125 | 14.98 | 3.94 |
| F | 2 | 2.043 | 28.350 | 46.703 | 81.724 | 128 | 15.33 | 4.03 |
| F | 2 | 2.143 | 27.227 | 45.778 | 81.199 | 111 | 13.54 | 3.52 |
| F | 2 | 2.052 | 27.098 | 46.259 | 81.492 | 121 | 14.47 | 3.81 |
| F | 2 | 2.039 | 27.123 | 46.326 | 81.541 | 122 | 14.60 | 3.85 |
| F | 2 | 2.024 | 27.336 | 46.453 | 81.608 | 125 | 14.85 | 3.92 |
| F | 2 | 2.023 | 27.914 | 46.630 | 81.700 | 127 | 15.19 | 4.01 |
| F | 2 | 2.054 | 27.453 | 46.455 | 81.602 | 124 | 14.85 | 3.91 |
| F | 2 | 2.023 | 27.145 | 46.408 | 81.590 | 124 | 14.76 | 3.90 |
| F | 2 | 2.027 | 27.842 | 46.754 | 81.775 | 130 | 15.43 | 4.08 |
| F | 2 | 2.039 | 30.376 | 47.827 | 82.329 | 147 | 17.50 | 4.62 |
| F | 2 | 2.149 | 27.209 | 45.785 | 81.204 | 111 | 13.55 | 3.53 |
| Pr | 2 | 2.302 | 14.502 | 40.995 | 78.687 | 255 | 0.60 | 0.15 |
| Tb | 2 | 2.216 | 13.928 | 40.857 | 78.617 | 269 | 0.50 | 0.13 |
| Hf | 2 | 2.023 | 16.652 | 42.083 | 79.268 | 491 | 0.71 | 0.18 |
| Hf | 2 | 2.023 | 16.644 | 42.092 | 79.273 | 492 | 0.71 | 0.18 |

### Limits

As a test, six supercells were drawn from the harmonic phonons' own distribution of displacements, with zero-point motion. This is the rms force that the harmonic constants miss in them, as a share of the whole, at the first of 100, 300 and 600 K where it passes 40%. A large share need not shift an element's mean frequency much.

| T (K) | All atoms of ordering S16 | F | Pr | Tb | Hf |
| --- | --- | --- | --- | --- | --- |
| 600 | 36% | 37% | 38% | 41% | 34% |

The motion is harmonic, so the peaks are symmetric. These values have no error bar of their own. With the force constants interpolated between the supercell's own wave vectors, ordering S16 has imaginary modes down to 0.18i THz, which are left out of any sum that meets them. At q = (−1/30, 1/10, 1/10) in the conventional cell's reciprocal axes, interpolation gives 0.18i THz, and a supercell that holds that wave vector gives 0.31 THz. So that mode is an artefact of the interpolation. For Tb in ordering S16 41% of the rms force isn't harmonic at 600 K, so that element's motion is rough from there. No separate long-range electric term is added to the phonons, so the splitting of longitudinal from transverse optical modes is missing at Γ and rough near it. The F–F shell has no clear end, as the next distance after 3.032 Å is 3.095 Å. A shell ends at the widest gap in its distances that begins within 1.35 times the shortest. For loose contacts a small change of structure can move that end far, so their counts and means can't be compared between polymorphs. The F–F contacts stop at 3.032 Å, and the next is at 3.095 Å.

## Optical properties of TbPrHf2F14 in polymorph F2

Values are weighted means over 2 orderings of this polymorph, ordering S18 (C2) (72%) and ordering S16 (P-1) (28%), which together stand for 100% of its weight at 300 K. Each one's share includes the orderings that it stands for, which have no DFT of their own.

### Ordering S18 (C2)

#### Set-up

The cell has 36 atoms, and these vectors in Å, which fix the axes x, y and z and all fractional coordinates: a₁ = (0.0000, -5.3940, 0.0000); a₂ = (-9.4862, 2.6970, 0.0062); a₃ = (-1.6642, 2.6970, -9.6756). The 4f electrons of Tb and Pr are kept in the core, so their levels, moments and transitions are left out. The ground state is that of r²SCAN+rVV10 in VASP, at 600 eV on a 5×3×3 mesh, with 284 valence electrons.

```
       N       E                     dE             d eps       ncg     rms          rms(c)
DAV:   1    -0.543331363941E+03   -0.54333E+03   -0.12187E+01 10425   0.146E+01    0.832E+01
DAV:   2    -0.542953912837E+03    0.37745E+00   -0.16129E+00 12216   0.749E+00    0.526E+01
DAV:   3    -0.542959256934E+03   -0.53441E-02   -0.49020E-01 12135   0.285E+00    0.174E+00
DAV:   4    -0.542935193885E+03    0.24063E-01   -0.15565E-01 12297   0.235E+00    0.151E+00
DAV:   5    -0.542934815730E+03    0.37815E-03   -0.12903E-02 12522   0.619E-01    0.148E+00
DAV:   6    -0.542934752889E+03    0.62841E-04   -0.85188E-04 13503   0.186E-01    0.113E-01
DAV:   7    -0.542934740268E+03    0.12621E-04   -0.77669E-05 10137   0.687E-02    0.447E-02
DAV:   8    -0.542934736302E+03    0.39659E-05   -0.18269E-05  6645   0.324E-02
   1 F= -.54293474E+03 E0= -.54293474E+03  d E =-.146848E-24
```

Its density was then held while many empty bands were found on other meshes. ε₂ is the sum of the squared dipoles of all the vertical transitions at each energy, integrated by tetrahedra, and ε₁ follows from it by the Kramers–Kronig relation. This treats electrons and holes as independent, so it has no excitons, no local fields and no transitions that need a phonon. These are the optical run's main settings.

```
ENCUT = 600
NBANDS = 291
ISMEAR = -5
SIGMA = 0.03
METAGGA = R2SCAN
LUSE_VDW = True
BPARAM = 11.95
CPARAM = 0.0093
ICHARG = 11
LOPTICS = True
OMEGAMAX = 120
NEDOS = 12001
CSHIFT = 1e-06
```

#### Convergence

On the 4×2×2 mesh VASP's real part begins with the static tensor:

```
  frequency dependent      REAL DIELECTRIC FUNCTION (independent particle, no local field effects) density-density
     E(ev)        X           Y           Z          XY          YZ          ZX
    0.000000    2.351066    2.325672    2.334879    0.000000    0.000000   -0.015879
```

On the 5×3×3 mesh VASP's real part begins with the static tensor:

```
  frequency dependent      REAL DIELECTRIC FUNCTION (independent particle, no local field effects) density-density
     E(ev)        X           Y           Z          XY          YZ          ZX
    0.000000    2.352649    2.326908    2.336668    0.000000    0.000000   -0.016039
```

| Mesh | Distinct points | Bands | Complete to (eV) | Least direct gap (eV) | ε₁(0) along x | Along y | Along z | Mean |
| --- | --- | --- | --- | --- | --- | --- | --- | --- |
| 4×2×2 | 10 | 300 | 29.04 | 7.739 | 2.351 | 2.326 | 2.335 | 2.337 |
| 5×3×3 | 23 | 300 | 29.05 | 7.739 | 2.353 | 2.327 | 2.337 | 2.339 |

A run is complete up to its top band's lowest level, measured from the valence top. VASP rounds the number of bands up to suit its processors, so two meshes can have unlike numbers. The finer mesh is the one used from here on. As a check, the static limit was also summed directly from the dipoles at the mesh's points, as ε = 1 + (8π e²/V) Σ w r²/ΔE, where r² is the squared dipole as a mean over x, y and z, with e² = 14.400 eV Å, V = 495.14 Å³ and w each point's weight with its spins. That gives 2.336, against 2.339 from VASP. Up to 27 eV, where both runs are complete, this sum is 2.192 on the coarser mesh and 2.192 on the finer. The table shows how this sum and the oscillator strengths build up with the transitions' energy.

| Up to (eV) | ε₁(0) so far | Electrons' worth of strength |
| --- | --- | --- |
| 8 | 1.001 | 0.03 |
| 9 | 1.084 | 2.22 |
| 10 | 1.231 | 7.00 |
| 11 | 1.394 | 13.51 |
| 12 | 1.572 | 21.93 |
| 13 | 1.727 | 30.59 |
| 14 | 1.810 | 35.99 |
| 15 | 1.856 | 39.39 |
| 16 | 1.886 | 41.98 |
| 18 | 1.932 | 46.75 |
| 20 | 1.982 | 53.25 |
| 22 | 2.038 | 62.13 |
| 24 | 2.112 | 76.31 |
| 26 | 2.171 | 89.35 |
| 28 | 2.217 | 101.51 |
| 30 | 2.259 | 114.11 |
| all | 2.336 | 151.29 |

A complete set of bands would give about the cell's 284 electrons, so 133 are missing, all in transitions above 29.05 eV. One electron's strength at the energy ΔE adds (4π e² ħ²/mV)/ΔE² = 2.78 eV²/ΔE² to the static permittivity. So the permittivity here is too low, by at most 133 × 2.78/29.05² = 0.44, and by less as far as those transitions lie higher.

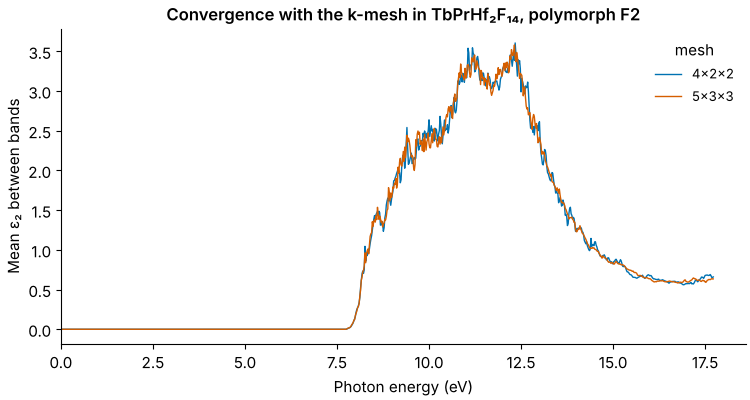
Ordering S18 (C2). The mean ε₂ of transitions between bands on each k-mesh, as calculated, with no shift and no further smoothing.

#### The gap

The band edges were sought on the finer mesh and in a further run at the held density, at Γ and at the band edges' own points. These are VASP's levels in eV round the gap, where the edges and the least direct gap lie.

```
 k-point     2 :      -0.4000   -0.3333    0.3333
  band No.  band energies     occupation
    141      -1.2867      2.00000
    142      -1.2458      2.00000
    143       6.7103      0.00000
    144       6.7734      0.00000
 k-point     1 :       0.0000    0.0000    0.0000
  band No.  band energies     occupation
    141      -1.3190      2.00000
    142      -1.2844      2.00000
    143       6.4546      0.00000
    144       6.6130      0.00000
```

So r²SCAN+rVV10 has the valence top at (-0.4, -0.333, 0.333) and the conduction bottom at Γ, and its gap is 6.4546 − (-1.2458) = 7.700 eV. The least direct gap is 7.739 eV, at Γ.

A semilocal functional tends to make gaps too narrow, so the levels were calculated again in the hybrid HSE06. A gap needs fewer k-points than a spectrum does. It was run at 500 eV on a 3×2×2 mesh, with the band edges' own points added at no weight where the mesh lacks them. r²SCAN was run first with the same settings and no rVV10, to give the starting orbitals and a gap to compare with.

```
 k-point     9 :      -0.4000   -0.3333    0.3333
  band No.  band energies     occupation
    141      -1.2788      2.00000
    142      -1.2380      2.00000
    143       6.7403      0.00000
    144       6.7948      0.00000
 k-point     1 :       0.0000    0.0000    0.0000
  band No.  band energies     occupation
    141      -1.3106      2.00000
    142      -1.2757      2.00000
    143       6.4912      0.00000
    144       6.6414      0.00000
```

Its gap is 6.4912 − (-1.2380) = 7.729 eV, and its least direct gap among these few points 7.767 eV. The hybrid then took these settings and cycles.

```
ENCUT = 500
NBANDS = 174
GGA = PE
LHFCALC = True
HFSCREEN = 0.20787
PRECFOCK = Fast
```

```
       N       E                     dE             d eps       ncg     rms          rms(c)
DAV:   1    -0.316414580340E+03   -0.31641E+03   -0.68602E+00  3552   0.103E+01    0.178E+02
DAV:   2    -0.316477816482E+03   -0.63236E-01   -0.47086E-01  4878   0.266E+00    0.181E+02
DAV:   3    -0.316462376338E+03    0.15440E-01   -0.27844E-02  4872   0.617E-01    0.145E+02
DAV:   4    -0.316455010907E+03    0.73654E-02   -0.85345E-03  3636   0.338E-01    0.112E+02
DAV:   5    -0.316452277374E+03    0.27335E-02   -0.45804E-03  3378   0.230E-01    0.866E+01
DAV:   6    -0.316451323863E+03    0.95351E-03   -0.18731E-03  2874   0.183E-01    0.659E+01
DAV:   7    -0.316451011404E+03    0.31246E-03   -0.12190E-03  2472   0.152E-01
   1 F= -.31645101E+03 E0= -.31645101E+03  d E =-.245477E-17
```

These are its levels at every point that was run.

```
 k-point     1 :       0.0000    0.0000    0.0000
  band No.  band energies     occupation
    141      -2.4146      2.00000
    142      -2.3776      2.00000
    143       6.8711      0.00000
    144       7.0874      0.00000
 k-point     2 :       0.3333    0.0000    0.0000
  band No.  band energies     occupation
    141      -2.3996      2.00000
    142      -2.3503      2.00000
    143       7.0604      0.00000
    144       7.2321      0.00000
 k-point     3 :       0.0000    0.5000    0.0000
  band No.  band energies     occupation
    141      -2.3981      2.00000
    142      -2.3691      2.00000
    143       6.9208      0.00000
    144       7.1555      0.00000
 k-point     4 :       0.3333    0.5000    0.0000
  band No.  band energies     occupation
    141      -2.3932      2.00000
    142      -2.3478      2.00000
    143       7.0707      0.00000
    144       7.2707      0.00000
 k-point     5 :       0.0000    0.0000    0.5000
  band No.  band energies     occupation
    141      -2.4386      2.00000
    142      -2.3770      2.00000
    143       6.9142      0.00000
    144       7.0906      0.00000
 k-point     6 :       0.3333    0.0000    0.5000
  band No.  band energies     occupation
    141      -2.4087      2.00000
    142      -2.3525      2.00000
    143       7.0740      0.00000
    144       7.2424      0.00000
 k-point     7 :       0.0000    0.5000    0.5000
  band No.  band energies     occupation
    141      -2.4039      2.00000
    142      -2.3937      2.00000
    143       6.8768      0.00000
    144       7.1140      0.00000
 k-point     8 :       0.3333    0.5000    0.5000
  band No.  band energies     occupation
    141      -2.4063      2.00000
    142      -2.3553      2.00000
    143       7.0536      0.00000
    144       7.2052      0.00000
 k-point     9 :      -0.4000   -0.3333    0.3333
  band No.  band energies     occupation
    141      -2.3838      2.00000
    142      -2.3411      2.00000
    143       7.1197      0.00000
    144       7.2699      0.00000
```

The valence top lies at (-0.4, -0.333, 0.333) and the conduction bottom at Γ, so the gap is 6.8711 − (-2.3411) = 9.212 eV. Among these points the least direct gap is 9.249 eV, at Γ. At the same settings the hybrid thus changes the gap by +1.483 eV. Those settings, with no rVV10, a lower cutoff and fewer points, take the gap from r²SCAN+rVV10's 7.700 to 7.729 eV, which no error bar here covers. Against the gap of the spectrum's own bands, HSE06's lies 9.2122 − 7.7004 = 1.5118 eV higher. Moving all their empty levels up by that puts their least direct gap at 7.739 + 1.512 = 9.25 eV.

For an error bar both were run again on a 2×1×1 mesh. First r²SCAN, then HSE06:

```
 k-point     3 :      -0.4000   -0.3333    0.3333
  band No.  band energies     occupation
    141      -1.2781      2.00000
    142      -1.2373      2.00000
    143       6.7407      0.00000
    144       6.7952      0.00000
 k-point     1 :       0.0000    0.0000    0.0000
  band No.  band energies     occupation
    141      -1.3100      2.00000
    142      -1.2751      2.00000
    143       6.4916      0.00000
    144       6.6418      0.00000
```

```
 k-point     3 :      -0.4000   -0.3333    0.3333
  band No.  band energies     occupation
    141      -2.3837      2.00000
    142      -2.3412      2.00000
    143       7.1201      0.00000
    144       7.2704      0.00000
 k-point     1 :       0.0000    0.0000    0.0000
  band No.  band energies     occupation
    141      -2.4164      2.00000
    142      -2.3793      2.00000
    143       6.8734      0.00000
    144       7.0899      0.00000
```

Here the gaps are 6.4916 − (-1.2373) = 7.729 eV and 6.8734 − (-2.3412) = 9.215 eV, so the hybrid's change is +1.486 eV. HSE06's gaps on the two meshes differ by |9.2122 − 9.2146| = 0.0024 eV.

Heavy atoms' orbitals make up part of the band edges, so r²SCAN was also run with spinors and spin–orbit coupling, self-consistently on a 3×2×2 mesh with the band edges' own points added. Without the coupling it gave edges that are already printed above. These are the edges with it, where each level holds one electron.

```
 k-point    13 :      -0.4000   -0.3333    0.3333
  band No.  band energies     occupation
    281      -1.2832      1.00000
    282      -1.2732      1.00000
    283      -1.2407      1.00000
    284      -1.2340      1.00000
    285       6.6647      0.00000
    286       6.7024      0.00000
    287       6.7198      0.00000
    288       6.7439      0.00000
 k-point     1 :       0.0000    0.0000    0.0000
  band No.  band energies     occupation
    281      -1.3097      1.00000
    282      -1.3097      1.00000
    283      -1.2749      1.00000
    284      -1.2749      1.00000
    285       6.4482      0.00000
    286       6.4482      0.00000
    287       6.5926      0.00000
    288       6.5926      0.00000
```

The gap goes from 6.4912 − (-1.2380) = 7.729 eV to 6.4482 − (-1.2340) = 7.682 eV, a change of -0.047 eV. Added to HSE06's gap, that gives 9.17 eV. The spectrum below leaves the coupling out.

#### Which transitions are allowed

A transition's oscillator strength along an axis is f = ΔE |r|² / (ħ²/2m), with r the dipole between its two states, read from VASP's file WAVEDER. It is added up over degenerate levels, for one spin. ħ²/2m is 3.810 eV Å². Here and below, physical constants are CODATA's. V1 is the highest filled band and C1 the lowest empty one. Here a transition counts as allowed if f reaches 0.05 along some axis, as forbidden if it stays under 0.001, and as weak in between. These are the lowest at the points of the further run, among those from at most the 11 highest filled bands to at most the 7 lowest empty ones, with r²SCAN+rVV10's own energies.

At Γ:

| ΔE (eV) | From | To | r² along x, y, z (Å²) | f along x | f along y | f along z | Kind |
| --- | --- | --- | --- | --- | --- | --- | --- |
| 7.739 | V1 (F p 99%) | C1 (Hf d 57% and Pr d 26%) | 0.0000, 0.0003, 0.0000 | 0.0000 | 0.0006 | 0.0000 | forbidden |
| 7.774 | V2 (F p 99%) | C1 (Hf d 57% and Pr d 26%) | 0.0006, 0.0000, 0.0000 | 0.0013 | 0.0000 | 0.0000 | weak |
| 7.788 | V3 (F p 99%) | C1 (Hf d 57% and Pr d 26%) | 0.0001, 0.0000, 0.0000 | 0.0002 | 0.0000 | 0.0000 | forbidden |
| 7.809 | V4 (F p 99%) | C1 (Hf d 57% and Pr d 26%) | 0.0000, 0.0000, 0.0000 | 0.0000 | 0.0000 | 0.0000 | forbidden |
| 7.846 | V5 (F p 99%) | C1 (Hf d 57% and Pr d 26%) | 0.0008, 0.0000, 0.0001 | 0.0017 | 0.0000 | 0.0001 | weak |
| 7.865 | V6 (F p 99%) | C1 (Hf d 57% and Pr d 26%) | 0.0000, 0.0009, 0.0000 | 0.0000 | 0.0020 | 0.0000 | weak |
| 7.869 | V7 (F p 99%) | C1 (Hf d 57% and Pr d 26%) | 0.0008, 0.0000, 0.0010 | 0.0018 | 0.0000 | 0.0020 | weak |
| 7.889 | V8 (F p 99%) | C1 (Hf d 57% and Pr d 26%) | 0.0000, 0.0090, 0.0000 | 0.0000 | 0.0185 | 0.0000 | weak |
| 7.897 | V1 (F p 99%) | C2 (Hf d 70%) | 0.0000, 0.0001, 0.0000 | 0.0000 | 0.0002 | 0.0000 | forbidden |
| 7.932 | V2 (F p 99%) | C2 (Hf d 70%) | 0.0001, 0.0000, 0.0006 | 0.0001 | 0.0000 | 0.0013 | weak |
| 7.947 | V3 (F p 99%) | C2 (Hf d 70%) | 0.0065, 0.0000, 0.0029 | 0.0135 | 0.0000 | 0.0060 | weak |
| 7.953 | V9 (F p 98%) | C1 (Hf d 57% and Pr d 26%) | 0.0000, 0.0001, 0.0000 | 0.0000 | 0.0001 | 0.0000 | forbidden |

At (-0.4, -0.333, 0.333):

| ΔE (eV) | From | To | r² along x, y, z (Å²) | f along x | f along y | f along z | Kind |
| --- | --- | --- | --- | --- | --- | --- | --- |
| 7.956 | V1 (F p 99%) | C1 (Hf d 59% and Pr d 26%) | 0.0031, 0.0002, 0.0000 | 0.0064 | 0.0004 | 0.0000 | weak |
| 7.997 | V2 (F p 98%) | C1 (Hf d 59% and Pr d 26%) | 0.0014, 0.0002, 0.0003 | 0.0030 | 0.0004 | 0.0006 | weak |
| 8.019 | V1 (F p 99%) | C2 (Hf d 77% and F p 10%) | 0.0004, 0.0001, 0.0002 | 0.0008 | 0.0002 | 0.0005 | forbidden |
| 8.059 | V1 (F p 99%) | C3 (Hf d 79% and F p 12%) | 0.0000, 0.0008, 0.0002 | 0.0000 | 0.0017 | 0.0005 | weak |
| 8.060 | V2 (F p 98%) | C2 (Hf d 77% and F p 10%) | 0.0014, 0.0001, 0.0002 | 0.0029 | 0.0001 | 0.0005 | weak |
| 8.062 | V3 (F p 99%) | C1 (Hf d 59% and Pr d 26%) | 0.0125, 0.0012, 0.0023 | 0.0265 | 0.0025 | 0.0048 | weak |
| 8.091 | V1 (F p 99%) | C4 (Hf d 76% and F p 12%) | 0.0006, 0.0004, 0.0001 | 0.0014 | 0.0009 | 0.0002 | weak |
| 8.100 | V2 (F p 98%) | C3 (Hf d 79% and F p 12%) | 0.0023, 0.0005, 0.0002 | 0.0048 | 0.0010 | 0.0004 | weak |
| 8.101 | V4 (F p 99%) | C1 (Hf d 59% and Pr d 26%) | 0.0005, 0.0095, 0.0002 | 0.0012 | 0.0203 | 0.0004 | weak |
| 8.119 | V5 (F p 99%) | C1 (Hf d 59% and Pr d 26%) | 0.0004, 0.0006, 0.0001 | 0.0009 | 0.0013 | 0.0002 | weak |
| 8.123 | V1 (F p 99%) | C5 (Hf d 77% and F p 13%) | 0.0005, 0.0006, 0.0001 | 0.0012 | 0.0012 | 0.0002 | weak |
| 8.125 | V3 (F p 99%) | C2 (Hf d 77% and F p 10%) | 0.0012, 0.0004, 0.0001 | 0.0026 | 0.0009 | 0.0002 | weak |

The lowest transition, at Γ, goes from F p 99% to Hf d 57% and Pr d 26%. It is forbidden. The lowest allowed one at the points listed lies 0.270 eV higher, at Γ.

#### The spectrum

These are rows of VASP's imaginary part, every 0.1 eV and then every 0.5, on the 5×3×3 mesh, from just under the gap, before any shift.

```
  frequency dependent IMAGINARY DIELECTRIC FUNCTION (independent particle, no local field effects) density-density
     E(ev)      X         Y         Z        XY        YZ        ZX
    7.500000    0.000000    0.000000    0.000000    0.000000    0.000000    0.000000
    7.600000    0.000000    0.000000    0.000000    0.000000    0.000000    0.000000
    7.700000    0.000000    0.000000    0.000000    0.000000    0.000000    0.000000
    7.800000    0.011761    0.025939    0.009018   -0.000000    0.000000   -0.003359
    7.900000    0.055966    0.090444    0.024818    0.000000    0.000000    0.005956
    8.000000    0.249817    0.167839    0.117371    0.000000    0.000000    0.068119
    8.100000    0.479130    0.263594    0.181353    0.000000    0.000000    0.037877
    8.200000    1.089071    0.593131    0.420929    0.000000    0.000000    0.173694
    8.300000    1.147992    0.979814    0.732177    0.000000    0.000000    0.220233
    8.400000    1.225327    1.043234    1.047108    0.000000    0.000000    0.157574
    8.500000    1.709047    1.305325    1.144570    0.000000    0.000000    0.181168
    8.600000    1.550762    1.562583    1.443833    0.000000    0.000000    0.125039
    8.700000    1.332616    1.286769    1.323450    0.000000    0.000000    0.113220
    8.800000    1.334752    1.232337    1.573722    0.000000    0.000000    0.021162
    8.900000    2.042291    1.350235    2.143346    0.000000    0.000000   -0.020118
    9.000000    1.900468    1.304984    2.061669    0.000000    0.000000   -0.147242
    9.100000    2.322746    1.454225    2.063410   -0.000000    0.000000   -0.244032
    9.200000    2.415164    1.814817    2.159804   -0.000000    0.000000   -0.341824
    9.300000    2.684835    1.959442    2.397136   -0.000000    0.000000   -0.488713
    9.400000    2.514748    2.310113    2.580357   -0.000000    0.000000   -0.684880
    9.500000    2.259959    2.130769    2.277514   -0.000000    0.000000   -0.318218
    9.600000    2.053785    1.818302    2.175176    0.000000    0.000000   -0.187331
    9.700000    2.330672    2.463095    2.651653   -0.000000    0.000000   -0.352549
    9.800000    2.313609    2.166911    2.663951    0.000000    0.000000   -0.196292
    9.900000    2.298717    2.125890    2.664563    0.000000    0.000000   -0.136224
   10.000000    2.296889    2.367783    2.441517    0.000000    0.000000   -0.084042
   10.100000    2.132771    2.254782    2.652425    0.000000    0.000000   -0.046225
   10.200000    2.203758    2.407053    2.604619    0.000000    0.000000   -0.132540
   10.300000    2.204860    2.484281    2.134582    0.000000    0.000000   -0.098961
   10.400000    2.294426    2.604657    2.320192    0.000000    0.000000   -0.002450
   10.500000    2.461251    2.721343    2.702626    0.000000    0.000000    0.024609
   10.600000    2.713475    3.190182    2.702140    0.000000    0.000000    0.023095
   10.700000    2.892622    2.791122    3.141747    0.000000    0.000000    0.144626
   10.800000    3.289101    3.008100    3.349338    0.000000    0.000000    0.280831
   10.900000    3.348355    3.083162    3.227459    0.000000    0.000000    0.321601
   11.000000    3.142725    3.072145    3.200129    0.000000    0.000000    0.182648
   11.100000    3.344672    3.114617    3.298468    0.000000    0.000000    0.014138
   11.200000    3.463435    3.364872    3.259363    0.000000    0.000000    0.237507
   11.300000    3.298782    3.515004    3.321814    0.000000    0.000000   -0.035349
   11.400000    2.894491    3.192550    2.987670    0.000000    0.000000    0.004995
   11.500000    2.860858    3.209739    3.075138    0.000000    0.000000   -0.000515
   11.600000    2.990858    3.443557    3.282399    0.000000    0.000000   -0.010425
   11.700000    2.793497    3.084045    2.984895    0.000000    0.000000    0.080921
   11.800000    2.827278    3.388980    3.168021    0.000000    0.000000    0.051995
   11.900000    3.153376    3.455074    3.007302    0.000000    0.000000   -0.075752
   12.000000    3.135388    3.408924    3.191916    0.000000    0.000000   -0.219455
   12.100000    3.046055    3.389973    3.347627    0.000000    0.000000   -0.172282
   12.200000    3.381810    3.661271    3.207565    0.000000    0.000000   -0.221435
   12.300000    3.567397    3.549598    3.265843   -0.000000    0.000000   -0.424496
   12.400000    3.440582    3.319571    3.321228   -0.000000    0.000000   -0.546900
   12.500000    3.379334    3.375809    2.897935   -0.000000    0.000000   -0.397115
   12.600000    3.144414    3.183916    2.974795    0.000000    0.000000   -0.211481
   12.700000    2.665725    2.994765    2.394994    0.000000    0.000000   -0.184290
   12.800000    2.628293    2.613560    2.278681    0.000000    0.000000   -0.113867
   12.900000    2.643310    2.681660    2.218234    0.000000    0.000000   -0.005854
   13.000000    2.523070    2.503360    2.273025    0.000000    0.000000    0.036780
   13.100000    2.247574    2.210215    2.123755    0.000000    0.000000    0.015528
   13.200000    2.203716    1.974389    2.004752    0.000000    0.000000    0.032145
   13.300000    2.041871    1.786724    1.916019    0.000000    0.000000    0.047386
   13.400000    1.844859    1.799530    1.773390    0.000000    0.000000   -0.080071
   13.500000    1.732508    1.727113    1.769378    0.000000    0.000000   -0.003675
   13.600000    1.601975    1.544935    1.630318    0.000000    0.000000   -0.027018
   13.700000    1.611369    1.477244    1.506479    0.000000    0.000000   -0.020851
   13.800000    1.369278    1.358027    1.415720    0.000000    0.000000   -0.078147
   13.900000    1.395914    1.345245    1.382789    0.000000    0.000000   -0.040129
   14.000000    1.247541    1.170274    1.261260    0.000000    0.000000    0.018726
   14.100000    1.385723    1.276438    1.283356    0.000000    0.000000    0.030790
   14.200000    1.192245    1.203391    1.168235    0.000000    0.000000    0.074108
   14.300000    1.108369    1.048184    1.072266    0.000000    0.000000    0.058039
   14.400000    1.016640    0.996521    1.064237    0.000000    0.000000    0.029657
   14.500000    1.014552    0.959174    1.043660    0.000000    0.000000    0.011620
   14.600000    0.944556    0.976503    1.014578    0.000000    0.000000    0.016196
   14.700000    0.906506    0.876310    0.883918    0.000000    0.000000    0.013674
   14.800000    0.923815    0.829560    0.937917    0.000000    0.000000    0.022747
   14.900000    0.840215    0.828976    0.877465    0.000000    0.000000    0.020121
   15.000000    0.823584    0.801692    0.867255    0.000000    0.000000    0.012505
   15.100000    0.806868    0.859468    0.868536    0.000000    0.000000    0.026700
   15.200000    0.828628    0.791199    0.849244    0.000000    0.000000   -0.009328
   15.300000    0.831063    0.764524    0.810994    0.000000    0.000000    0.001855
   15.400000    0.745459    0.741399    0.779092    0.000000    0.000000   -0.006631
   15.500000    0.720546    0.702928    0.780359    0.000000    0.000000   -0.012871
   15.600000    0.702493    0.694009    0.756817    0.000000    0.000000   -0.023796
   15.700000    0.649019    0.668758    0.712863    0.000000    0.000000   -0.031295
   15.800000    0.628473    0.645987    0.696375    0.000000    0.000000   -0.023189
   15.900000    0.626028    0.630823    0.696963    0.000000    0.000000   -0.018068
   16.000000    0.623783    0.600145    0.688707    0.000000    0.000000   -0.023584
   16.100000    0.588016    0.548085    0.660721    0.000000    0.000000   -0.001706
   16.200000    0.581961    0.556216    0.684408    0.000000    0.000000   -0.018213
   16.300000    0.575594    0.584307    0.670476    0.000000    0.000000   -0.019674
   16.400000    0.565127    0.575467    0.657443    0.000000    0.000000   -0.014841
   16.500000    0.597253    0.572567    0.641989    0.000000    0.000000   -0.002654
   16.600000    0.589981    0.577826    0.626386    0.000000    0.000000    0.011891
   16.700000    0.596616    0.578777    0.597055    0.000000    0.000000   -0.018756
   16.800000    0.578683    0.592838    0.591297    0.000000    0.000000   -0.019071
   16.900000    0.565486    0.595189    0.623229    0.000000    0.000000    0.014226
   17.000000    0.565651    0.634089    0.601655    0.000000    0.000000    0.012126
   17.100000    0.592882    0.643960    0.592314    0.000000    0.000000    0.029459
   17.200000    0.653617    0.633607    0.645716    0.000000    0.000000    0.035595
   17.300000    0.574598    0.660852    0.610421    0.000000    0.000000    0.033803
   17.400000    0.577236    0.620528    0.604704    0.000000    0.000000    0.035490
   17.500000    0.584956    0.605210    0.599490    0.000000    0.000000    0.043706
   17.600000    0.635133    0.633423    0.623497    0.000000    0.000000    0.068918
   17.700000    0.639674    0.629730    0.630612    0.000000    0.000000    0.035935
   18.000000    0.626467    0.649877    0.659265    0.000000    0.000000    0.031461
   18.500000    0.674124    0.731946    0.660278    0.000000    0.000000    0.025133
   19.000000    0.743247    0.758918    0.710610    0.000000    0.000000   -0.017122
   19.500000    0.830300    0.777924    0.688571    0.000000    0.000000    0.010895
   20.000000    0.930677    0.845323    0.837674    0.000000    0.000000   -0.006182
   20.500000    0.923971    0.855265    0.934210    0.000000    0.000000   -0.037220
   21.000000    0.920664    0.895683    0.875097    0.000000    0.000000    0.004844
   21.500000    0.894509    0.986724    0.890761    0.000000    0.000000    0.014819
   22.000000    0.958554    1.191153    1.566402    0.000000    0.000000    0.033435
   22.500000    0.932517    0.982956    0.918182    0.000000    0.000000    0.021816
   23.000000    1.144623    1.613034    1.560449    0.000000    0.000000    0.308586
```

Every transition under 30 eV was moved up by the 1.512 eV that brings the gap to HSE06's, with its dipole kept, and ε₁ was found again. That takes the mean static permittivity from 2.34 to 2.21, with principal values from 2.20 to 2.23.

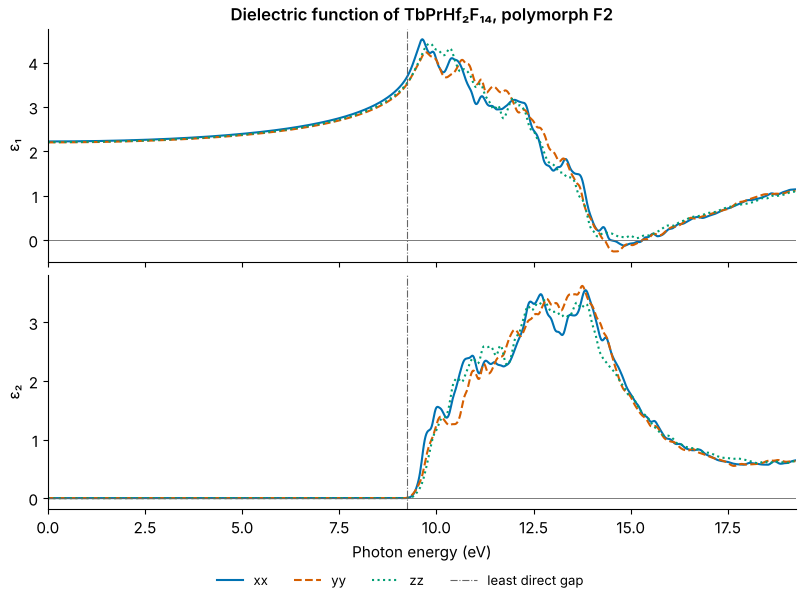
Ordering S18 (C2). The real (top) and imaginary (bottom) diagonal parts of the dielectric tensor from independent transitions in r²SCAN+rVV10, moved up by 1.51 eV to HSE06's gap, smoothed by 0.05 eV.

The table gives the tensor that results, in the axes above, each value as a mean over 0.02 eV. The complex index is n + ik = √ε, the absorption coefficient is α = 4πk/λ, and the reflectance face on is |(√ε − 1)/(√ε + 1)|². In the table n, k and α are those of the mean of the tensor's diagonal, and R is the mean over its three principal polarisations.

| Energy (eV) | ε₁ xx | ε₁ yy | ε₁ zz | ε₁ xz | ε₂ xx | ε₂ yy | ε₂ zz | ε₂ xz | n | k | α (1/µm) | R (%) |
| --- | --- | --- | --- | --- | --- | --- | --- | --- | --- | --- | --- | --- |
| 0.0 | 2.22 | 2.20 | 2.21 | -0.01 | 0.00 | 0.00 | 0.00 | 0.00 | 1.486 | 0.000 | 0.00 | 3.8 |
| 0.5 | 2.22 | 2.20 | 2.21 | -0.01 | 0.00 | 0.00 | 0.00 | 0.00 | 1.487 | 0.000 | 0.00 | 3.8 |
| 1.0 | 2.23 | 2.20 | 2.21 | -0.01 | 0.00 | 0.00 | 0.00 | 0.00 | 1.488 | 0.000 | 0.00 | 3.8 |
| 1.5 | 2.23 | 2.21 | 2.22 | -0.01 | 0.00 | 0.00 | 0.00 | 0.00 | 1.490 | 0.000 | 0.00 | 3.9 |
| 2.0 | 2.24 | 2.22 | 2.23 | -0.01 | 0.00 | 0.00 | 0.00 | 0.00 | 1.494 | 0.000 | 0.00 | 3.9 |
| 2.5 | 2.26 | 2.23 | 2.24 | -0.01 | 0.00 | 0.00 | 0.00 | 0.00 | 1.498 | 0.000 | 0.00 | 4.0 |
| 3.0 | 2.28 | 2.25 | 2.26 | -0.01 | 0.00 | 0.00 | 0.00 | 0.00 | 1.504 | 0.000 | 0.00 | 4.1 |
| 3.5 | 2.30 | 2.27 | 2.28 | -0.02 | 0.00 | 0.00 | 0.00 | 0.00 | 1.511 | 0.000 | 0.00 | 4.1 |
| 4.0 | 2.32 | 2.30 | 2.31 | -0.02 | 0.00 | 0.00 | 0.00 | 0.00 | 1.519 | 0.000 | 0.00 | 4.2 |
| 4.5 | 2.35 | 2.33 | 2.34 | -0.02 | 0.00 | 0.00 | 0.00 | 0.00 | 1.529 | 0.000 | 0.00 | 4.4 |
| 5.0 | 2.39 | 2.36 | 2.37 | -0.02 | 0.00 | 0.00 | 0.00 | 0.00 | 1.541 | 0.000 | 0.00 | 4.5 |
| 5.5 | 2.44 | 2.40 | 2.42 | -0.02 | 0.00 | 0.00 | 0.00 | 0.00 | 1.556 | 0.000 | 0.00 | 4.7 |
| 6.0 | 2.49 | 2.46 | 2.47 | -0.02 | 0.00 | 0.00 | 0.00 | 0.00 | 1.572 | 0.000 | 0.00 | 5.0 |
| 6.5 | 2.56 | 2.52 | 2.53 | -0.02 | 0.00 | 0.00 | 0.00 | 0.00 | 1.593 | 0.000 | 0.00 | 5.2 |
| 7.0 | 2.64 | 2.60 | 2.61 | -0.02 | 0.00 | 0.00 | 0.00 | 0.00 | 1.618 | 0.000 | 0.00 | 5.6 |
| 7.5 | 2.74 | 2.69 | 2.71 | -0.02 | 0.00 | 0.00 | 0.00 | 0.00 | 1.649 | 0.000 | 0.00 | 6.0 |
| 8.0 | 2.88 | 2.82 | 2.85 | -0.02 | 0.00 | 0.00 | 0.00 | 0.00 | 1.688 | 0.000 | 0.00 | 6.6 |
| 8.3 | 2.99 | 2.92 | 2.95 | -0.02 | 0.00 | 0.00 | 0.00 | 0.00 | 1.718 | 0.000 | 0.00 | 7.0 |
| 8.4 | 3.03 | 2.96 | 2.99 | -0.02 | 0.00 | 0.00 | 0.00 | 0.00 | 1.730 | 0.000 | 0.00 | 7.1 |
| 8.5 | 3.08 | 3.00 | 3.03 | -0.02 | 0.00 | 0.00 | 0.00 | 0.00 | 1.742 | 0.000 | 0.00 | 7.3 |
| 8.6 | 3.13 | 3.04 | 3.07 | -0.02 | 0.00 | 0.00 | 0.00 | 0.00 | 1.755 | 0.000 | 0.00 | 7.5 |
| 8.7 | 3.18 | 3.09 | 3.12 | -0.02 | 0.00 | 0.00 | 0.00 | 0.00 | 1.770 | 0.000 | 0.00 | 7.7 |
| 8.8 | 3.25 | 3.15 | 3.18 | -0.02 | 0.00 | 0.00 | 0.00 | 0.00 | 1.786 | 0.000 | 0.00 | 8.0 |
| 8.9 | 3.32 | 3.21 | 3.24 | -0.02 | 0.00 | 0.00 | 0.00 | 0.00 | 1.804 | 0.000 | 0.00 | 8.2 |
| 9.0 | 3.40 | 3.28 | 3.31 | -0.02 | 0.00 | 0.00 | 0.00 | 0.00 | 1.824 | 0.000 | 0.00 | 8.5 |
| 9.1 | 3.49 | 3.36 | 3.39 | -0.02 | 0.00 | 0.00 | 0.00 | 0.00 | 1.847 | 0.000 | 0.00 | 8.8 |
| 9.2 | 3.61 | 3.46 | 3.48 | -0.01 | 0.00 | 0.00 | 0.00 | 0.00 | 1.875 | 0.000 | 0.00 | 9.3 |
| 9.3 | 3.76 | 3.59 | 3.60 | -0.01 | 0.01 | 0.02 | 0.01 | 0.00 | 1.911 | 0.003 | 0.27 | 9.8 |
| 9.4 | 3.97 | 3.76 | 3.75 | 0.02 | 0.05 | 0.07 | 0.02 | 0.00 | 1.956 | 0.012 | 1.13 | 10.5 |
| 9.5 | 4.24 | 3.91 | 3.94 | 0.04 | 0.18 | 0.15 | 0.10 | 0.05 | 2.008 | 0.036 | 3.45 | 11.2 |
| 9.6 | 4.53 | 4.04 | 4.11 | 0.03 | 0.43 | 0.30 | 0.17 | 0.03 | 2.058 | 0.073 | 7.09 | 12.0 |
| 9.7 | 4.41 | 4.26 | 4.32 | 0.03 | 1.08 | 0.57 | 0.40 | 0.16 | 2.088 | 0.164 | 16.11 | 12.7 |
| 9.8 | 4.18 | 4.21 | 4.41 | -0.06 | 1.10 | 0.89 | 0.66 | 0.21 | 2.076 | 0.213 | 21.15 | 12.7 |
| 9.9 | 4.33 | 4.14 | 4.44 | -0.08 | 1.20 | 1.04 | 1.08 | 0.19 | 2.091 | 0.264 | 26.49 | 13.1 |
| 10.0 | 4.02 | 4.12 | 4.24 | -0.23 | 1.61 | 1.26 | 1.11 | 0.15 | 2.056 | 0.322 | 32.63 | 13.0 |
| 10.1 | 3.87 | 3.90 | 4.24 | -0.24 | 1.55 | 1.45 | 1.34 | 0.10 | 2.032 | 0.356 | 36.40 | 12.8 |
| 10.2 | 3.72 | 3.67 | 4.13 | -0.22 | 1.40 | 1.35 | 1.37 | 0.07 | 1.989 | 0.345 | 35.69 | 12.1 |
| 10.3 | 3.94 | 3.65 | 4.34 | -0.31 | 1.34 | 1.24 | 1.49 | 0.02 | 2.022 | 0.336 | 35.03 | 12.5 |
| 10.4 | 4.21 | 3.76 | 4.40 | -0.33 | 1.72 | 1.29 | 1.87 | -0.02 | 2.068 | 0.393 | 41.42 | 13.5 |
| 10.5 | 4.05 | 3.82 | 4.01 | -0.34 | 1.81 | 1.24 | 1.98 | -0.13 | 2.032 | 0.413 | 43.93 | 13.2 |
| 10.6 | 3.97 | 4.00 | 3.73 | -0.35 | 2.17 | 1.38 | 2.02 | -0.19 | 2.027 | 0.458 | 49.20 | 13.5 |
| 10.7 | 3.78 | 4.06 | 3.91 | -0.30 | 2.32 | 1.75 | 2.00 | -0.37 | 2.040 | 0.496 | 53.84 | 14.0 |
| 10.8 | 3.55 | 3.98 | 3.83 | -0.37 | 2.47 | 1.77 | 2.25 | -0.44 | 2.019 | 0.537 | 58.75 | 14.1 |
| 10.9 | 3.43 | 3.85 | 3.77 | -0.25 | 2.42 | 2.23 | 2.41 | -0.56 | 2.007 | 0.586 | 64.76 | 14.4 |
| 11.0 | 2.97 | 3.49 | 3.40 | 0.10 | 2.34 | 2.17 | 2.31 | -0.43 | 1.908 | 0.596 | 66.46 | 13.5 |
| 11.1 | 3.13 | 3.51 | 3.47 | 0.35 | 2.05 | 1.88 | 2.15 | -0.27 | 1.910 | 0.530 | 59.67 | 12.8 |
| 11.2 | 3.29 | 3.62 | 3.36 | 0.19 | 2.29 | 2.45 | 2.68 | -0.33 | 1.956 | 0.632 | 71.80 | 14.5 |
| 11.3 | 3.05 | 3.27 | 3.18 | 0.22 | 2.32 | 2.12 | 2.64 | -0.18 | 1.886 | 0.626 | 71.68 | 13.6 |
| 11.4 | 3.02 | 3.43 | 3.02 | 0.21 | 2.32 | 2.15 | 2.76 | -0.15 | 1.888 | 0.639 | 73.78 | 13.8 |
| 11.5 | 2.89 | 3.48 | 2.83 | 0.15 | 2.42 | 2.33 | 2.50 | -0.05 | 1.867 | 0.647 | 75.46 | 13.6 |
| 11.6 | 2.90 | 3.31 | 3.15 | 0.14 | 2.25 | 2.41 | 2.59 | -0.06 | 1.880 | 0.643 | 75.58 | 13.6 |
| 11.7 | 2.92 | 3.30 | 2.65 | 0.10 | 2.24 | 2.40 | 2.54 | -0.11 | 1.838 | 0.651 | 77.16 | 13.4 |
| 11.8 | 3.00 | 3.36 | 2.85 | 0.11 | 2.30 | 2.64 | 2.23 | -0.09 | 1.866 | 0.640 | 76.49 | 13.4 |
| 11.9 | 3.13 | 3.19 | 3.07 | 0.27 | 2.33 | 2.81 | 2.38 | -0.10 | 1.890 | 0.663 | 80.01 | 14.1 |
| 12.0 | 3.16 | 3.02 | 3.20 | 0.23 | 2.50 | 2.90 | 2.67 | 0.00 | 1.905 | 0.707 | 85.97 | 14.8 |
| 12.1 | 3.11 | 2.86 | 2.95 | 0.14 | 2.69 | 2.94 | 2.78 | 0.02 | 1.879 | 0.745 | 91.40 | 15.0 |
| 12.2 | 3.07 | 2.96 | 3.02 | 0.18 | 2.91 | 2.73 | 3.14 | 0.11 | 1.900 | 0.771 | 95.30 | 15.6 |
| 12.3 | 3.11 | 2.97 | 2.97 | 0.24 | 3.16 | 2.92 | 3.29 | 0.16 | 1.917 | 0.814 | 101.52 | 16.4 |
| 12.4 | 2.63 | 2.73 | 2.48 | 0.08 | 3.40 | 3.03 | 3.25 | 0.28 | 1.840 | 0.877 | 110.27 | 16.7 |
| 12.5 | 2.39 | 2.66 | 2.53 | -0.07 | 3.32 | 3.20 | 3.19 | 0.15 | 1.821 | 0.889 | 112.57 | 16.8 |
| 12.6 | 2.30 | 2.45 | 2.19 | -0.04 | 3.42 | 3.12 | 3.30 | 0.01 | 1.779 | 0.922 | 117.74 | 17.0 |
| 12.7 | 1.98 | 2.55 | 2.18 | -0.03 | 3.53 | 3.27 | 3.35 | 0.18 | 1.773 | 0.954 | 122.82 | 17.6 |
| 12.8 | 1.74 | 2.45 | 1.89 | -0.14 | 3.24 | 3.40 | 3.34 | -0.03 | 1.720 | 0.967 | 125.45 | 17.5 |
| 12.9 | 1.71 | 2.00 | 1.67 | -0.06 | 3.02 | 3.36 | 3.18 | 0.02 | 1.650 | 0.965 | 126.22 | 17.0 |
| 13.0 | 1.52 | 2.01 | 1.69 | -0.08 | 2.93 | 3.28 | 3.18 | -0.01 | 1.631 | 0.960 | 126.49 | 16.9 |
| 13.1 | 1.73 | 1.88 | 1.63 | -0.13 | 2.78 | 3.34 | 3.19 | 0.05 | 1.629 | 0.953 | 126.52 | 16.7 |
| 13.2 | 1.61 | 1.75 | 1.47 | -0.12 | 2.79 | 3.09 | 3.04 | 0.06 | 1.580 | 0.941 | 125.88 | 16.2 |
| 13.3 | 1.89 | 1.86 | 1.47 | -0.22 | 2.78 | 3.32 | 3.16 | 0.06 | 1.625 | 0.950 | 128.09 | 16.7 |
| 13.4 | 1.72 | 1.67 | 1.38 | -0.31 | 3.18 | 3.50 | 3.09 | -0.07 | 1.615 | 1.009 | 137.10 | 17.9 |
| 13.5 | 1.57 | 1.46 | 1.40 | -0.31 | 3.09 | 3.36 | 3.15 | -0.20 | 1.582 | 1.012 | 138.46 | 17.8 |
| 13.6 | 1.51 | 1.25 | 1.22 | -0.23 | 3.09 | 3.48 | 3.42 | -0.19 | 1.567 | 1.062 | 146.44 | 18.8 |
| 13.7 | 1.55 | 1.31 | 0.96 | -0.30 | 3.25 | 3.58 | 3.17 | -0.21 | 1.556 | 1.071 | 148.65 | 19.1 |
| 13.8 | 1.23 | 0.80 | 0.87 | -0.16 | 3.54 | 3.57 | 3.29 | -0.45 | 1.512 | 1.147 | 160.50 | 20.7 |
| 13.9 | 0.69 | 0.59 | 0.55 | 0.01 | 3.56 | 3.46 | 3.37 | -0.59 | 1.436 | 1.206 | 169.87 | 22.1 |
| 14.0 | 0.50 | 0.51 | 0.25 | 0.27 | 3.38 | 3.36 | 2.92 | -0.46 | 1.354 | 1.189 | 168.69 | 22.0 |
| 14.1 | 0.30 | 0.30 | 0.14 | 0.36 | 3.14 | 3.09 | 2.89 | -0.30 | 1.284 | 1.184 | 169.27 | 22.4 |
| 14.2 | 0.16 | 0.19 | 0.11 | 0.22 | 2.78 | 3.03 | 2.45 | -0.15 | 1.207 | 1.141 | 164.19 | 21.8 |
| 14.3 | 0.36 | -0.01 | 0.14 | 0.32 | 2.64 | 2.70 | 2.31 | -0.12 | 1.166 | 1.094 | 158.54 | 20.9 |
| 14.4 | 0.07 | -0.12 | 0.14 | 0.16 | 2.72 | 2.72 | 2.26 | 0.00 | 1.139 | 1.126 | 164.35 | 22.0 |
| 14.5 | 0.04 | -0.18 | 0.18 | 0.21 | 2.45 | 2.49 | 2.21 | 0.03 | 1.095 | 1.089 | 160.02 | 21.5 |
| 14.6 | -0.02 | -0.20 | 0.12 | 0.10 | 2.33 | 2.22 | 2.14 | 0.04 | 1.047 | 1.063 | 157.30 | 21.3 |
| 14.7 | -0.08 | -0.25 | 0.06 | 0.11 | 2.22 | 2.00 | 2.02 | 0.01 | 0.998 | 1.042 | 155.29 | 21.5 |
| 14.8 | -0.11 | -0.17 | 0.08 | 0.04 | 2.06 | 1.84 | 1.93 | 0.05 | 0.970 | 1.004 | 150.58 | 20.7 |
| 14.9 | -0.10 | -0.09 | 0.04 | 0.04 | 1.86 | 1.83 | 1.81 | -0.08 | 0.944 | 0.971 | 146.64 | 20.0 |
| 15.0 | -0.09 | -0.11 | 0.14 | 0.14 | 1.78 | 1.76 | 1.76 | -0.02 | 0.934 | 0.946 | 143.80 | 19.5 |
| 15.1 | -0.10 | -0.11 | 0.03 | 0.05 | 1.63 | 1.56 | 1.66 | -0.02 | 0.883 | 0.916 | 140.13 | 19.5 |
| 15.2 | -0.04 | -0.08 | 0.03 | 0.06 | 1.62 | 1.50 | 1.53 | -0.01 | 0.871 | 0.888 | 136.86 | 18.8 |
| 15.3 | -0.02 | -0.01 | 0.08 | 0.06 | 1.40 | 1.40 | 1.45 | -0.06 | 0.846 | 0.835 | 129.54 | 17.6 |
| 15.4 | 0.08 | 0.02 | 0.10 | 0.14 | 1.42 | 1.38 | 1.41 | -0.05 | 0.857 | 0.818 | 127.70 | 16.8 |
| 15.5 | 0.08 | 0.04 | 0.06 | 0.14 | 1.26 | 1.19 | 1.29 | 0.01 | 0.809 | 0.771 | 121.08 | 16.4 |
| 15.6 | 0.18 | 0.15 | 0.15 | 0.12 | 1.34 | 1.25 | 1.24 | 0.02 | 0.852 | 0.751 | 118.79 | 14.8 |
| 15.7 | 0.07 | 0.12 | 0.20 | 0.10 | 1.22 | 1.21 | 1.17 | 0.06 | 0.817 | 0.734 | 116.80 | 15.0 |
| 15.8 | 0.10 | 0.10 | 0.24 | 0.05 | 1.13 | 1.07 | 1.09 | 0.07 | 0.792 | 0.693 | 110.93 | 14.2 |
| 15.9 | 0.18 | 0.20 | 0.33 | 0.03 | 1.01 | 1.00 | 1.05 | 0.04 | 0.802 | 0.636 | 102.49 | 12.2 |
| 16.0 | 0.25 | 0.26 | 0.31 | 0.03 | 1.03 | 0.97 | 1.06 | 0.01 | 0.816 | 0.624 | 101.26 | 11.5 |
| 16.1 | 0.26 | 0.32 | 0.32 | 0.04 | 0.95 | 0.96 | 1.03 | 0.01 | 0.813 | 0.602 | 98.29 | 10.9 |
| 16.2 | 0.36 | 0.30 | 0.37 | 0.05 | 0.92 | 0.90 | 0.91 | 0.01 | 0.811 | 0.561 | 92.12 | 9.8 |
| 16.3 | 0.36 | 0.35 | 0.42 | 0.04 | 0.92 | 0.84 | 0.93 | 0.03 | 0.822 | 0.545 | 90.03 | 9.1 |
| 16.4 | 0.38 | 0.43 | 0.45 | 0.03 | 0.85 | 0.82 | 0.87 | 0.02 | 0.826 | 0.511 | 85.01 | 8.1 |
| 16.5 | 0.43 | 0.48 | 0.49 | 0.04 | 0.83 | 0.81 | 0.87 | 0.01 | 0.844 | 0.496 | 82.91 | 7.4 |
| 16.6 | 0.48 | 0.49 | 0.53 | 0.02 | 0.81 | 0.87 | 0.86 | 0.03 | 0.862 | 0.493 | 83.02 | 7.1 |
| 16.7 | 0.52 | 0.49 | 0.54 | 0.01 | 0.82 | 0.79 | 0.84 | -0.01 | 0.861 | 0.477 | 80.66 | 6.7 |
| 16.8 | 0.50 | 0.52 | 0.54 | 0.02 | 0.83 | 0.77 | 0.82 | 0.00 | 0.861 | 0.468 | 79.70 | 6.5 |
| 16.9 | 0.50 | 0.54 | 0.59 | 0.02 | 0.75 | 0.74 | 0.78 | -0.01 | 0.859 | 0.441 | 75.58 | 5.9 |
| 17.0 | 0.54 | 0.57 | 0.61 | 0.01 | 0.73 | 0.71 | 0.78 | -0.01 | 0.869 | 0.426 | 73.44 | 5.4 |
| 17.1 | 0.57 | 0.60 | 0.62 | 0.01 | 0.70 | 0.69 | 0.75 | -0.02 | 0.874 | 0.409 | 70.87 | 5.0 |
| 17.2 | 0.60 | 0.64 | 0.64 | 0.03 | 0.65 | 0.66 | 0.71 | -0.03 | 0.879 | 0.385 | 67.04 | 4.4 |
| 17.3 | 0.64 | 0.65 | 0.67 | 0.04 | 0.64 | 0.66 | 0.71 | -0.03 | 0.891 | 0.375 | 65.68 | 4.1 |
| 17.4 | 0.69 | 0.68 | 0.72 | 0.04 | 0.63 | 0.63 | 0.69 | -0.02 | 0.907 | 0.357 | 63.03 | 3.6 |
| 17.5 | 0.71 | 0.69 | 0.74 | 0.04 | 0.62 | 0.60 | 0.68 | -0.02 | 0.915 | 0.348 | 61.72 | 3.4 |
| 17.6 | 0.74 | 0.74 | 0.75 | 0.05 | 0.59 | 0.55 | 0.67 | 0.00 | 0.922 | 0.327 | 58.41 | 3.0 |
| 17.7 | 0.78 | 0.82 | 0.80 | 0.03 | 0.58 | 0.55 | 0.68 | -0.01 | 0.948 | 0.317 | 56.95 | 2.7 |
| 17.8 | 0.82 | 0.86 | 0.79 | 0.04 | 0.58 | 0.58 | 0.67 | -0.02 | 0.961 | 0.317 | 57.25 | 2.6 |
| 17.9 | 0.85 | 0.86 | 0.81 | 0.06 | 0.57 | 0.58 | 0.66 | -0.02 | 0.968 | 0.311 | 56.38 | 2.5 |
| 18.0 | 0.91 | 0.90 | 0.82 | 0.06 | 0.59 | 0.57 | 0.65 | -0.01 | 0.984 | 0.306 | 55.77 | 2.4 |
| 18.1 | 0.89 | 0.93 | 0.85 | 0.05 | 0.60 | 0.58 | 0.63 | 0.01 | 0.990 | 0.303 | 55.61 | 2.3 |
| 18.2 | 0.92 | 0.96 | 0.86 | 0.04 | 0.60 | 0.58 | 0.60 | -0.02 | 1.000 | 0.296 | 54.67 | 2.2 |
| 18.3 | 0.94 | 0.99 | 0.91 | 0.07 | 0.58 | 0.59 | 0.59 | -0.02 | 1.016 | 0.289 | 53.60 | 2.1 |
| 18.4 | 0.97 | 1.02 | 0.95 | 0.08 | 0.57 | 0.59 | 0.62 | 0.01 | 1.031 | 0.288 | 53.64 | 2.0 |
| 18.5 | 0.99 | 1.03 | 0.92 | 0.07 | 0.56 | 0.63 | 0.61 | 0.01 | 1.031 | 0.292 | 54.70 | 2.1 |
| 18.6 | 1.06 | 1.02 | 0.99 | 0.08 | 0.58 | 0.65 | 0.59 | 0.03 | 1.052 | 0.289 | 54.43 | 2.0 |
| 18.7 | 1.03 | 1.04 | 0.99 | 0.05 | 0.65 | 0.63 | 0.64 | 0.05 | 1.056 | 0.305 | 57.82 | 2.2 |
| 18.8 | 1.02 | 1.04 | 1.00 | 0.04 | 0.58 | 0.66 | 0.61 | 0.04 | 1.052 | 0.293 | 55.89 | 2.1 |
| 18.9 | 1.07 | 1.04 | 1.01 | 0.04 | 0.58 | 0.62 | 0.61 | 0.04 | 1.059 | 0.285 | 54.60 | 2.0 |
| 19.0 | 1.08 | 1.07 | 1.03 | 0.05 | 0.60 | 0.61 | 0.61 | 0.04 | 1.067 | 0.283 | 54.59 | 2.0 |
| 19.1 | 1.14 | 1.09 | 1.08 | 0.02 | 0.63 | 0.63 | 0.61 | 0.07 | 1.088 | 0.287 | 55.47 | 2.0 |
| 19.2 | 1.14 | 1.10 | 1.09 | 0.01 | 0.64 | 0.63 | 0.63 | 0.04 | 1.093 | 0.291 | 56.62 | 2.1 |
| 19.5 | 1.14 | 1.19 | 1.12 | 0.03 | 0.63 | 0.64 | 0.66 | 0.03 | 1.111 | 0.291 | 57.47 | 2.1 |
| 20.0 | 1.16 | 1.18 | 1.13 | -0.01 | 0.68 | 0.73 | 0.66 | 0.02 | 1.120 | 0.307 | 62.19 | 2.4 |
| 20.5 | 1.26 | 1.22 | 1.21 | 0.02 | 0.74 | 0.75 | 0.70 | -0.02 | 1.154 | 0.316 | 65.72 | 2.6 |
| 21.0 | 1.29 | 1.23 | 1.27 | 0.02 | 0.83 | 0.78 | 0.69 | 0.01 | 1.171 | 0.328 | 69.89 | 2.8 |
| 21.5 | 1.26 | 1.23 | 1.33 | 0.00 | 0.94 | 0.85 | 0.84 | 0.00 | 1.188 | 0.368 | 80.24 | 3.5 |
| 22.0 | 1.12 | 1.23 | 1.23 | 0.02 | 0.95 | 0.86 | 0.95 | -0.03 | 1.163 | 0.396 | 88.25 | 3.8 |
| 22.5 | 1.20 | 1.31 | 1.24 | 0.06 | 0.90 | 0.88 | 0.85 | 0.00 | 1.178 | 0.373 | 85.12 | 3.5 |
| 23.0 | 1.23 | 1.29 | 1.32 | 0.03 | 0.91 | 0.99 | 0.90 | 0.02 | 1.196 | 0.390 | 90.89 | 3.8 |
| 23.5 | 1.32 | 1.37 | 1.49 | -0.05 | 0.96 | 1.18 | 1.60 | 0.06 | 1.278 | 0.488 | 116.33 | 5.8 |
| 24.0 | 1.17 | 1.16 | 1.23 | 0.07 | 0.92 | 0.96 | 0.93 | 0.01 | 1.161 | 0.404 | 98.20 | 3.9 |
| 24.5 | 1.92 | 2.36 | 1.59 | 0.06 | 1.08 | 1.40 | 1.38 | 0.24 | 1.466 | 0.439 | 109.06 | 6.6 |
| 25.0 | 0.88 | 0.85 | 0.38 | 0.11 | 1.25 | 1.17 | 1.06 | 0.04 | 1.016 | 0.571 | 144.69 | 8.0 |

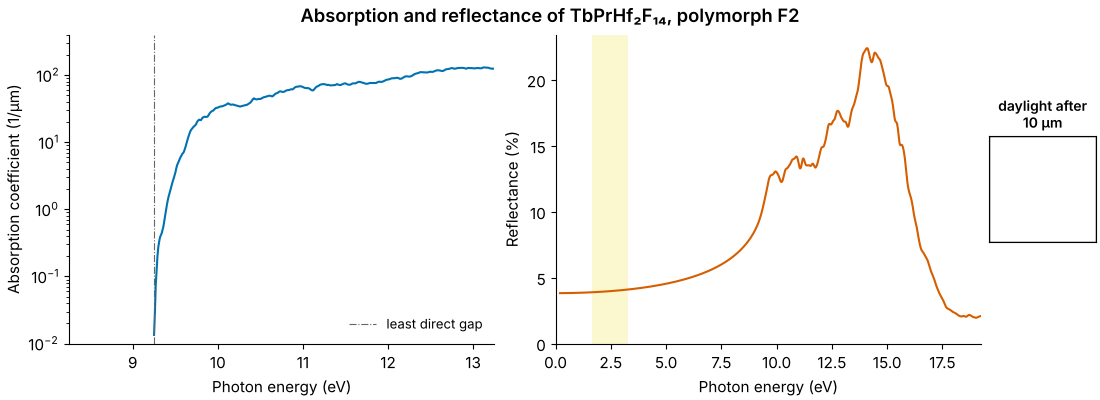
Ordering S18 (C2). The absorption coefficient of the mean permittivity (left), and the reflectance face on as a mean over polarisations, smoothed by 0.05 eV (middle), moved up by 1.51 eV to HSE06's gap. Yellow marks the visible range. The square is the colour of daylight after 10 µm of the crystal, with no loss to reflection.

Daylight that has passed 10 µm of the crystal has the CIELAB coordinates L* 100, a* 0, b* 0, which is colourless. With no shift it has L* 100, a* 0, b* 0, which is colourless. Daylight and the eye are the CIE's standards, D65 and the observer of 1931.

These are the most prominent peaks of the mean ε₂ between bands below 19 eV, after smoothing by 0.1 eV. The shares are those of the transitions within 0.25 eV of each, by the shells on which they start and end.

| Energy (eV) | ε₂ | Largest shares |
| --- | --- | --- |
| 13.80 | 3.41 | F p → Hf d 26%, F p → Tb d 23% and F p → Pr d 18% |

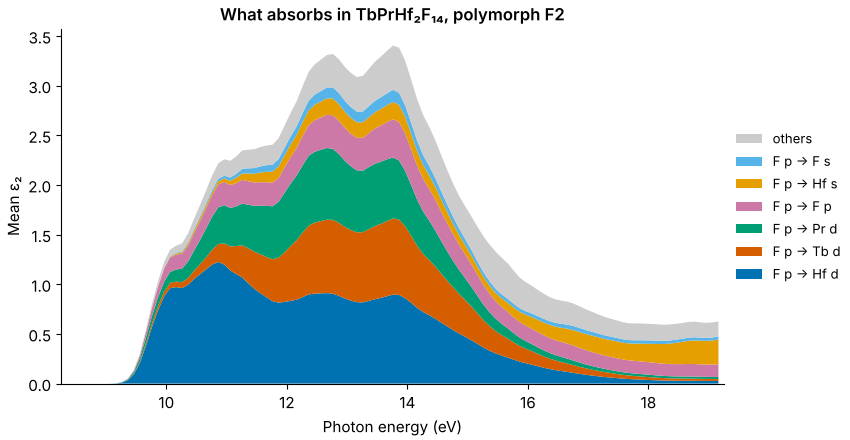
Ordering S18 (C2). The mean ε₂, moved up by 1.51 eV to HSE06's gap, smoothed by 0.1 eV and split by the shells on which its transitions start and end. The shares are those at the coarser mesh's points, by the states' weights in the atoms' spheres.

#### Energy loss and films

A fast electron loses energy in proportion to −Im(1/ε), which peaks at a plasmon, where ε₁ passes through zero. A peak at which ε₁ stays far from zero comes from transitions between bands, and the main plasmon can lie above the range shown. Local fields, which are left out, move such peaks, and transitions above 30 eV count here only by their static part.

A free-standing film of thickness d passes the share |(1 − r²) e^(iδ) / (1 − r² e^(2iδ))|² of the light, with r = (√ε − 1)/(√ε + 1) and δ = 2π √ε d/λ. The table gives it in %, for the mean permittivity.

| Wavelength (nm) | 50 nm | 200 nm | 1000 nm |
| --- | --- | --- | --- |
| 193 | 94.0 | 87.2 | 81.4 |
| 248 | 85.4 | 83.4 | 84.1 |
| 355 | 85.4 | 89.6 | 84.8 |
| 405 | 87.0 | 85.0 | 85.6 |
| 486 | 89.5 | 92.8 | 95.8 |
| 589 | 92.0 | 100.0 | 99.1 |
| 656 | 93.2 | 98.7 | 85.8 |
| 1064 | 97.1 | 86.1 | 94.5 |
| 1550 | 98.6 | 87.3 | 99.0 |
| 2500 | 99.4 | 92.9 | 95.1 |

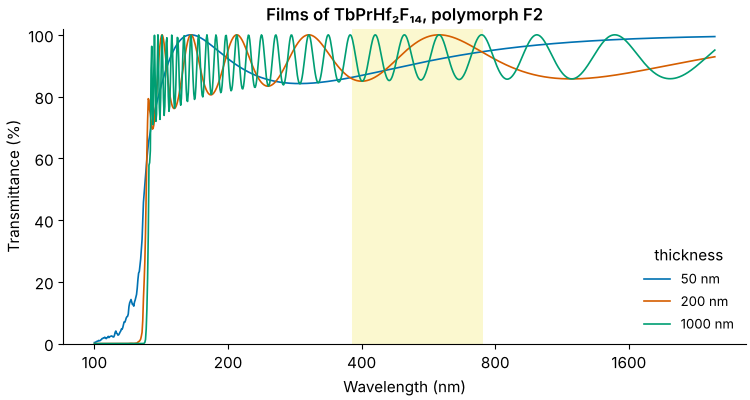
Ordering S18 (C2). The transmittance of free-standing films of fine grains, with their interference fringes, moved up by 1.51 eV to HSE06's gap. Yellow marks the visible range.

#### Refractive index

Under the gap the principal indices are the roots of the tensor's eigenvalues, and the birefringence is the greatest less the least. The lattice's part, which lowers the index in the infrared, is left out.

| Wavelength (nm) | Least | Middle | Greatest | Mean | Birefringence |
| --- | --- | --- | --- | --- | --- |
| 193 | 1.584 | 1.585 | 1.599 | 1.589 | 0.015 |
| 248 | 1.537 | 1.537 | 1.550 | 1.541 | 0.013 |
| 355 | 1.507 | 1.507 | 1.518 | 1.511 | 0.011 |
| 405 | 1.501 | 1.501 | 1.512 | 1.505 | 0.011 |
| 486 | 1.495 | 1.495 | 1.506 | 1.499 | 0.011 |
| 589 | 1.491 | 1.491 | 1.502 | 1.495 | 0.011 |
| 656 | 1.489 | 1.490 | 1.500 | 1.493 | 0.011 |
| 1064 | 1.485 | 1.485 | 1.496 | 1.489 | 0.010 |
| 1550 | 1.484 | 1.484 | 1.494 | 1.487 | 0.010 |
| 2500 | 1.483 | 1.483 | 1.493 | 1.487 | 0.010 |
| 5000 | 1.483 | 1.483 | 1.493 | 1.486 | 0.010 |

The Abbe number is (n₅₈₉ − 1)/(n₄₈₆ − n₆₅₆) = 0.4947/0.00587 = 84. Infrared phonons and excitons, which are missing, would both lower it.

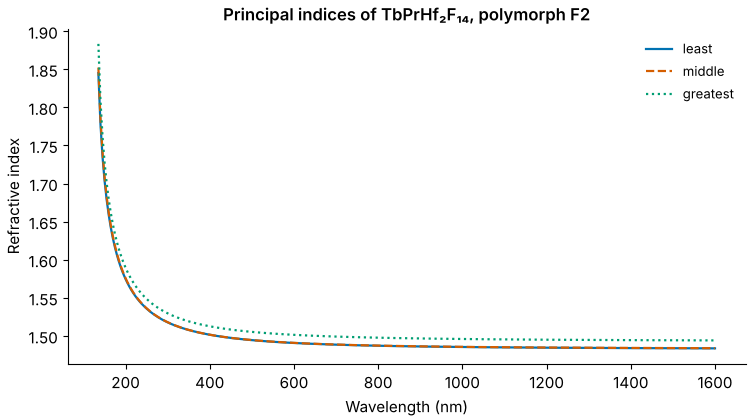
Ordering S18 (C2). The three principal refractive indices where the crystal doesn't absorb by direct transitions, moved up by 1.51 eV to HSE06's gap. The lattice's part is left out.

Up to 6.94 eV the mean permittivity fits Sellmeier's form n² = 1.3936 + 0.8152 λ²/(λ² − 0.01045), with λ in µm, and misses by 2.0e-04 as a root mean square. From it come the group index, n − λ dn/dλ, and the dispersion of the group velocity, λ³/(2πc²) d²n/dλ². The lattice's part, which turns the dispersion negative in the infrared, is left out.

| Wavelength (nm) | Index | Group index | Dispersion (fs²/mm) |
| --- | --- | --- | --- |
| 193 | 1.590 | 1.868 | 417 |
| 248 | 1.541 | 1.672 | 214 |
| 355 | 1.511 | 1.564 | 111 |
| 405 | 1.505 | 1.544 | 92 |
| 486 | 1.499 | 1.525 | 72 |
| 589 | 1.495 | 1.512 | 57 |
| 656 | 1.493 | 1.507 | 50 |
| 1064 | 1.489 | 1.494 | 29 |
| 1550 | 1.487 | 1.490 | 20 |
| 2500 | 1.487 | 1.488 | 12 |

#### Excitons

The gap is indirect, so this is the exciton between the two band edges, and not the one that light makes directly. The band structure's run gave the edges' curvatures along x, y and z, as inverse masses in units of the free electron's: 0.052, 0.063, 0.084 for holes and 0.283, 0.315, 0.199 for electrons. Their means are 0.066 and 0.266, so the reduced mass is μ = 1/(0.066 + 0.266) = 3.012. With the electronic permittivity ε = 2.21, the hydrogen model binds an exciton by 13.606 eV × μ/ε² = 8402 meV, at a radius of 0.529 Å × ε/μ = 0.4 Å. That radius is under 8 Å, the least at which the model is trusted here, so the number only says that the exciton is tightly bound.

#### Error bars

Each value was found again from the coarser mesh's spectrum, and with the gap raised by its own error bar. Its error bar is the root of the sum of the two changes' squares. That covers the sampling of the Brillouin zone alone. The last column has each value with r²SCAN+rVV10's own gap, and so shows how much it hangs on the functional. Neither covers excitons, local fields or the lattice's motion.

|  | Finer mesh | Coarser mesh | Gap raised by its error bar | ± | With no shift |
| --- | --- | --- | --- | --- | --- |
| Mean electronic permittivity after the shift | 2.209 | 2.207 | 2.208 | 0.001 | 2.339 |
| Least principal permittivity | 2.198 | 2.196 | 2.198 | 0.002 | 2.327 |
| Greatest principal permittivity | 2.229 | 2.227 | 2.229 | 0.002 | 2.363 |
| Mean index at 589 nm | 1.4947 | 1.4942 | 1.4946 | 0.0005 | 1.5416 |
| Birefringence at 589 nm without local fields | 0.0107 | 0.0108 | 0.0107 | 0.0000 | 0.0122 |
| Abbe number | 84.3 | 84.3 | 84.3 | 0.0 | 63.6 |
| Energy at which absorption first reaches 1 per µm (eV) | 9.393 | 9.402 | 9.395 | 0.009 | 7.891 |
| Absorption 0.5 eV above the least direct gap (1/µm) | 19.37 | 18.96 | 19.29 | 0.41 | 15.77 |
| Absorption 1 eV above the least direct gap (1/µm) | 34.26 | 34.22 | 34.19 | 0.09 | 28.53 |
| Reflectance at 589 nm (%) | 3.93 | 3.93 | 3.93 | 0.01 | 4.54 |

The error bar of HSE06's gaps is the 0.0024 eV between its two meshes, and covers the mesh alone.

### Ordering S16 (P-1)

#### Set-up

The cell has 36 atoms, and these vectors in Å, which fix the axes x, y and z and all fractional coordinates: a₁ = (5.3792, -0.0012, 0.0001); a₂ = (2.6184, 9.4696, -0.0088); a₃ = (2.6090, 1.7061, 9.7514). The 4f electrons of Pr and Tb are kept in the core, so their levels, moments and transitions are left out. The ground state is that of r²SCAN+rVV10 in VASP, at 600 eV on a 5×3×3 mesh, with 284 valence electrons.

```
       N       E                     dE             d eps       ncg     rms          rms(c)
DAV:   1    -0.543289585190E+03   -0.54329E+03   -0.12073E+01 10587   0.146E+01    0.829E+01
DAV:   2    -0.542927356921E+03    0.36223E+00   -0.15555E+00 12171   0.732E+00    0.524E+01
DAV:   3    -0.542932288268E+03   -0.49313E-02   -0.47289E-01 12234   0.281E+00    0.166E+00
DAV:   4    -0.542909471376E+03    0.22817E-01   -0.15013E-01 12387   0.229E+00    0.150E+00
DAV:   5    -0.542908918234E+03    0.55314E-03   -0.12480E-02 12540   0.616E-01    0.145E+00
DAV:   6    -0.542908882431E+03    0.35803E-04   -0.83291E-04 13575   0.186E-01    0.905E-02
DAV:   7    -0.542908867286E+03    0.15145E-04   -0.79210E-05 10290   0.675E-02    0.390E-02
DAV:   8    -0.542908864669E+03    0.26174E-05   -0.17232E-05  6573   0.313E-02
   1 F= -.54290886E+03 E0= -.54290886E+03  d E =-.714813E-26
```

Its density was then held while many empty bands were found on other meshes. ε₂ is the sum of the squared dipoles of all the vertical transitions at each energy, integrated by tetrahedra, and ε₁ follows from it by the Kramers–Kronig relation. This treats electrons and holes as independent, so it has no excitons, no local fields and no transitions that need a phonon. These are the optical run's main settings.

```
ENCUT = 600
NBANDS = 291
ISMEAR = -5
SIGMA = 0.03
METAGGA = R2SCAN
LUSE_VDW = True
BPARAM = 11.95
CPARAM = 0.0093
ICHARG = 11
LOPTICS = True
OMEGAMAX = 120
NEDOS = 12001
CSHIFT = 1e-06
```

#### Convergence

On the 4×2×2 mesh VASP's real part begins with the static tensor:

```
  frequency dependent      REAL DIELECTRIC FUNCTION (independent particle, no local field effects) density-density
     E(ev)        X           Y           Z          XY          YZ          ZX
    0.000000    2.317730    2.341564    2.331274   -0.003397   -0.015261   -0.001840
```

On the 5×3×3 mesh VASP's real part begins with the static tensor:

```
  frequency dependent      REAL DIELECTRIC FUNCTION (independent particle, no local field effects) density-density
     E(ev)        X           Y           Z          XY          YZ          ZX
    0.000000    2.319006    2.342951    2.332627   -0.003546   -0.015270   -0.001997
```

| Mesh | Distinct points | Bands | Complete to (eV) | Least direct gap (eV) | ε₁(0) along x | Along y | Along z | Mean |
| --- | --- | --- | --- | --- | --- | --- | --- | --- |
| 4×2×2 | 12 | 300 | 29.02 | 7.725 | 2.318 | 2.342 | 2.331 | 2.330 |
| 5×3×3 | 23 | 300 | 28.95 | 7.725 | 2.319 | 2.343 | 2.333 | 2.332 |

A run is complete up to its top band's lowest level, measured from the valence top. VASP rounds the number of bands up to suit its processors, so two meshes can have unlike numbers. The finer mesh is the one used from here on. As a check, the static limit was also summed directly from the dipoles at the mesh's points, as ε = 1 + (8π e²/V) Σ w r²/ΔE, where r² is the squared dipole as a mean over x, y and z, with e² = 14.400 eV Å, V = 496.84 Å³ and w each point's weight with its spins. That gives 2.330, against 2.332 from VASP. Up to 26 eV, where both runs are complete, this sum is 2.165 on the coarser mesh and 2.165 on the finer. The table shows how this sum and the oscillator strengths build up with the transitions' energy.

| Up to (eV) | ε₁(0) so far | Electrons' worth of strength |
| --- | --- | --- |
| 8 | 1.001 | 0.02 |
| 9 | 1.082 | 2.19 |
| 10 | 1.229 | 6.99 |
| 11 | 1.391 | 13.42 |
| 12 | 1.570 | 21.98 |
| 13 | 1.725 | 30.64 |
| 14 | 1.808 | 36.04 |
| 15 | 1.852 | 39.41 |
| 16 | 1.883 | 42.02 |
| 18 | 1.929 | 46.82 |
| 20 | 1.979 | 53.31 |
| 22 | 2.034 | 62.12 |
| 24 | 2.107 | 76.06 |
| 26 | 2.165 | 89.14 |
| 28 | 2.214 | 101.81 |
| 30 | 2.254 | 113.99 |
| all | 2.330 | 151.10 |

A complete set of bands would give about the cell's 284 electrons, so 133 are missing, all in transitions above 28.95 eV. One electron's strength at the energy ΔE adds (4π e² ħ²/mV)/ΔE² = 2.78 eV²/ΔE² to the static permittivity. So the permittivity here is too low, by at most 133 × 2.78/28.95² = 0.44, and by less as far as those transitions lie higher.

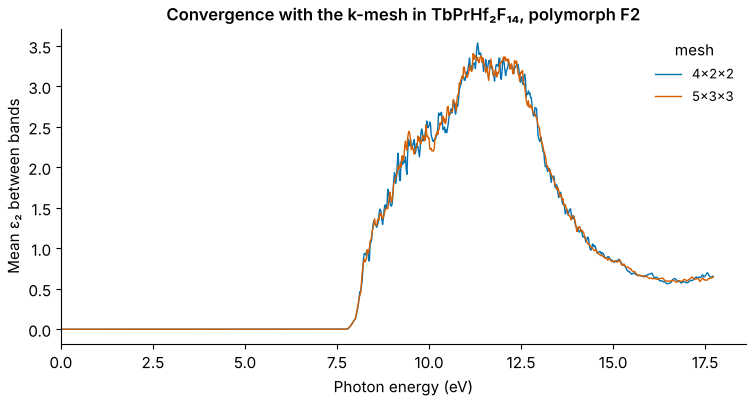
Ordering S16 (P-1). The mean ε₂ of transitions between bands on each k-mesh, as calculated, with no shift and no further smoothing.

#### The gap

The band edges were sought on the finer mesh and in a further run at the held density, at Γ and at the band edges' own points. These are VASP's levels in eV round the gap, where the edges and the least direct gap lie.

```
 k-point     2 :       0.4000    0.3333    0.0000
  band No.  band energies     occupation
    141      -1.3300      2.00000
    142      -1.2540      2.00000
    143       6.7078      0.00000
    144       6.7602      0.00000
 k-point     1 :       0.0000    0.0000    0.0000
  band No.  band energies     occupation
    141      -1.3342      2.00000
    142      -1.3029      2.00000
    143       6.4220      0.00000
    144       6.5948      0.00000
```

So r²SCAN+rVV10 has the valence top at (0.4, 0.333, 0) and the conduction bottom at Γ, and its gap is 6.4220 − (-1.2540) = 7.676 eV. The least direct gap is 7.725 eV, at Γ.

A semilocal functional tends to make gaps too narrow, so the levels were calculated again in the hybrid HSE06. A gap needs fewer k-points than a spectrum does. It was run at 500 eV on a 3×2×2 mesh, with the band edges' own points added at no weight where the mesh lacks them. r²SCAN was run first with the same settings and no rVV10, to give the starting orbitals and a gap to compare with.

```
 k-point     9 :       0.4000    0.3333    0.0000
  band No.  band energies     occupation
    141      -1.3215      2.00000
    142      -1.2464      2.00000
    143       6.7357      0.00000
    144       6.7855      0.00000
 k-point     1 :       0.0000    0.0000    0.0000
  band No.  band energies     occupation
    141      -1.3258      2.00000
    142      -1.2942      2.00000
    143       6.4592      0.00000
    144       6.6251      0.00000
```

Its gap is 6.4592 − (-1.2464) = 7.706 eV, and its least direct gap among these few points 7.753 eV. The hybrid then took these settings and cycles.

```
ENCUT = 500
NBANDS = 174
GGA = PE
LHFCALC = True
HFSCREEN = 0.20787
PRECFOCK = Fast
```

```
       N       E                     dE             d eps       ncg     rms          rms(c)
DAV:   1    -0.316444536294E+03   -0.31644E+03   -0.68609E+00  3558   0.103E+01    0.178E+02
DAV:   2    -0.316507687748E+03   -0.63151E-01   -0.47039E-01  4854   0.266E+00    0.180E+02
DAV:   3    -0.316492336451E+03    0.15351E-01   -0.28381E-02  4902   0.624E-01    0.145E+02
DAV:   4    -0.316485006008E+03    0.73304E-02   -0.85019E-03  3630   0.336E-01    0.112E+02
DAV:   5    -0.316482287915E+03    0.27181E-02   -0.46019E-03  3474   0.230E-01    0.866E+01
DAV:   6    -0.316481326700E+03    0.96122E-03   -0.17469E-03  2850   0.179E-01    0.659E+01
DAV:   7    -0.316481025190E+03    0.30151E-03   -0.12466E-03  2460   0.150E-01
   1 F= -.31648103E+03 E0= -.31648103E+03  d E =-.385293E-66
```

These are its levels at every point that was run.

```
 k-point     1 :       0.0000    0.0000    0.0000
  band No.  band energies     occupation
    141      -2.4321      2.00000
    142      -2.4003      2.00000
    143       6.8629      0.00000
    144       7.0584      0.00000
 k-point     2 :       0.3333    0.0000    0.0000
  band No.  band energies     occupation
    141      -2.4298      2.00000
    142      -2.3893      2.00000
    143       7.1023      0.00000
    144       7.1616      0.00000
 k-point     3 :       0.0000    0.5000    0.0000
  band No.  band energies     occupation
    141      -2.4234      2.00000
    142      -2.3891      2.00000
    143       6.9892      0.00000
    144       6.9956      0.00000
 k-point     4 :       0.3333    0.5000    0.0000
  band No.  band energies     occupation
    141      -2.4306      2.00000
    142      -2.3564      2.00000
    143       7.1093      0.00000
    144       7.1799      0.00000
 k-point     5 :       0.0000    0.0000    0.5000
  band No.  band energies     occupation
    141      -2.4464      2.00000
    142      -2.4271      2.00000
    143       6.9349      0.00000
    144       7.0117      0.00000
 k-point     6 :       0.3333    0.0000    0.5000
  band No.  band energies     occupation
    141      -2.4240      2.00000
    142      -2.4054      2.00000
    143       7.1057      0.00000
    144       7.2074      0.00000
 k-point     7 :       0.0000    0.5000    0.5000
  band No.  band energies     occupation
    141      -2.4463      2.00000
    142      -2.4155      2.00000
    143       6.9172      0.00000
    144       7.0112      0.00000
 k-point     8 :       0.3333    0.5000    0.5000
  band No.  band energies     occupation
    141      -2.4094      2.00000
    142      -2.3951      2.00000
    143       7.1019      0.00000
    144       7.1871      0.00000
 k-point     9 :       0.4000    0.3333    0.0000
  band No.  band energies     occupation
    141      -2.4303      2.00000
    142      -2.3524      2.00000
    143       7.1715      0.00000
    144       7.2203      0.00000
```

The valence top lies at (0.4, 0.333, 0) and the conduction bottom at Γ, so the gap is 6.8629 − (-2.3524) = 9.215 eV. Among these points the least direct gap is 9.263 eV, at Γ. At the same settings the hybrid thus changes the gap by +1.510 eV. Those settings, with no rVV10, a lower cutoff and fewer points, take the gap from r²SCAN+rVV10's 7.676 to 7.706 eV, which no error bar here covers. Against the gap of the spectrum's own bands, HSE06's lies 9.2153 − 7.6760 = 1.5393 eV higher. Moving all their empty levels up by that puts their least direct gap at 7.725 + 1.539 = 9.26 eV.

For an error bar both were run again on a 2×1×1 mesh. First r²SCAN, then HSE06:

```
 k-point     3 :       0.4000    0.3333    0.0000
  band No.  band energies     occupation
    141      -1.3205      2.00000
    142      -1.2454      2.00000
    143       6.7361      0.00000
    144       6.7859      0.00000
 k-point     1 :       0.0000    0.0000    0.0000
  band No.  band energies     occupation
    141      -1.3250      2.00000
    142      -1.2933      2.00000
    143       6.4595      0.00000
    144       6.6255      0.00000
```

```
 k-point     3 :       0.4000    0.3333    0.0000
  band No.  band energies     occupation
    141      -2.4309      2.00000
    142      -2.3535      2.00000
    143       7.1724      0.00000
    144       7.2212      0.00000
 k-point     1 :       0.0000    0.0000    0.0000
  band No.  band energies     occupation
    141      -2.4344      2.00000
    142      -2.4023      2.00000
    143       6.8655      0.00000
    144       7.0608      0.00000
```

Here the gaps are 6.4595 − (-1.2454) = 7.705 eV and 6.8655 − (-2.3535) = 9.219 eV, so the hybrid's change is +1.514 eV. HSE06's gaps on the two meshes differ by |9.2153 − 9.2190| = 0.0037 eV.

Heavy atoms' orbitals make up part of the band edges, so r²SCAN was also run with spinors and spin–orbit coupling, self-consistently on a 3×2×2 mesh with the band edges' own points added. Without the coupling it gave edges that are already printed above. These are the edges with it, where each level holds one electron.

```
 k-point     9 :       0.4000    0.3333    0.0000
  band No.  band energies     occupation
    281      -1.3210      1.00000
    282      -1.3210      1.00000
    283      -1.2462      1.00000
    284      -1.2462      1.00000
    285       6.6729      0.00000
    286       6.6729      0.00000
    287       6.7207      0.00000
    288       6.7207      0.00000
 k-point     1 :       0.0000    0.0000    0.0000
  band No.  band energies     occupation
    281      -1.3257      1.00000
    282      -1.3257      1.00000
    283      -1.2940      1.00000
    284      -1.2940      1.00000
    285       6.4145      0.00000
    286       6.4145      0.00000
    287       6.5786      0.00000
    288       6.5786      0.00000
```

The gap goes from 6.4592 − (-1.2464) = 7.706 eV to 6.4145 − (-1.2462) = 7.661 eV, a change of -0.045 eV. Added to HSE06's gap, that gives 9.17 eV. The spectrum below leaves the coupling out.

#### Which transitions are allowed

A transition's oscillator strength along an axis is f = ΔE |r|² / (ħ²/2m), with r the dipole between its two states, read from VASP's file WAVEDER. It is added up over degenerate levels, for one spin. ħ²/2m is 3.810 eV Å². Here and below, physical constants are CODATA's. V1 is the highest filled band and C1 the lowest empty one. Here a transition counts as allowed if f reaches 0.05 along some axis, as forbidden if it stays under 0.001, and as weak in between. These are the lowest at the points of the further run, among those from at most the 11 highest filled bands to at most the 7 lowest empty ones, with r²SCAN+rVV10's own energies.

At Γ:

| ΔE (eV) | From | To | r² along x, y, z (Å²) | f along x | f along y | f along z | Kind |
| --- | --- | --- | --- | --- | --- | --- | --- |
| 7.725 | V1 (F p 99%) | C1 (Hf d 60%, Pr d 19% and Tb d 13%) | 0.0000, 0.0000, 0.0000 | 0.0000 | 0.0000 | 0.0000 | forbidden |
| 7.756 | V2 (F p 99%) | C1 (Hf d 60%, Pr d 19% and Tb d 13%) | 0.0001, 0.0004, 0.0003 | 0.0002 | 0.0009 | 0.0006 | forbidden |
| 7.777 | V3 (F p 99%) | C1 (Hf d 60%, Pr d 19% and Tb d 13%) | 0.0000, 0.0000, 0.0000 | 0.0000 | 0.0000 | 0.0000 | forbidden |
| 7.798 | V4 (F p 99%) | C1 (Hf d 60%, Pr d 19% and Tb d 13%) | 0.0000, 0.0000, 0.0000 | 0.0000 | 0.0000 | 0.0000 | forbidden |
| 7.812 | V5 (F p 99%) | C1 (Hf d 60%, Pr d 19% and Tb d 13%) | 0.0009, 0.0015, 0.0004 | 0.0019 | 0.0032 | 0.0007 | weak |
| 7.848 | V6 (F p 99%) | C1 (Hf d 60%, Pr d 19% and Tb d 13%) | 0.0038, 0.0000, 0.0004 | 0.0079 | 0.0001 | 0.0008 | weak |
| 7.866 | V7 (F p 99%) | C1 (Hf d 60%, Pr d 19% and Tb d 13%) | 0.0024, 0.0002, 0.0008 | 0.0049 | 0.0003 | 0.0016 | weak |
| 7.876 | V8 (F p 99%) | C1 (Hf d 60%, Pr d 19% and Tb d 13%) | 0.0000, 0.0000, 0.0000 | 0.0000 | 0.0000 | 0.0000 | forbidden |
| 7.898 | V1 (F p 99%) | C2 (Hf d 67% and Pr d 11%) | 0.0008, 0.0012, 0.0000 | 0.0016 | 0.0025 | 0.0001 | weak |
| 7.919 | V9 (F p 98%) | C1 (Hf d 60%, Pr d 19% and Tb d 13%) | 0.0000, 0.0000, 0.0000 | 0.0000 | 0.0000 | 0.0000 | forbidden |
| 7.929 | V2 (F p 99%) | C2 (Hf d 67% and Pr d 11%) | 0.0000, 0.0000, 0.0000 | 0.0000 | 0.0000 | 0.0000 | forbidden |
| 7.950 | V3 (F p 99%) | C2 (Hf d 67% and Pr d 11%) | 0.0019, 0.0027, 0.0004 | 0.0040 | 0.0056 | 0.0008 | weak |

At (0.4, 0.333, 0):

| ΔE (eV) | From | To | r² along x, y, z (Å²) | f along x | f along y | f along z | Kind |
| --- | --- | --- | --- | --- | --- | --- | --- |
| 7.962 | V1 (F p 99%) | C1 (Hf d 70% and Pr d 13%) | 0.0003, 0.0000, 0.0003 | 0.0005 | 0.0000 | 0.0005 | forbidden |
| 8.014 | V1 (F p 99%) | C2 (Hf d 68%, Pr d 12% and F p 11%) | 0.0000, 0.0006, 0.0008 | 0.0000 | 0.0014 | 0.0017 | weak |
| 8.038 | V2 (F p 99%) | C1 (Hf d 70% and Pr d 13%) | 0.0032, 0.0059, 0.0003 | 0.0068 | 0.0125 | 0.0006 | weak |
| 8.054 | V1 (F p 99%) | C3 (Hf d 81% and F p 12%) | 0.0000, 0.0002, 0.0000 | 0.0000 | 0.0005 | 0.0000 | forbidden |
| 8.077 | V1 (F p 99%) | C4 (Hf d 77% and F p 12%) | 0.0000, 0.0001, 0.0008 | 0.0001 | 0.0001 | 0.0018 | weak |
| 8.081 | V3 (F p 99%) | C1 (Hf d 70% and Pr d 13%) | 0.0010, 0.0011, 0.0001 | 0.0022 | 0.0023 | 0.0002 | weak |
| 8.090 | V2 (F p 99%) | C2 (Hf d 68%, Pr d 12% and F p 11%) | 0.0006, 0.0107, 0.0002 | 0.0013 | 0.0227 | 0.0004 | weak |
| 8.104 | V1 (F p 99%) | C5 (Hf d 77% and F p 12%) | 0.0003, 0.0023, 0.0001 | 0.0007 | 0.0050 | 0.0003 | weak |
| 8.111 | V4 (F p 98%) | C1 (Hf d 70% and Pr d 13%) | 0.0006, 0.0017, 0.0002 | 0.0013 | 0.0036 | 0.0004 | weak |
| 8.130 | V1 (F p 99%) | C6 (Hf d 78% and F p 12%) | 0.0035, 0.0003, 0.0001 | 0.0075 | 0.0006 | 0.0002 | weak |
| 8.130 | V2 (F p 99%) | C3 (Hf d 81% and F p 12%) | 0.0007, 0.0075, 0.0002 | 0.0016 | 0.0160 | 0.0004 | weak |
| 8.134 | V3 (F p 99%) | C2 (Hf d 68%, Pr d 12% and F p 11%) | 0.0002, 0.0034, 0.0003 | 0.0005 | 0.0073 | 0.0006 | weak |

The lowest transition, at Γ, goes from F p 99% to Hf d 60%, Pr d 19% and Tb d 13%. It is forbidden. None of the transitions listed is allowed.

#### The spectrum

These are rows of VASP's imaginary part, every 0.1 eV and then every 0.5, on the 5×3×3 mesh, from just under the gap, before any shift.

```
  frequency dependent IMAGINARY DIELECTRIC FUNCTION (independent particle, no local field effects) density-density
     E(ev)      X         Y         Z        XY        YZ        ZX
    7.500000    0.000000    0.000000    0.000000    0.000000    0.000000    0.000000
    7.600000    0.000000    0.000000    0.000000    0.000000    0.000000    0.000000
    7.700000    0.000000    0.000000    0.000000    0.000000    0.000000    0.000000
    7.800000    0.020853    0.008182    0.003035   -0.001370   -0.002451    0.000963
    7.900000    0.090089    0.071115    0.022263    0.031959    0.009606    0.003209
    8.000000    0.126407    0.194136    0.080128    0.045076    0.037891    0.009629
    8.100000    0.378826    0.581541    0.202790    0.080863    0.109758    0.018481
    8.200000    0.782797    1.016846    0.419198    0.007770    0.183759   -0.003075
    8.300000    0.713082    1.226610    0.738016   -0.083930    0.179686    0.075689
    8.400000    1.049123    1.309071    0.969380   -0.046485    0.289923    0.095895
    8.500000    1.172074    1.588118    1.215009   -0.237782    0.015888    0.044897
    8.600000    1.318449    1.375301    1.354150   -0.075783    0.168795   -0.049563
    8.700000    1.584097    1.441512    1.304704    0.051903    0.025552   -0.032379
    8.800000    1.333410    1.523874    1.504557    0.084774   -0.016608   -0.087348
    8.900000    1.244397    1.615696    1.955709    0.065884   -0.169307   -0.137152
    9.000000    1.143550    1.772936    1.870822   -0.025356   -0.045123   -0.035539
    9.100000    1.383811    2.179986    2.022239   -0.037535   -0.038774   -0.096726
    9.200000    1.727168    2.450133    1.815371    0.033034   -0.314063    0.103604
    9.300000    1.678025    2.279185    2.282777   -0.027844   -0.453141    0.095324
    9.400000    2.234143    2.141875    2.173275   -0.088420   -0.528425    0.082403
    9.500000    2.249198    2.286115    2.444300    0.014618   -0.442723   -0.109520
    9.600000    2.045943    1.931443    2.460654   -0.171517   -0.335574    0.024835
    9.700000    2.269279    2.357170    2.539390   -0.003447   -0.157583    0.121883
    9.800000    2.308047    2.221669    2.581422    0.061036   -0.229773    0.039167
    9.900000    2.302409    2.157406    2.525540    0.028356   -0.188685    0.189021
   10.000000    2.343986    2.304400    2.568521    0.000420   -0.049069   -0.013742
   10.100000    2.172757    2.216175    2.172485    0.063147   -0.067913    0.031686
   10.200000    2.500254    2.153646    2.518621    0.087398   -0.111778   -0.099201
   10.300000    2.608061    2.275034    2.771556   -0.012193    0.003596   -0.097465
   10.400000    2.608640    2.262467    2.705107   -0.019385   -0.039460   -0.129500
   10.500000    2.765625    2.655610    2.847094   -0.232614    0.053300   -0.134911
   10.600000    2.738777    2.541890    2.786380   -0.193531   -0.000637   -0.099235
   10.700000    2.725069    2.858765    2.795129   -0.071045    0.131582    0.056488
   10.800000    2.899880    3.033521    2.751419   -0.158112   -0.002358   -0.138032
   10.900000    3.190616    3.227975    3.003562   -0.091624    0.090594   -0.193493
   11.000000    3.042871    3.248002    3.136686   -0.141466    0.288687   -0.009850
   11.100000    2.997409    3.258482    3.577001    0.007092    0.295355   -0.067440
   11.200000    3.327835    3.614750    3.457711   -0.019647    0.081640    0.118116
   11.300000    3.300586    3.094791    3.599233   -0.086818   -0.188310   -0.106756
   11.400000    3.213733    3.388377    3.520662   -0.134783    0.123926   -0.058145
   11.500000    3.200861    3.124312    3.429959    0.052250    0.150082   -0.033061
   11.600000    3.245697    2.980005    3.290878    0.010631    0.134127   -0.011842
   11.700000    3.370600    2.893710    3.460705    0.080294   -0.063594    0.084265
   11.800000    3.527604    2.828077    3.267821    0.037149   -0.038106    0.250276
   11.900000    3.523490    2.974770    2.979320    0.100840   -0.145477   -0.047063
   12.000000    3.400287    3.222356    3.329771    0.208673    0.004390   -0.137707
   12.100000    3.737797    3.080159    3.203672    0.244251   -0.161261   -0.204592
   12.200000    3.478023    3.114127    3.046302    0.185097   -0.316815   -0.063455
   12.300000    3.306265    3.203531    2.931101    0.175923   -0.406165   -0.015269
   12.400000    3.417360    3.322460    3.009264    0.105417   -0.378890    0.013500
   12.500000    3.095833    3.259350    3.187863    0.080454   -0.537920   -0.192724
   12.600000    3.171122    3.194393    2.591426   -0.077322   -0.234043    0.069006
   12.700000    3.136131    2.897479    2.534332   -0.073213   -0.089334    0.067451
   12.800000    2.806937    2.895675    2.564407   -0.199130   -0.228596    0.266490
   12.900000    2.673980    2.759100    2.415725   -0.356368   -0.092639    0.213789
   13.000000    2.645347    2.559867    2.292636   -0.124809   -0.078245    0.075209
   13.100000    2.335987    2.273174    2.135883   -0.074701    0.017778   -0.009626
   13.200000    1.958116    2.064169    2.009974   -0.114235    0.006743    0.027996
   13.300000    1.830203    2.092928    1.892131   -0.101699    0.030475   -0.044795
   13.400000    1.778165    1.830853    1.878329   -0.073554   -0.076838    0.010416
   13.500000    1.804284    1.750722    1.701173    0.005306    0.001399    0.011879
   13.600000    1.664319    1.537476    1.729463    0.030520   -0.011427    0.046778
   13.700000    1.433863    1.606180    1.572779    0.090273    0.047459    0.053012
   13.800000    1.357927    1.412745    1.428427    0.010863   -0.032523    0.087468
   13.900000    1.437426    1.433337    1.335947    0.016837   -0.059000    0.049315
   14.000000    1.241577    1.248594    1.273353    0.024626    0.026211    0.024452
   14.100000    1.266735    1.335747    1.207488    0.064095    0.051115    0.014444
   14.200000    1.164438    1.254678    1.174219    0.044409    0.080134   -0.011536
   14.300000    1.026776    1.066208    1.082776    0.013530    0.071411   -0.002774
   14.400000    0.923301    1.040058    1.072512   -0.020002    0.030611   -0.021885
   14.500000    0.957623    0.956035    0.998944    0.008136    0.027992    0.064778
   14.600000    0.945762    0.903939    0.971738    0.039968    0.023096   -0.021348
   14.700000    0.927616    0.938804    0.899456    0.037584    0.015726   -0.048944
   14.800000    0.836786    0.915378    0.914083    0.028785   -0.004909   -0.030239
   14.900000    0.817220    0.853069    0.940896    0.001226    0.028430   -0.028587
   15.000000    0.785019    0.853602    0.898230    0.020532    0.017232   -0.015902
   15.100000    0.799370    0.810160    0.889336   -0.001064    0.022469   -0.004418
   15.200000    0.818492    0.814492    0.873439    0.040393   -0.002819   -0.052130
   15.300000    0.807211    0.803830    0.807955   -0.011109   -0.001417   -0.047210
   15.400000    0.760981    0.755009    0.798615   -0.013050    0.010402   -0.021220
   15.500000    0.702807    0.713975    0.767657   -0.005775   -0.010928   -0.013659
   15.600000    0.685855    0.684691    0.754073    0.003040   -0.026362   -0.017714
   15.700000    0.650233    0.640038    0.702146   -0.000799   -0.021919   -0.002723
   15.800000    0.633945    0.645774    0.706812   -0.006096   -0.013587   -0.010182
   15.900000    0.627648    0.637159    0.718614   -0.003120   -0.021685   -0.005377
   16.000000    0.590165    0.608925    0.689422   -0.004388   -0.015521    0.000642
   16.100000    0.576513    0.607797    0.698204   -0.018825   -0.014348    0.021802
   16.200000    0.567683    0.597050    0.686062   -0.012980   -0.009275    0.008014
   16.300000    0.608535    0.589221    0.696215    0.007313   -0.018607   -0.012314
   16.400000    0.591124    0.574446    0.643010    0.030725   -0.009490   -0.010834
   16.500000    0.565902    0.595060    0.626471    0.025587    0.003118   -0.017588
   16.600000    0.586525    0.597968    0.628548   -0.006690    0.005434   -0.009318
   16.700000    0.572650    0.594825    0.589685    0.004213   -0.017898   -0.010281
   16.800000    0.603293    0.598750    0.588039    0.025410   -0.020429   -0.013390
   16.900000    0.630556    0.579113    0.609135   -0.002308    0.026101   -0.000943
   17.000000    0.625173    0.569413    0.580436   -0.011243    0.033296   -0.022460
   17.100000    0.645732    0.615335    0.607224    0.008265    0.023639   -0.009527
   17.200000    0.626996    0.627174    0.619107   -0.011365    0.039605   -0.021380
   17.300000    0.668769    0.590154    0.611582   -0.042169    0.036080    0.004947
   17.400000    0.656826    0.574132    0.617333   -0.002125    0.027916    0.019000
   17.500000    0.611343    0.577235    0.636384    0.007969    0.041584    0.001490
   17.600000    0.622214    0.619104    0.621787    0.004718    0.060051    0.006811
   17.700000    0.636936    0.653068    0.648652    0.020852    0.052984    0.009299
   18.000000    0.662443    0.678881    0.659792   -0.005363    0.034573   -0.002446
   18.500000    0.715907    0.689951    0.614166   -0.019253    0.002682    0.001798
   19.000000    0.760575    0.784331    0.720683    0.004095   -0.004354    0.007197
   19.500000    0.788529    0.847544    0.709001   -0.018156    0.008444    0.001958
   20.000000    0.812773    0.961614    0.853922    0.005885    0.046281    0.001322
   20.500000    0.855647    0.942791    0.911661    0.001580   -0.025126   -0.015286
   21.000000    0.881591    0.854414    0.851839    0.006316   -0.011375    0.016441
   21.500000    1.023064    0.893861    0.908182   -0.005410    0.037219    0.026027
   22.000000    1.102729    0.990929    1.350947    0.042528    0.038645    0.029147
   22.500000    0.915368    0.911753    0.878113    0.000541   -0.005906    0.005606
   23.000000    1.037327    0.971284    1.309124    0.072517    0.040692    0.110712
```

Every transition under 30 eV was moved up by the 1.539 eV that brings the gap to HSE06's, with its dipole kept, and ε₁ was found again. That takes the mean static permittivity from 2.33 to 2.20, with principal values from 2.19 to 2.22.

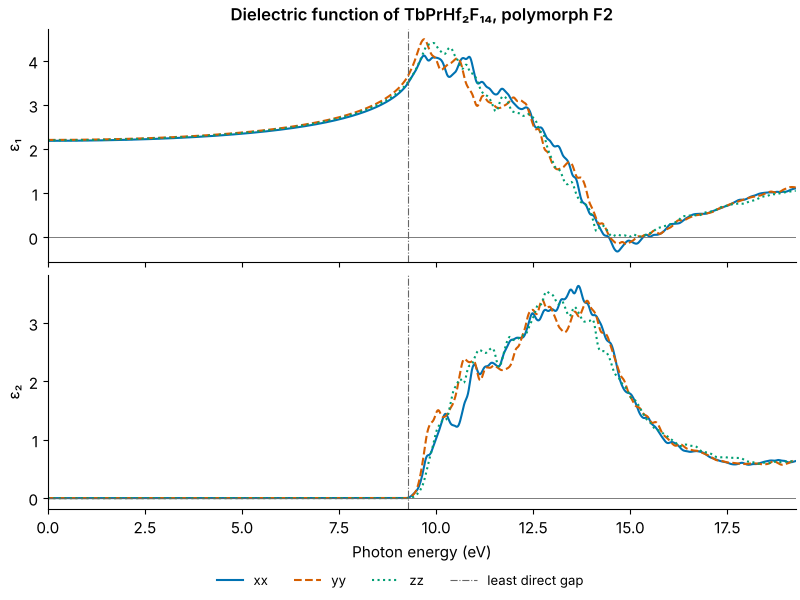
Ordering S16 (P-1). The real (top) and imaginary (bottom) diagonal parts of the dielectric tensor from independent transitions in r²SCAN+rVV10, moved up by 1.54 eV to HSE06's gap, smoothed by 0.05 eV.

The table gives the tensor that results, in the axes above, each value as a mean over 0.02 eV. The complex index is n + ik = √ε, the absorption coefficient is α = 4πk/λ, and the reflectance face on is |(√ε − 1)/(√ε + 1)|². In the table n, k and α are those of the mean of the tensor's diagonal, and R is the mean over its three principal polarisations.

| Energy (eV) | ε₁ xx | ε₁ yy | ε₁ zz | ε₁ xy | ε₁ xz | ε₁ yz | ε₂ xx | ε₂ yy | ε₂ zz | ε₂ xy | ε₂ xz | ε₂ yz | n | k | α (1/µm) | R (%) |
| --- | --- | --- | --- | --- | --- | --- | --- | --- | --- | --- | --- | --- | --- | --- | --- | --- |
| 0.0 | 2.19 | 2.21 | 2.20 | 0.00 | 0.00 | -0.01 | 0.00 | 0.00 | 0.00 | 0.00 | 0.00 | 0.00 | 1.483 | 0.000 | 0.00 | 3.8 |
| 0.5 | 2.19 | 2.21 | 2.20 | 0.00 | 0.00 | -0.01 | 0.00 | 0.00 | 0.00 | 0.00 | 0.00 | 0.00 | 1.484 | 0.000 | 0.00 | 3.8 |
| 1.0 | 2.19 | 2.22 | 2.21 | 0.00 | 0.00 | -0.01 | 0.00 | 0.00 | 0.00 | 0.00 | 0.00 | 0.00 | 1.485 | 0.000 | 0.00 | 3.8 |
| 1.5 | 2.20 | 2.22 | 2.21 | 0.00 | 0.00 | -0.01 | 0.00 | 0.00 | 0.00 | 0.00 | 0.00 | 0.00 | 1.487 | 0.000 | 0.00 | 3.8 |
| 2.0 | 2.21 | 2.23 | 2.22 | 0.00 | 0.00 | -0.01 | 0.00 | 0.00 | 0.00 | 0.00 | 0.00 | 0.00 | 1.491 | 0.000 | 0.00 | 3.9 |
| 2.5 | 2.22 | 2.25 | 2.24 | 0.00 | 0.00 | -0.01 | 0.00 | 0.00 | 0.00 | 0.00 | 0.00 | 0.00 | 1.495 | 0.000 | 0.00 | 3.9 |
| 3.0 | 2.24 | 2.26 | 2.25 | 0.00 | 0.00 | -0.01 | 0.00 | 0.00 | 0.00 | 0.00 | 0.00 | 0.00 | 1.501 | 0.000 | 0.00 | 4.0 |
| 3.5 | 2.26 | 2.28 | 2.27 | 0.00 | 0.00 | -0.01 | 0.00 | 0.00 | 0.00 | 0.00 | 0.00 | 0.00 | 1.508 | 0.000 | 0.00 | 4.1 |
| 4.0 | 2.29 | 2.31 | 2.30 | 0.00 | 0.00 | -0.01 | 0.00 | 0.00 | 0.00 | 0.00 | 0.00 | 0.00 | 1.516 | 0.000 | 0.00 | 4.2 |
| 4.5 | 2.32 | 2.34 | 2.33 | 0.00 | 0.00 | -0.02 | 0.00 | 0.00 | 0.00 | 0.00 | 0.00 | 0.00 | 1.526 | 0.000 | 0.00 | 4.3 |
| 5.0 | 2.35 | 2.38 | 2.37 | 0.00 | 0.00 | -0.02 | 0.00 | 0.00 | 0.00 | 0.00 | 0.00 | 0.00 | 1.538 | 0.000 | 0.00 | 4.5 |
| 5.5 | 2.39 | 2.42 | 2.41 | 0.00 | 0.00 | -0.02 | 0.00 | 0.00 | 0.00 | 0.00 | 0.00 | 0.00 | 1.552 | 0.000 | 0.00 | 4.7 |
| 6.0 | 2.44 | 2.48 | 2.46 | 0.00 | 0.00 | -0.02 | 0.00 | 0.00 | 0.00 | 0.00 | 0.00 | 0.00 | 1.568 | 0.000 | 0.00 | 4.9 |
| 6.5 | 2.50 | 2.54 | 2.53 | 0.00 | 0.00 | -0.02 | 0.00 | 0.00 | 0.00 | 0.00 | 0.00 | 0.00 | 1.589 | 0.000 | 0.00 | 5.2 |
| 7.0 | 2.58 | 2.62 | 2.60 | -0.01 | 0.00 | -0.02 | 0.00 | 0.00 | 0.00 | 0.00 | 0.00 | 0.00 | 1.613 | 0.000 | 0.00 | 5.5 |
| 7.5 | 2.68 | 2.72 | 2.70 | -0.01 | 0.00 | -0.02 | 0.00 | 0.00 | 0.00 | 0.00 | 0.00 | 0.00 | 1.643 | 0.000 | 0.00 | 5.9 |
| 8.0 | 2.80 | 2.86 | 2.83 | -0.01 | 0.00 | -0.02 | 0.00 | 0.00 | 0.00 | 0.00 | 0.00 | 0.00 | 1.682 | 0.000 | 0.00 | 6.5 |
| 8.3 | 2.89 | 2.96 | 2.93 | -0.01 | 0.00 | -0.02 | 0.00 | 0.00 | 0.00 | 0.00 | 0.00 | 0.00 | 1.712 | 0.000 | 0.00 | 6.9 |
| 8.4 | 2.93 | 3.01 | 2.97 | -0.01 | 0.00 | -0.02 | 0.00 | 0.00 | 0.00 | 0.00 | 0.00 | 0.00 | 1.723 | 0.000 | 0.00 | 7.0 |
| 8.5 | 2.97 | 3.05 | 3.01 | -0.01 | 0.00 | -0.02 | 0.00 | 0.00 | 0.00 | 0.00 | 0.00 | 0.00 | 1.735 | 0.000 | 0.00 | 7.2 |
| 8.6 | 3.01 | 3.10 | 3.05 | -0.01 | 0.00 | -0.02 | 0.00 | 0.00 | 0.00 | 0.00 | 0.00 | 0.00 | 1.748 | 0.000 | 0.00 | 7.4 |
| 8.7 | 3.06 | 3.15 | 3.10 | -0.01 | 0.00 | -0.02 | 0.00 | 0.00 | 0.00 | 0.00 | 0.00 | 0.00 | 1.762 | 0.000 | 0.00 | 7.6 |
| 8.8 | 3.11 | 3.21 | 3.15 | -0.01 | 0.00 | -0.02 | 0.00 | 0.00 | 0.00 | 0.00 | 0.00 | 0.00 | 1.777 | 0.000 | 0.00 | 7.8 |
| 8.9 | 3.17 | 3.28 | 3.21 | -0.01 | 0.00 | -0.02 | 0.00 | 0.00 | 0.00 | 0.00 | 0.00 | 0.00 | 1.794 | 0.000 | 0.00 | 8.1 |
| 9.0 | 3.24 | 3.35 | 3.28 | -0.01 | 0.00 | -0.02 | 0.00 | 0.00 | 0.00 | 0.00 | 0.00 | 0.00 | 1.814 | 0.000 | 0.00 | 8.4 |
| 9.1 | 3.31 | 3.44 | 3.35 | -0.01 | 0.00 | -0.02 | 0.00 | 0.00 | 0.00 | 0.00 | 0.00 | 0.00 | 1.836 | 0.000 | 0.00 | 8.7 |
| 9.2 | 3.40 | 3.55 | 3.44 | -0.01 | 0.00 | -0.01 | 0.00 | 0.00 | 0.00 | 0.00 | 0.00 | 0.00 | 1.861 | 0.000 | 0.00 | 9.1 |
| 9.3 | 3.53 | 3.70 | 3.55 | 0.00 | 0.00 | -0.01 | 0.00 | 0.00 | 0.00 | 0.00 | 0.00 | 0.00 | 1.895 | 0.000 | 0.03 | 9.6 |
| 9.4 | 3.67 | 3.89 | 3.68 | 0.02 | 0.00 | 0.01 | 0.06 | 0.05 | 0.01 | 0.01 | 0.00 | 0.00 | 1.936 | 0.010 | 0.96 | 10.2 |
| 9.5 | 3.81 | 4.13 | 3.85 | -0.01 | 0.00 | 0.03 | 0.12 | 0.13 | 0.06 | 0.04 | 0.01 | 0.03 | 1.983 | 0.026 | 2.53 | 10.9 |
| 9.6 | 4.03 | 4.41 | 4.04 | -0.05 | 0.00 | 0.05 | 0.28 | 0.37 | 0.14 | 0.06 | 0.02 | 0.06 | 2.041 | 0.065 | 6.28 | 11.8 |
| 9.7 | 4.26 | 4.56 | 4.28 | -0.09 | 0.01 | 0.05 | 0.58 | 0.77 | 0.29 | 0.02 | -0.02 | 0.13 | 2.093 | 0.131 | 12.88 | 12.7 |
| 9.8 | 3.93 | 4.26 | 4.38 | -0.15 | 0.02 | -0.05 | 0.71 | 1.17 | 0.62 | 0.05 | 0.06 | 0.17 | 2.057 | 0.203 | 20.13 | 12.4 |
| 9.9 | 4.13 | 4.05 | 4.42 | -0.09 | -0.03 | -0.07 | 0.82 | 1.26 | 0.81 | -0.15 | 0.04 | 0.21 | 2.063 | 0.233 | 23.41 | 12.6 |
| 10.0 | 4.12 | 4.08 | 4.38 | -0.09 | -0.06 | -0.25 | 0.98 | 1.46 | 1.20 | -0.17 | 0.04 | 0.13 | 2.068 | 0.294 | 29.79 | 13.0 |
| 10.1 | 4.08 | 3.72 | 4.21 | 0.16 | -0.09 | -0.13 | 1.20 | 1.46 | 1.22 | -0.17 | -0.01 | 0.11 | 2.026 | 0.319 | 32.66 | 12.5 |
| 10.2 | 3.96 | 3.87 | 4.11 | 0.12 | -0.05 | -0.29 | 1.43 | 1.42 | 1.42 | 0.01 | -0.02 | 0.11 | 2.025 | 0.351 | 36.29 | 12.7 |
| 10.3 | 3.63 | 3.95 | 4.30 | 0.07 | -0.07 | -0.34 | 1.35 | 1.44 | 1.36 | 0.01 | -0.07 | 0.04 | 2.019 | 0.343 | 35.79 | 12.5 |
| 10.4 | 3.65 | 3.92 | 4.29 | 0.01 | -0.02 | -0.31 | 1.25 | 1.55 | 1.68 | 0.00 | -0.13 | -0.10 | 2.022 | 0.370 | 39.01 | 12.7 |
| 10.5 | 3.69 | 4.01 | 3.95 | 0.02 | 0.07 | -0.17 | 1.22 | 1.76 | 1.88 | -0.07 | -0.08 | -0.07 | 2.011 | 0.403 | 42.85 | 12.8 |
| 10.6 | 3.99 | 3.99 | 3.97 | -0.02 | 0.02 | -0.31 | 1.23 | 2.11 | 2.12 | 0.11 | -0.05 | 0.11 | 2.045 | 0.445 | 47.79 | 13.7 |
| 10.7 | 4.12 | 3.73 | 3.76 | 0.05 | 0.19 | -0.45 | 1.55 | 2.51 | 1.96 | 0.09 | -0.09 | -0.23 | 2.029 | 0.495 | 53.67 | 13.9 |
| 10.8 | 3.95 | 3.48 | 4.04 | -0.07 | 0.05 | -0.41 | 1.71 | 2.40 | 2.29 | -0.07 | 0.18 | -0.44 | 2.025 | 0.527 | 57.68 | 14.1 |
| 10.9 | 4.06 | 3.31 | 3.61 | -0.11 | 0.04 | -0.15 | 2.27 | 2.44 | 2.25 | 0.10 | 0.06 | -0.39 | 1.999 | 0.581 | 64.15 | 14.3 |
| 11.0 | 3.64 | 3.04 | 3.65 | 0.00 | -0.14 | 0.09 | 2.42 | 2.44 | 2.47 | -0.08 | 0.00 | -0.59 | 1.957 | 0.624 | 69.62 | 14.4 |
| 11.1 | 3.49 | 2.95 | 3.45 | -0.09 | 0.07 | 0.13 | 2.16 | 1.97 | 2.60 | -0.16 | -0.07 | -0.23 | 1.908 | 0.587 | 66.09 | 13.3 |
| 11.2 | 3.55 | 3.29 | 3.27 | 0.12 | 0.08 | 0.20 | 2.22 | 2.04 | 2.48 | 0.07 | 0.11 | -0.20 | 1.926 | 0.584 | 66.34 | 13.5 |
| 11.3 | 3.32 | 3.10 | 3.22 | 0.03 | 0.02 | 0.09 | 2.25 | 2.21 | 2.44 | -0.01 | 0.10 | -0.29 | 1.892 | 0.608 | 69.63 | 13.4 |
| 11.4 | 3.33 | 3.00 | 3.10 | -0.02 | -0.01 | 0.21 | 2.39 | 2.21 | 2.53 | 0.14 | 0.21 | -0.19 | 1.882 | 0.632 | 73.01 | 13.6 |
| 11.5 | 3.26 | 2.96 | 2.87 | -0.05 | -0.19 | 0.32 | 2.29 | 2.30 | 2.58 | 0.06 | 0.07 | -0.20 | 1.855 | 0.644 | 75.03 | 13.5 |
| 11.6 | 3.22 | 2.94 | 2.94 | -0.02 | -0.13 | 0.19 | 2.24 | 2.30 | 2.16 | -0.05 | 0.09 | -0.03 | 1.845 | 0.606 | 71.19 | 12.8 |
| 11.7 | 3.43 | 3.01 | 3.28 | -0.03 | -0.20 | 0.11 | 2.41 | 2.21 | 2.40 | 0.06 | -0.03 | -0.09 | 1.903 | 0.615 | 72.90 | 13.6 |
| 11.8 | 3.29 | 3.00 | 3.21 | -0.08 | -0.09 | 0.24 | 2.58 | 2.20 | 2.62 | -0.03 | -0.17 | 0.03 | 1.895 | 0.651 | 77.89 | 13.9 |
| 11.9 | 3.19 | 3.10 | 2.98 | -0.14 | -0.08 | 0.14 | 2.80 | 2.27 | 2.80 | 0.05 | -0.09 | 0.08 | 1.889 | 0.693 | 83.63 | 14.4 |
| 12.0 | 3.04 | 3.28 | 2.90 | -0.20 | -0.03 | 0.14 | 2.64 | 2.45 | 2.60 | -0.12 | -0.17 | 0.04 | 1.881 | 0.682 | 82.92 | 14.2 |
| 12.1 | 2.93 | 3.05 | 2.86 | -0.08 | 0.06 | 0.09 | 2.76 | 2.54 | 2.67 | -0.18 | -0.16 | 0.06 | 1.860 | 0.715 | 87.66 | 14.4 |
| 12.2 | 2.93 | 3.16 | 2.80 | 0.07 | 0.07 | 0.12 | 2.81 | 2.84 | 2.87 | -0.14 | 0.02 | 0.12 | 1.879 | 0.755 | 93.38 | 15.2 |
| 12.3 | 3.04 | 3.11 | 2.79 | -0.07 | -0.11 | 0.03 | 2.83 | 2.90 | 2.81 | -0.17 | 0.01 | 0.11 | 1.884 | 0.754 | 94.05 | 15.2 |
| 12.4 | 2.96 | 2.77 | 2.77 | 0.05 | 0.03 | 0.17 | 3.00 | 3.24 | 2.99 | -0.11 | -0.15 | 0.10 | 1.873 | 0.822 | 103.27 | 16.1 |
| 12.5 | 2.52 | 2.53 | 2.69 | 0.09 | 0.21 | 0.11 | 3.25 | 3.33 | 3.12 | -0.17 | -0.14 | 0.30 | 1.833 | 0.882 | 111.79 | 16.7 |
| 12.6 | 2.45 | 2.50 | 2.64 | 0.19 | 0.08 | -0.03 | 3.06 | 3.01 | 3.36 | -0.14 | 0.09 | 0.24 | 1.812 | 0.868 | 110.83 | 16.3 |
| 12.7 | 2.54 | 2.37 | 2.38 | 0.09 | 0.12 | -0.24 | 3.04 | 3.34 | 3.19 | -0.02 | 0.07 | 0.13 | 1.794 | 0.889 | 114.40 | 16.6 |
| 12.8 | 2.36 | 1.83 | 2.32 | 0.09 | -0.11 | -0.18 | 3.24 | 3.23 | 3.62 | -0.02 | 0.14 | -0.06 | 1.757 | 0.957 | 124.20 | 17.6 |
| 12.9 | 2.27 | 1.92 | 1.92 | 0.18 | 0.01 | 0.07 | 3.14 | 3.30 | 3.45 | -0.12 | -0.06 | -0.03 | 1.719 | 0.959 | 125.37 | 17.3 |
| 13.0 | 2.09 | 1.67 | 1.74 | 0.25 | 0.03 | -0.08 | 3.30 | 3.22 | 3.55 | 0.02 | -0.05 | 0.08 | 1.682 | 0.997 | 131.37 | 17.9 |
| 13.1 | 2.13 | 1.54 | 1.56 | 0.17 | 0.10 | -0.19 | 3.18 | 3.07 | 3.37 | 0.09 | -0.07 | 0.17 | 1.642 | 0.976 | 129.53 | 17.3 |
| 13.2 | 2.10 | 1.60 | 1.61 | 0.17 | 0.13 | -0.27 | 3.48 | 2.90 | 3.39 | 0.08 | 0.03 | -0.01 | 1.655 | 0.984 | 131.62 | 17.5 |
| 13.3 | 1.84 | 1.60 | 1.22 | 0.08 | 0.07 | -0.27 | 3.32 | 2.80 | 3.26 | 0.11 | 0.17 | -0.04 | 1.589 | 0.985 | 132.75 | 17.2 |
| 13.4 | 1.79 | 1.68 | 1.17 | 0.11 | -0.16 | -0.26 | 3.47 | 2.91 | 3.13 | 0.08 | 0.13 | -0.12 | 1.594 | 0.995 | 135.17 | 17.5 |
| 13.5 | 1.34 | 1.70 | 1.33 | 0.12 | -0.05 | -0.11 | 3.62 | 3.10 | 3.18 | 0.12 | -0.16 | -0.06 | 1.591 | 1.037 | 141.88 | 18.3 |
| 13.6 | 1.45 | 1.35 | 0.92 | 0.04 | 0.01 | -0.36 | 3.51 | 3.30 | 3.28 | 0.23 | -0.09 | 0.01 | 1.553 | 1.083 | 149.33 | 19.4 |
| 13.7 | 0.91 | 1.38 | 0.81 | -0.08 | 0.11 | -0.32 | 3.66 | 3.14 | 3.21 | 0.20 | -0.17 | -0.32 | 1.505 | 1.108 | 153.86 | 19.9 |
| 13.8 | 0.70 | 1.18 | 0.79 | -0.08 | 0.08 | -0.17 | 3.27 | 3.36 | 3.01 | 0.14 | -0.07 | -0.41 | 1.453 | 1.106 | 154.71 | 19.8 |
| 13.9 | 0.71 | 0.90 | 0.70 | -0.19 | 0.08 | -0.02 | 3.36 | 3.45 | 3.03 | 0.19 | -0.06 | -0.42 | 1.439 | 1.141 | 160.70 | 20.5 |
| 14.0 | 0.49 | 0.72 | 0.61 | -0.19 | -0.01 | -0.05 | 3.05 | 3.17 | 3.01 | 0.05 | -0.12 | -0.46 | 1.368 | 1.123 | 159.41 | 20.3 |
| 14.1 | 0.40 | 0.49 | 0.05 | -0.20 | 0.22 | 0.30 | 3.09 | 3.11 | 2.94 | 0.08 | -0.08 | -0.29 | 1.300 | 1.173 | 167.58 | 22.1 |
| 14.2 | 0.25 | 0.23 | 0.26 | -0.23 | 0.22 | 0.22 | 2.98 | 2.87 | 2.53 | -0.07 | 0.00 | -0.09 | 1.236 | 1.131 | 162.74 | 21.4 |
| 14.3 | 0.04 | 0.38 | 0.27 | -0.22 | 0.20 | 0.19 | 2.87 | 2.90 | 2.54 | -0.17 | 0.22 | -0.26 | 1.226 | 1.129 | 163.65 | 21.5 |
| 14.4 | 0.06 | 0.17 | 0.16 | -0.17 | 0.01 | 0.25 | 2.66 | 2.80 | 2.51 | -0.22 | 0.19 | -0.13 | 1.182 | 1.126 | 164.28 | 21.7 |
| 14.5 | -0.06 | -0.05 | 0.00 | 0.09 | -0.12 | 0.21 | 2.66 | 2.54 | 2.35 | -0.17 | 0.15 | -0.13 | 1.114 | 1.130 | 166.08 | 22.4 |
| 14.6 | -0.30 | -0.14 | 0.08 | 0.10 | -0.08 | 0.23 | 2.42 | 2.39 | 2.09 | -0.16 | 0.00 | -0.03 | 1.044 | 1.102 | 163.00 | 22.5 |
| 14.7 | -0.39 | -0.16 | 0.09 | 0.03 | 0.03 | 0.13 | 2.08 | 2.23 | 2.10 | -0.04 | 0.01 | 0.03 | 0.997 | 1.071 | 159.52 | 22.5 |
| 14.8 | -0.23 | -0.03 | 0.03 | 0.08 | -0.05 | 0.07 | 1.89 | 2.04 | 1.93 | -0.07 | 0.00 | 0.01 | 0.969 | 1.008 | 151.21 | 20.8 |
| 14.9 | -0.11 | -0.15 | 0.06 | 0.12 | 0.02 | 0.09 | 1.81 | 1.90 | 1.92 | -0.05 | 0.00 | -0.09 | 0.952 | 0.987 | 149.06 | 20.4 |
| 15.0 | -0.09 | -0.08 | 0.01 | 0.15 | 0.00 | 0.15 | 1.82 | 1.73 | 1.71 | 0.00 | 0.02 | -0.03 | 0.922 | 0.951 | 144.53 | 19.9 |
| 15.1 | -0.12 | -0.06 | 0.12 | 0.08 | 0.02 | 0.11 | 1.67 | 1.58 | 1.67 | 0.02 | 0.05 | -0.01 | 0.900 | 0.912 | 139.64 | 19.1 |
| 15.2 | -0.17 | 0.04 | -0.02 | 0.08 | 0.02 | 0.13 | 1.48 | 1.57 | 1.57 | 0.11 | 0.02 | 0.03 | 0.864 | 0.892 | 137.41 | 19.3 |
| 15.3 | -0.04 | -0.01 | 0.02 | 0.02 | 0.02 | 0.05 | 1.36 | 1.47 | 1.51 | 0.01 | 0.04 | -0.04 | 0.847 | 0.853 | 132.34 | 18.2 |
| 15.4 | 0.09 | 0.10 | 0.05 | 0.01 | -0.03 | 0.08 | 1.34 | 1.40 | 1.32 | 0.04 | 0.05 | -0.06 | 0.847 | 0.798 | 124.54 | 16.3 |
| 15.5 | -0.03 | 0.02 | 0.11 | 0.04 | -0.03 | 0.18 | 1.36 | 1.35 | 1.34 | 0.00 | 0.03 | 0.00 | 0.831 | 0.813 | 127.64 | 17.3 |
| 15.6 | 0.08 | 0.20 | 0.15 | 0.03 | -0.04 | 0.12 | 1.27 | 1.32 | 1.21 | 0.06 | 0.02 | 0.04 | 0.841 | 0.753 | 119.01 | 15.1 |
| 15.7 | 0.05 | 0.11 | 0.23 | 0.01 | -0.03 | 0.11 | 1.17 | 1.32 | 1.18 | 0.04 | 0.01 | 0.05 | 0.825 | 0.740 | 117.79 | 15.0 |
| 15.8 | 0.10 | 0.08 | 0.22 | -0.03 | -0.04 | 0.05 | 1.05 | 1.13 | 1.14 | 0.04 | 0.00 | 0.10 | 0.790 | 0.702 | 112.42 | 14.6 |
| 15.9 | 0.15 | 0.17 | 0.26 | -0.02 | -0.02 | 0.02 | 0.97 | 1.06 | 1.11 | -0.02 | 0.00 | 0.02 | 0.793 | 0.660 | 106.30 | 13.2 |
| 16.0 | 0.29 | 0.19 | 0.27 | 0.03 | 0.00 | 0.03 | 0.93 | 1.00 | 1.03 | -0.01 | 0.04 | 0.03 | 0.797 | 0.620 | 100.52 | 11.8 |
| 16.1 | 0.29 | 0.27 | 0.32 | 0.02 | -0.08 | 0.04 | 0.95 | 0.91 | 0.98 | 0.03 | 0.00 | 0.02 | 0.800 | 0.591 | 96.51 | 11.0 |
| 16.2 | 0.32 | 0.38 | 0.34 | 0.01 | -0.05 | 0.03 | 0.92 | 0.88 | 0.93 | 0.02 | -0.03 | 0.03 | 0.813 | 0.560 | 91.89 | 9.7 |
| 16.3 | 0.33 | 0.37 | 0.45 | -0.01 | -0.02 | 0.02 | 0.84 | 0.94 | 0.88 | 0.03 | -0.02 | 0.00 | 0.821 | 0.540 | 89.19 | 9.0 |
| 16.4 | 0.42 | 0.39 | 0.50 | -0.03 | -0.03 | 0.05 | 0.78 | 0.87 | 0.91 | 0.01 | -0.01 | 0.05 | 0.835 | 0.511 | 84.98 | 8.0 |
| 16.5 | 0.45 | 0.45 | 0.48 | 0.00 | -0.01 | 0.03 | 0.79 | 0.83 | 0.89 | 0.01 | -0.01 | 0.02 | 0.841 | 0.498 | 83.26 | 7.5 |
| 16.6 | 0.51 | 0.47 | 0.50 | -0.01 | -0.02 | 0.01 | 0.81 | 0.82 | 0.91 | 0.00 | -0.01 | 0.02 | 0.859 | 0.492 | 82.77 | 7.1 |
| 16.7 | 0.55 | 0.51 | 0.50 | 0.02 | -0.04 | 0.01 | 0.81 | 0.83 | 0.90 | 0.02 | -0.03 | -0.01 | 0.870 | 0.486 | 82.24 | 6.8 |
| 16.8 | 0.55 | 0.52 | 0.51 | -0.04 | 0.00 | 0.03 | 0.79 | 0.78 | 0.80 | 0.01 | -0.04 | 0.00 | 0.859 | 0.460 | 78.39 | 6.3 |
| 16.9 | 0.53 | 0.53 | 0.56 | -0.01 | 0.02 | 0.02 | 0.78 | 0.76 | 0.78 | -0.01 | -0.04 | 0.02 | 0.861 | 0.448 | 76.75 | 6.0 |
| 17.0 | 0.55 | 0.55 | 0.58 | 0.00 | 0.01 | 0.00 | 0.72 | 0.74 | 0.79 | -0.01 | -0.02 | -0.01 | 0.864 | 0.433 | 74.55 | 5.6 |
| 17.1 | 0.59 | 0.57 | 0.59 | 0.00 | 0.01 | 0.01 | 0.69 | 0.70 | 0.75 | 0.01 | -0.01 | -0.01 | 0.868 | 0.411 | 71.17 | 5.1 |
| 17.2 | 0.61 | 0.60 | 0.61 | 0.00 | 0.02 | 0.02 | 0.67 | 0.65 | 0.69 | 0.00 | -0.01 | -0.02 | 0.870 | 0.384 | 66.93 | 4.5 |
| 17.3 | 0.65 | 0.66 | 0.67 | -0.01 | 0.01 | 0.04 | 0.64 | 0.65 | 0.69 | 0.00 | 0.00 | -0.01 | 0.892 | 0.369 | 64.75 | 4.0 |
| 17.4 | 0.69 | 0.69 | 0.71 | 0.00 | 0.01 | 0.03 | 0.62 | 0.62 | 0.70 | 0.00 | -0.01 | -0.02 | 0.907 | 0.357 | 62.95 | 3.6 |
| 17.5 | 0.71 | 0.72 | 0.71 | -0.01 | 0.02 | 0.04 | 0.61 | 0.61 | 0.69 | 0.00 | 0.00 | -0.01 | 0.913 | 0.348 | 61.77 | 3.4 |
| 17.6 | 0.75 | 0.76 | 0.74 | -0.01 | 0.02 | 0.04 | 0.58 | 0.61 | 0.68 | -0.01 | 0.01 | -0.01 | 0.930 | 0.336 | 59.89 | 3.1 |
| 17.7 | 0.80 | 0.79 | 0.75 | 0.02 | -0.01 | 0.05 | 0.58 | 0.60 | 0.69 | -0.01 | 0.02 | -0.01 | 0.943 | 0.331 | 59.29 | 2.9 |
| 17.8 | 0.85 | 0.81 | 0.78 | 0.03 | -0.01 | 0.04 | 0.59 | 0.59 | 0.69 | 0.00 | -0.01 | -0.01 | 0.960 | 0.326 | 58.74 | 2.8 |
| 17.9 | 0.84 | 0.84 | 0.75 | 0.02 | 0.00 | 0.05 | 0.62 | 0.59 | 0.69 | 0.03 | -0.01 | -0.02 | 0.960 | 0.329 | 59.60 | 2.8 |
| 18.0 | 0.87 | 0.88 | 0.79 | 0.00 | 0.00 | 0.06 | 0.57 | 0.59 | 0.63 | 0.03 | -0.01 | 0.00 | 0.970 | 0.308 | 56.19 | 2.4 |
| 18.1 | 0.92 | 0.90 | 0.82 | -0.02 | 0.00 | 0.04 | 0.57 | 0.58 | 0.62 | 0.01 | 0.00 | 0.02 | 0.986 | 0.301 | 55.23 | 2.3 |
| 18.2 | 0.94 | 0.92 | 0.83 | 0.00 | 0.00 | 0.03 | 0.59 | 0.60 | 0.61 | 0.00 | -0.01 | -0.01 | 0.994 | 0.301 | 55.45 | 2.2 |
| 18.3 | 0.99 | 0.95 | 0.89 | 0.00 | 0.00 | 0.06 | 0.59 | 0.59 | 0.59 | 0.01 | -0.01 | -0.02 | 1.013 | 0.292 | 54.08 | 2.1 |
| 18.4 | 1.00 | 0.96 | 0.92 | -0.02 | 0.01 | 0.09 | 0.62 | 0.56 | 0.59 | 0.00 | -0.01 | 0.02 | 1.021 | 0.289 | 53.87 | 2.1 |
| 18.5 | 1.01 | 1.00 | 0.91 | -0.01 | 0.00 | 0.06 | 0.63 | 0.59 | 0.62 | -0.01 | -0.02 | 0.03 | 1.030 | 0.298 | 55.83 | 2.2 |
| 18.6 | 1.02 | 1.04 | 0.98 | 0.01 | 0.02 | 0.04 | 0.65 | 0.60 | 0.60 | 0.01 | -0.01 | 0.03 | 1.048 | 0.294 | 55.33 | 2.1 |
| 18.7 | 1.02 | 1.01 | 0.97 | -0.02 | 0.01 | 0.06 | 0.64 | 0.64 | 0.64 | 0.00 | -0.02 | 0.03 | 1.046 | 0.305 | 57.85 | 2.2 |
| 18.8 | 1.04 | 1.01 | 0.99 | -0.02 | 0.03 | 0.05 | 0.66 | 0.60 | 0.61 | -0.02 | 0.00 | 0.03 | 1.050 | 0.297 | 56.55 | 2.1 |
| 18.9 | 1.03 | 1.05 | 1.00 | 0.04 | 0.02 | 0.03 | 0.62 | 0.55 | 0.61 | -0.02 | 0.02 | 0.04 | 1.052 | 0.281 | 53.87 | 1.9 |
| 19.0 | 1.01 | 1.09 | 1.01 | 0.02 | 0.01 | 0.05 | 0.63 | 0.59 | 0.63 | 0.01 | -0.02 | 0.03 | 1.060 | 0.291 | 56.06 | 2.1 |
| 19.1 | 1.07 | 1.15 | 1.04 | 0.01 | 0.00 | 0.04 | 0.61 | 0.61 | 0.61 | 0.00 | 0.02 | 0.07 | 1.080 | 0.282 | 54.65 | 2.0 |
| 19.2 | 1.10 | 1.14 | 1.05 | 0.01 | 0.00 | 0.01 | 0.62 | 0.64 | 0.63 | 0.01 | -0.01 | 0.06 | 1.087 | 0.291 | 56.67 | 2.1 |
| 19.5 | 1.17 | 1.18 | 1.11 | -0.01 | 0.03 | 0.02 | 0.61 | 0.67 | 0.64 | 0.00 | -0.02 | 0.03 | 1.112 | 0.289 | 57.07 | 2.1 |
| 20.0 | 1.17 | 1.16 | 1.11 | -0.03 | 0.01 | -0.02 | 0.71 | 0.74 | 0.63 | -0.01 | 0.01 | 0.01 | 1.115 | 0.311 | 63.03 | 2.4 |
| 20.5 | 1.22 | 1.30 | 1.19 | 0.01 | 0.00 | 0.03 | 0.75 | 0.73 | 0.71 | 0.00 | 0.01 | -0.02 | 1.156 | 0.317 | 65.90 | 2.6 |
| 21.0 | 1.25 | 1.29 | 1.26 | 0.00 | -0.01 | 0.02 | 0.77 | 0.82 | 0.69 | -0.01 | 0.00 | 0.00 | 1.171 | 0.325 | 69.19 | 2.8 |
| 21.5 | 1.26 | 1.26 | 1.29 | 0.03 | 0.01 | 0.01 | 0.81 | 0.97 | 0.88 | 0.01 | 0.00 | 0.03 | 1.187 | 0.374 | 81.45 | 3.6 |
| 22.0 | 1.23 | 1.17 | 1.25 | 0.03 | 0.01 | 0.00 | 0.87 | 0.95 | 0.91 | -0.01 | -0.01 | -0.02 | 1.169 | 0.388 | 86.56 | 3.7 |
| 22.5 | 1.28 | 1.15 | 1.24 | 0.00 | 0.03 | 0.04 | 0.85 | 0.88 | 0.86 | 0.00 | 0.01 | 0.00 | 1.166 | 0.371 | 84.53 | 3.4 |
| 23.0 | 1.34 | 1.22 | 1.31 | 0.01 | 0.04 | 0.04 | 0.98 | 0.88 | 0.90 | -0.01 | 0.02 | 0.04 | 1.199 | 0.384 | 89.51 | 3.8 |
| 23.5 | 1.39 | 1.32 | 1.53 | 0.05 | -0.03 | 0.01 | 1.05 | 0.97 | 1.21 | 0.07 | 0.09 | 0.06 | 1.263 | 0.427 | 101.82 | 4.8 |
| 24.0 | 1.21 | 1.12 | 1.28 | 0.01 | 0.05 | 0.06 | 0.91 | 0.96 | 0.91 | 0.00 | 0.01 | -0.02 | 1.167 | 0.397 | 96.63 | 3.9 |
| 24.5 | 0.98 | 1.48 | 0.13 | -0.03 | 0.48 | -0.21 | 1.27 | 1.03 | 1.93 | 0.04 | -0.01 | 0.18 | 1.122 | 0.628 | 155.85 | 10.6 |
| 25.0 | 0.61 | 0.82 | 0.73 | -0.12 | -0.26 | 0.12 | 1.05 | 1.40 | 1.24 | -0.02 | -0.03 | 0.08 | 1.036 | 0.593 | 150.25 | 8.3 |

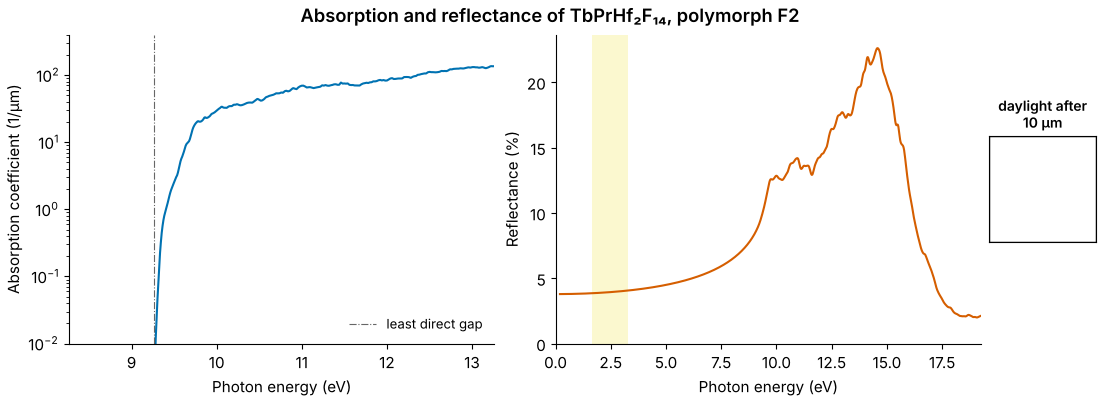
Ordering S16 (P-1). The absorption coefficient of the mean permittivity (left), and the reflectance face on as a mean over polarisations, smoothed by 0.05 eV (middle), moved up by 1.54 eV to HSE06's gap. Yellow marks the visible range. The square is the colour of daylight after 10 µm of the crystal, with no loss to reflection.

Daylight that has passed 10 µm of the crystal has the CIELAB coordinates L* 100, a* 0, b* 0, which is colourless. With no shift it has L* 100, a* 0, b* 0, which is colourless. Daylight and the eye are the CIE's standards, D65 and the observer of 1931.

These are the most prominent peaks of the mean ε₂ between bands below 19 eV, after smoothing by 0.1 eV. The shares are those of the transitions within 0.25 eV of each, by the shells on which they start and end.

| Energy (eV) | ε₂ | Largest shares |
| --- | --- | --- |
| 12.86 | 3.33 | F p → Hf d 27%, F p → Tb d 22% and F p → Pr d 22% |

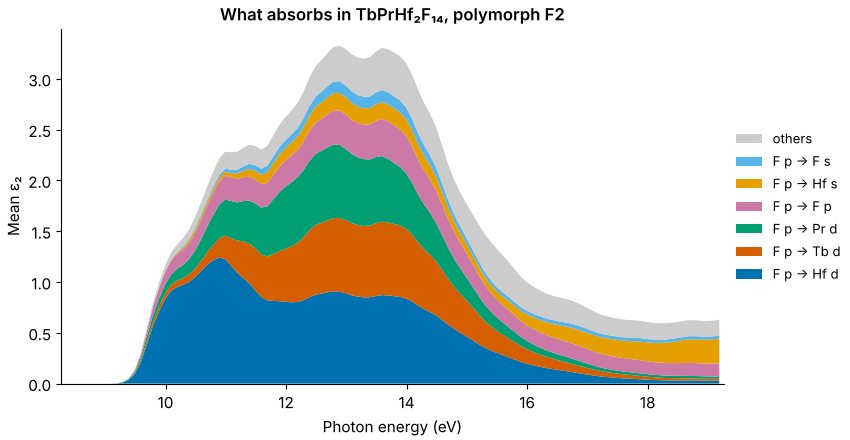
Ordering S16 (P-1). The mean ε₂, moved up by 1.54 eV to HSE06's gap, smoothed by 0.1 eV and split by the shells on which its transitions start and end. The shares are those at the coarser mesh's points, by the states' weights in the atoms' spheres.

#### Energy loss and films

A fast electron loses energy in proportion to −Im(1/ε), which peaks at a plasmon, where ε₁ passes through zero. A peak at which ε₁ stays far from zero comes from transitions between bands, and the main plasmon can lie above the range shown. Local fields, which are left out, move such peaks, and transitions above 30 eV count here only by their static part.

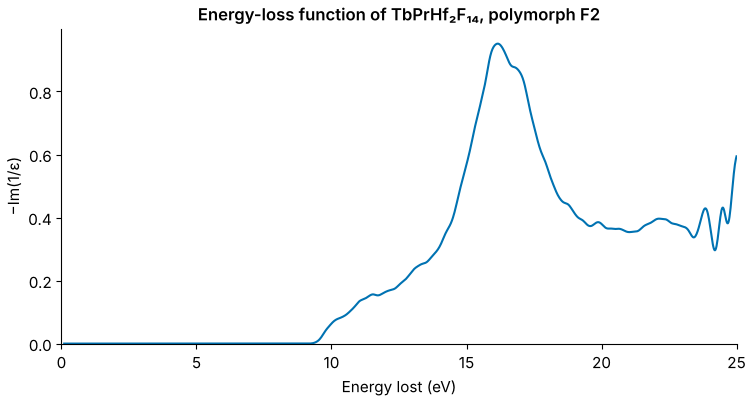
Ordering S16 (P-1). The loss function of the mean permittivity, as fast electrons would see it at small angles, moved up by 1.54 eV to HSE06's gap, smoothed by 0.1 eV.

| Peak (eV) | −Im(1/ε) | ε₁ there | ε₂ there |
| --- | --- | --- | --- |
| 16.16 | 0.95 | 0.32 | 0.92 |

A free-standing film of thickness d passes the share |(1 − r²) e^(iδ) / (1 − r² e^(2iδ))|² of the light, with r = (√ε − 1)/(√ε + 1) and δ = 2π √ε d/λ. The table gives it in %, for the mean permittivity.

| Wavelength (nm) | 50 nm | 200 nm | 1000 nm |
| --- | --- | --- | --- |
| 193 | 93.9 | 87.8 | 82.2 |
| 248 | 85.5 | 83.6 | 84.9 |
| 355 | 85.6 | 89.5 | 84.9 |
| 405 | 87.2 | 85.2 | 86.0 |
| 486 | 89.6 | 93.0 | 96.4 |
| 589 | 92.1 | 100.0 | 99.3 |
| 656 | 93.3 | 98.7 | 85.9 |
| 1064 | 97.1 | 86.2 | 94.3 |
| 1550 | 98.6 | 87.5 | 98.9 |
| 2500 | 99.4 | 93.0 | 95.2 |

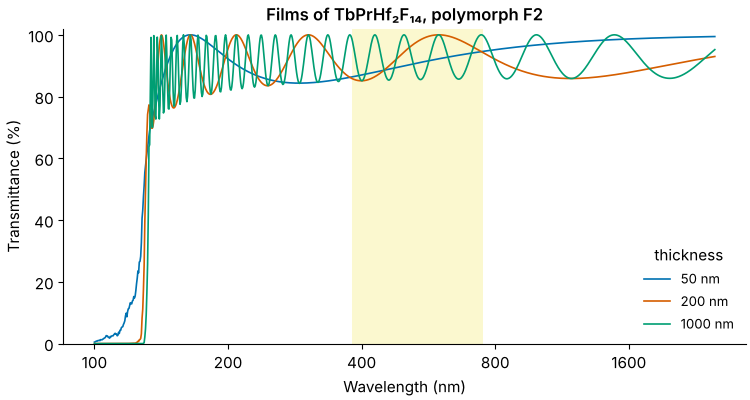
Ordering S16 (P-1). The transmittance of free-standing films of fine grains, with their interference fringes, moved up by 1.54 eV to HSE06's gap. Yellow marks the visible range.

#### Refractive index

Under the gap the principal indices are the roots of the tensor's eigenvalues, and the birefringence is the greatest less the least. The lattice's part, which lowers the index in the infrared, is left out.

| Wavelength (nm) | Least | Middle | Greatest | Mean | Birefringence |
| --- | --- | --- | --- | --- | --- |
| 193 | 1.579 | 1.583 | 1.595 | 1.585 | 0.016 |
| 248 | 1.532 | 1.535 | 1.546 | 1.538 | 0.013 |
| 355 | 1.503 | 1.505 | 1.515 | 1.508 | 0.012 |
| 405 | 1.497 | 1.499 | 1.509 | 1.502 | 0.012 |
| 486 | 1.491 | 1.494 | 1.503 | 1.496 | 0.011 |
| 589 | 1.487 | 1.489 | 1.498 | 1.492 | 0.011 |
| 656 | 1.486 | 1.488 | 1.497 | 1.490 | 0.011 |
| 1064 | 1.481 | 1.484 | 1.492 | 1.486 | 0.011 |
| 1550 | 1.480 | 1.482 | 1.491 | 1.484 | 0.011 |
| 2500 | 1.479 | 1.481 | 1.490 | 1.484 | 0.011 |
| 5000 | 1.479 | 1.481 | 1.490 | 1.483 | 0.011 |

The Abbe number is (n₅₈₉ − 1)/(n₄₈₆ − n₆₅₆) = 0.4917/0.00581 = 85. Infrared phonons and excitons, which are missing, would both lower it.

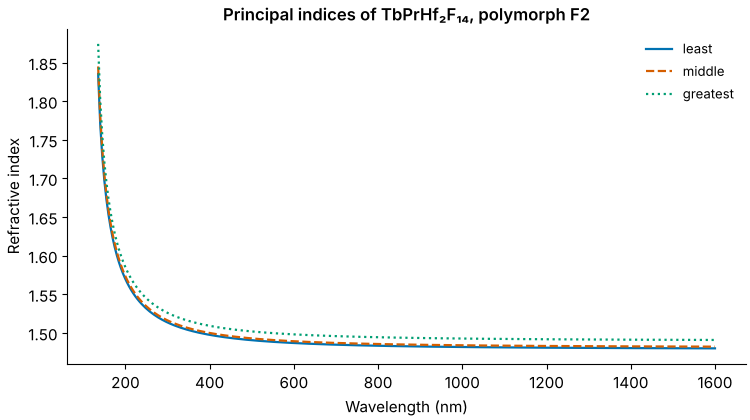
Ordering S16 (P-1). The three principal refractive indices where the crystal doesn't absorb by direct transitions, moved up by 1.54 eV to HSE06's gap. The lattice's part is left out.

Up to 6.95 eV the mean permittivity fits Sellmeier's form n² = 1.3891 + 0.8110 λ²/(λ² − 0.01038), with λ in µm, and misses by 1.9e-04 as a root mean square. From it come the group index, n − λ dn/dλ, and the dispersion of the group velocity, λ³/(2πc²) d²n/dλ². The lattice's part, which turns the dispersion negative in the infrared, is left out.

| Wavelength (nm) | Index | Group index | Dispersion (fs²/mm) |
| --- | --- | --- | --- |
| 193 | 1.585 | 1.859 | 409 |
| 248 | 1.538 | 1.667 | 211 |
| 355 | 1.508 | 1.560 | 110 |
| 405 | 1.502 | 1.541 | 91 |
| 486 | 1.496 | 1.522 | 71 |
| 589 | 1.492 | 1.509 | 56 |
| 656 | 1.490 | 1.504 | 49 |
| 1064 | 1.486 | 1.491 | 29 |
| 1550 | 1.484 | 1.487 | 20 |
| 2500 | 1.484 | 1.485 | 12 |

#### Excitons

The gap is indirect, so this is the exciton between the two band edges, and not the one that light makes directly. The band structure's run gave the edges' curvatures along x, y and z, as inverse masses in units of the free electron's: 0.110, 0.115, 0.152 for holes and 0.399, 0.357, 0.283 for electrons. Their means are 0.126 and 0.346, so the reduced mass is μ = 1/(0.126 + 0.346) = 2.119. With the electronic permittivity ε = 2.20, the hydrogen model binds an exciton by 13.606 eV × μ/ε² = 5956 meV, at a radius of 0.529 Å × ε/μ = 0.5 Å. That radius is under 8 Å, the least at which the model is trusted here, so the number only says that the exciton is tightly bound.

#### Error bars

Each value was found again from the coarser mesh's spectrum, and with the gap raised by its own error bar. Its error bar is the root of the sum of the two changes' squares. That covers the sampling of the Brillouin zone alone. The last column has each value with r²SCAN+rVV10's own gap, and so shows how much it hangs on the functional. Neither covers excitons, local fields or the lattice's motion.

|  | Finer mesh | Coarser mesh | Gap raised by its error bar | ± | With no shift |
| --- | --- | --- | --- | --- | --- |
| Mean electronic permittivity after the shift | 2.200 | 2.199 | 2.200 | 0.001 | 2.332 |
| Least principal permittivity | 2.187 | 2.186 | 2.187 | 0.001 | 2.316 |
| Greatest principal permittivity | 2.219 | 2.218 | 2.219 | 0.001 | 2.354 |
| Mean index at 589 nm | 1.4917 | 1.4913 | 1.4916 | 0.0004 | 1.5392 |
| Birefringence at 589 nm without local fields | 0.0112 | 0.0110 | 0.0112 | 0.0002 | 0.0129 |
| Abbe number | 84.7 | 84.7 | 84.7 | 0.1 | 63.6 |
| Energy at which absorption first reaches 1 per µm (eV) | 9.404 | 9.406 | 9.408 | 0.004 | 7.883 |
| Absorption 0.5 eV above the least direct gap (1/µm) | 19.82 | 21.06 | 19.81 | 1.24 | 16.62 |
| Absorption 1 eV above the least direct gap (1/µm) | 35.84 | 34.76 | 35.89 | 1.08 | 30.29 |
| Reflectance at 589 nm (%) | 3.89 | 3.89 | 3.89 | 0.00 | 4.51 |

The error bar of HSE06's gaps is the 0.0037 eV between its two meshes, and covers the mesh alone.

### Means over the orderings

The weights are scaled to add to one: 0.723 and 0.277. The spread is the weighted standard deviation, and the error bar is the weighted mean of the orderings' own.

|  | S18 (C2) | S16 (P-1) | Weighted mean | Spread |
| --- | --- | --- | --- | --- |
| Gap in r²SCAN+rVV10 (eV) | 7.70 | 7.68 | 7.69 | 0.01 |
| Least direct gap in r²SCAN+rVV10 (eV) | 7.74 | 7.72 | 7.74 | 0.01 |
| Gap in HSE06 (eV) | 9.21 | 9.22 | 9.21 ± 0.01 | 0.00 |
| Least direct gap after the shift (eV) | 9.25 | 9.26 | 9.25 ± 0.01 | 0.01 |
| Change of the gap by spin–orbit coupling (eV) | -0.05 | -0.04 | -0.05 | 0.00 |
| Gap in HSE06 with r²SCAN's spin–orbit change (eV) | 9.17 | 9.17 | 9.17 ± 0.01 | 0.00 |
| Mean electronic permittivity after the shift | 2.21 | 2.20 | 2.21 ± 0.01 | 0.00 |
| Most that the missing bands could add to it, by the sum rule | 0.44 | 0.44 | 0.44 | 0.00 |
| Least principal permittivity | 2.20 | 2.19 | 2.19 ± 0.01 | 0.00 |
| Greatest principal permittivity | 2.23 | 2.22 | 2.23 ± 0.01 | 0.00 |
| Mean permittivity with no shift | 2.34 | 2.33 | 2.34 | 0.00 |
| Mean index at 589 nm | 1.495 | 1.492 | 1.494 ± 0.001 | 0.001 |
| Birefringence at 589 nm without local fields | 0.011 | 0.011 | 0.011 ± 0.001 | 0.000 |
| Abbe number | 84 | 85 | 84 ± 1 | 0 |
| Energy at which absorption first reaches 1 per µm (eV) | 9.39 | 9.40 | 9.40 ± 0.01 | 0.01 |
| Absorption 0.5 eV above the least direct gap (1/µm) | 19.4 | 19.8 | 19.5 ± 0.6 | 0.2 |
| Absorption 1 eV above the least direct gap (1/µm) | 34.3 | 35.8 | 34.7 ± 0.4 | 0.7 |
| Exciton's radius in the hydrogen model (Å) | 0.4 | 0.5 | 0.4 | 0.1 |
| Reflectance at 589 nm (%) | 3.9 | 3.9 | 3.9 ± 0.1 | 0.0 |

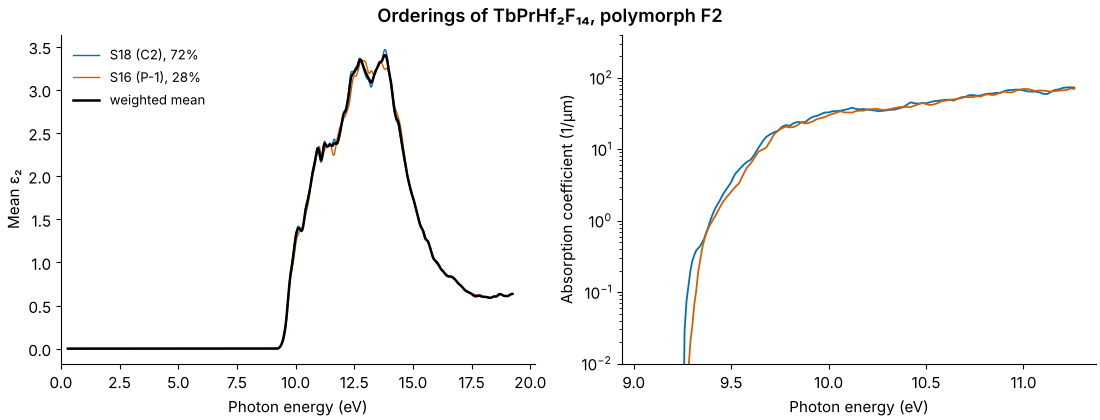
The mean ε₂ of each ordering, with the weight that it stands for at 300 K, and their weighted mean, smoothed by 0.05 eV (left), and each one's absorption near its edge (right). Any shift is each ordering's own.

### Limits

The shift rests on HSE06. Another hybrid can give another gap, which the error bars don't cover.

The exciton's radius is too small for the hydrogen model, so its binding is only a rough size.

Local fields differ between the axes, so they can change the birefringence by far more than its error bar here. A self-consistent response to a field includes them, and this spectrum doesn't.



Further known sources of error: the limited number of empty bands.

## Carrier masses of TbPrHf2F14 (F2)

The bands are VASP's, in r²SCAN, with a Hubbard U where the polymorph has one.

The values are those of one ordering, S18, which stands for 72% of the polymorph at 300 K. The other orderings are left out, and so is the scattering by disorder.

### The bands

The cell, in Å, is the one relaxed in r²SCAN+rVV10, with 36 atoms. Tensors below are in its Cartesian frame, directions in square brackets are the nearest short multiples of its vectors, within 8°, and k-points are fractions of its reciprocal vectors.

```
    0.0000    -5.3894     0.0000
   -9.4848     2.6947     0.0242
   -1.6951     2.6947    -9.6971
```

The density was found in r²SCAN without spin–orbit coupling, in VASP, with plane waves to 500 eV on a 5×5×5 mesh. rVV10, which serves the forces, is left out.

VASP printed these iterations, with the energy, its change and the residuals:

```
       N       E                     dE             d eps       ncg     rms          rms(c)
DAV:   1    -0.553226865634E+03   -0.55323E+03   -0.11008E+01 17694   0.136E+01    0.752E+01
DAV:   2    -0.552948459127E+03    0.27841E+00   -0.12732E+00 20952   0.605E+00    0.477E+01
DAV:   3    -0.552952892088E+03   -0.44330E-02   -0.36820E-01 20187   0.240E+00    0.168E+00
DAV:   4    -0.552935779409E+03    0.17113E-01   -0.12777E-01 20322   0.196E+00    0.874E-01
DAV:   5    -0.552934694579E+03    0.10848E-02   -0.98768E-03 19962   0.469E-01    0.919E-01
DAV:   6    -0.552934791308E+03   -0.96728E-04   -0.60554E-04 19287   0.146E-01    0.474E-02
DAV:   7    -0.552934769085E+03    0.22223E-04   -0.55777E-05 10314   0.434E-02    0.200E-02
DAV:   8    -0.552934751120E+03    0.17965E-04   -0.24480E-05  9711   0.387E-02    0.181E-02
DAV:   9    -0.552934752960E+03   -0.18399E-05   -0.96128E-06  9585   0.156E-02
   1 F= -.55293475E+03 E0= -.55293475E+03  d E =-.442112E-37
```

Transport needs the bands' slopes within a few kT of each edge, which a uniform mesh smooths over where a valley is narrow. So the levels were found on an 8×8×8 mesh. No band bends sharply enough near an edge to need a finer spacing there. The mesh has 150 distinct k-points. 37 valence and 11 conduction bands come within 1.2 eV of the edges, and BoltzTraP2 fitted each by a Fourier series that reaches 143 Å in real space. The density, the levels and the fit took 34 minutes on 60 CPUs.

These are the levels in eV that VASP returned at those k-points, beginning with the nearest to either edge. V1 is the highest valence level and C1 the lowest conduction level.

| k | V3 | V2 | V1 | C1 | C2 | C3 |
| --- | --- | --- | --- | --- | --- | --- |
| (0.5, 0, 0.5) | −1.3406 | −1.3186 | −1.2467 | 6.7641 | 6.8078 | 6.8305 |
| (0, 0, 0) | −1.3320 | −1.3149 | −1.2874 | 6.4577 | 6.6333 | 6.7607 |
| (0.5, 0.125, 0.5) | −1.3484 | −1.3099 | −1.2485 | 6.7636 | 6.8039 | 6.8325 |
| (0.5, 0.125, −0.375) | −1.3512 | −1.3007 | −1.2487 | 6.7672 | 6.8081 | 6.8285 |
| (0.5, 0, 0.375) | −1.3404 | −1.3133 | −1.2491 | 6.7614 | 6.8043 | 6.8362 |
| (0.375, 0.25, −0.25) | −1.3594 | −1.2854 | −1.2511 | 6.7099 | 6.7894 | 6.8194 |
| (0.5, 0.25, −0.375) | −1.3572 | −1.2919 | −1.2512 | 6.7696 | 6.7995 | 6.8334 |
| (0.375, 0.25, −0.125) | −1.3612 | −1.2840 | −1.2519 | 6.7077 | 6.7854 | 6.8194 |
| (0.5, 0.25, −0.25) | −1.3581 | −1.2863 | −1.2519 | 6.7743 | 6.7958 | 6.8411 |
| (0.375, 0.125, −0.25) | −1.3525 | −1.2926 | −1.2522 | 6.7086 | 6.7955 | 6.8142 |
| (0, 0, 0.125) | −1.3354 | −1.3188 | −1.2867 | 6.4632 | 6.6314 | 6.7694 |
| (0.5, 0.125, −0.25) | −1.3514 | −1.2919 | −1.2523 | 6.7678 | 6.7974 | 6.8437 |
| (0.375, 0.125, −0.375) | −1.3468 | −1.3054 | −1.2524 | 6.7044 | 6.7887 | 6.8155 |
| (0.5, 0.25, 0) | −1.3516 | −1.3012 | −1.2526 | 6.7614 | 6.7959 | 6.8376 |
| (0.5, 0.125, 0.375) | −1.3437 | −1.3121 | −1.2529 | 6.7562 | 6.7962 | 6.8451 |
| (0.375, 0, −0.375) | −1.3493 | −1.3091 | −1.2539 | 6.7058 | 6.7992 | 6.8133 |
| (0.375, 0.25, −0.375) | −1.3531 | −1.2957 | −1.2539 | 6.7007 | 6.7770 | 6.8161 |
| (0, 0.125, 0) | −1.3304 | −1.3119 | −1.2855 | 6.4649 | 6.6366 | 6.7591 |
| (0.375, 0.125, −0.125) | −1.3555 | −1.2888 | −1.2542 | 6.7040 | 6.7836 | 6.8161 |
| (0.5, 0, 0.25) | −1.3398 | −1.3032 | −1.2545 | 6.7576 | 6.7955 | 6.8502 |
| (0.5, 0.125, −0.125) | −1.3509 | −1.2924 | −1.2546 | 6.7639 | 6.7928 | 6.8430 |
| (0.375, 0, 0.5) | −1.3534 | −1.3161 | −1.2550 | 6.7021 | 6.7810 | 6.8228 |
| (0.375, 0, −0.25) | −1.3486 | −1.2988 | −1.2556 | 6.7061 | 6.7948 | 6.8143 |
| (0.375, 0.25, 0) | −1.3577 | −1.2919 | −1.2561 | 6.6965 | 6.7679 | 6.8184 |
| (0.375, 0.125, 0.5) | −1.3409 | −1.3196 | −1.2563 | 6.6942 | 6.7728 | 6.8190 |
| (0.5, 0.125, 0) | −1.3456 | −1.2998 | −1.2564 | 6.7572 | 6.7904 | 6.8434 |
| (0, 0.125, 0.125) | −1.3354 | −1.3181 | −1.2823 | 6.4678 | 6.6188 | 6.7611 |
| (0.375, −0.25, 0) | −1.3525 | −1.3060 | −1.2570 | 6.7052 | 6.7948 | 6.8175 |
| (0.375, −0.25, 0.125) | −1.3648 | −1.3076 | −1.2572 | 6.7062 | 6.7830 | 6.8194 |
| (0.5, 0, 0.125) | −1.3401 | −1.2995 | −1.2576 | 6.7556 | 6.7898 | 6.8507 |
| (0.5, 0.25, 0.125) | −1.3456 | −1.3062 | −1.2576 | 6.7528 | 6.7901 | 6.8512 |
| (0.375, 0, −0.125) | −1.3472 | −1.2954 | −1.2577 | 6.7024 | 6.7825 | 6.8158 |
| (0.375, 0.125, 0) | −1.3549 | −1.2958 | −1.2579 | 6.6954 | 6.7647 | 6.8200 |
| (0.5, 0, 0) | −1.3410 | −1.3009 | −1.2579 | 6.7549 | 6.7889 | 6.8461 |
| (0.5, 0.125, 0.25) | −1.3389 | −1.3078 | −1.2585 | 6.7509 | 6.7908 | 6.8571 |
| (0.375, 0, 0.375) | −1.3557 | −1.3163 | −1.2590 | 6.6983 | 6.7645 | 6.8265 |
| (0.25, 0.375, −0.125) | −1.3680 | −1.2923 | −1.2591 | 6.6134 | 6.7509 | 6.7803 |
| (0.375, 0, 0) | −1.3462 | −1.3019 | −1.2592 | 6.6982 | 6.7692 | 6.8201 |
| (0.375, −0.25, −0.375) | −1.3458 | −1.3047 | −1.2592 | 6.7025 | 6.7805 | 6.8205 |
| (0.5, 0.125, 0.125) | −1.3381 | −1.3044 | −1.2592 | 6.7519 | 6.7882 | 6.8536 |
| (0.375, −0.25, −0.125) | −1.3504 | −1.3003 | −1.2594 | 6.7044 | 6.7882 | 6.8186 |
| (0.375, −0.25, 0.5) | −1.3579 | −1.3064 | −1.2596 | 6.7042 | 6.7722 | 6.8196 |
| (0.375, −0.25, 0.25) | −1.3708 | −1.3060 | −1.2597 | 6.7081 | 6.7652 | 6.8327 |
| (0.25, 0.25, −0.125) | −1.3650 | −1.2943 | −1.2600 | 6.6072 | 6.7442 | 6.7792 |
| (0, 0.125, −0.125) | −1.3311 | −1.3122 | −1.2897 | 6.4711 | 6.6507 | 6.7707 |
| (0.375, −0.25, −0.25) | −1.3458 | −1.2994 | −1.2602 | 6.7031 | 6.7835 | 6.8184 |
| (0.375, 0.25, 0.5) | −1.3451 | −1.3079 | −1.2607 | 6.6865 | 6.7612 | 6.8205 |
| (0.375, −0.25, 0.375) | −1.3677 | −1.3054 | −1.2608 | 6.7075 | 6.7623 | 6.8275 |
| (0.5, 0.25, 0.25) | −1.3463 | −1.3060 | −1.2609 | 6.7489 | 6.7884 | 6.8603 |
| (0.375, 0, 0.125) | −1.3496 | −1.3092 | −1.2611 | 6.6962 | 6.7584 | 6.8252 |
| (0.375, 0, 0.25) | −1.3532 | −1.3134 | −1.2620 | 6.6963 | 6.7564 | 6.8251 |
| (0.25, 0.25, 0) | −1.3641 | −1.2994 | −1.2622 | 6.6016 | 6.7195 | 6.7706 |
| (0.375, 0.125, 0.375) | −1.3406 | −1.3235 | −1.2623 | 6.6853 | 6.7584 | 6.8237 |
| (0.25, 0.375, 0) | −1.3643 | −1.2960 | −1.2629 | 6.6076 | 6.7405 | 6.7705 |
| (0.375, 0.125, 0.125) | −1.3501 | −1.3069 | −1.2631 | 6.6874 | 6.7512 | 6.8297 |
| (0.25, 0.125, −0.125) | −1.3588 | −1.2990 | −1.2634 | 6.5935 | 6.7387 | 6.7758 |
| (0.25, 0.125, 0) | −1.3575 | −1.3061 | −1.2637 | 6.5908 | 6.7143 | 6.7684 |
| (0.375, 0.25, 0.125) | −1.3500 | −1.3029 | −1.2639 | 6.6835 | 6.7524 | 6.8271 |
| (0.25, 0.25, −0.25) | −1.3597 | −1.2976 | −1.2640 | 6.6052 | 6.7618 | 6.7706 |
| (0.375, 0.125, 0.25) | −1.3445 | −1.3165 | −1.2658 | 6.6830 | 6.7497 | 6.8306 |
| (0.25, 0.125, −0.25) | −1.3557 | −1.3014 | −1.2664 | 6.5958 | 6.7592 | 6.7792 |
| (0.25, 0, 0) | −1.3502 | −1.3107 | −1.2668 | 6.5820 | 6.7235 | 6.7674 |
| (0, 0, 0.25) | −1.3456 | −1.3264 | −1.2862 | 6.4780 | 6.6264 | 6.7938 |
| (0.25, 0.125, 0.125) | −1.3562 | −1.3179 | −1.2675 | 6.5892 | 6.6973 | 6.7671 |
| (0, 0.5, 0.5) | −1.3451 | −1.3134 | −1.3018 | 6.4787 | 6.6456 | 6.7521 |
| (0.25, 0, −0.125) | −1.3543 | −1.3024 | −1.2679 | 6.5815 | 6.7405 | 6.7679 |
| (0.25, 0, 0.125) | −1.3526 | −1.3219 | −1.2680 | 6.5872 | 6.7076 | 6.7773 |
| (0, 0.125, 0.25) | −1.3433 | −1.3263 | −1.2825 | 6.4792 | 6.6060 | 6.7772 |
| (0.375, 0.25, 0.375) | −1.3414 | −1.3144 | −1.2683 | 6.6763 | 6.7502 | 6.8304 |
| (0.25, 0, −0.25) | −1.3551 | −1.3042 | −1.2692 | 6.5853 | 6.7513 | 6.7804 |
| (0.25, 0.25, 0.125) | −1.3598 | −1.3093 | −1.2697 | 6.5918 | 6.7035 | 6.7612 |
| (0.25, −0.125, 0) | −1.3519 | −1.3084 | −1.2699 | 6.5798 | 6.7390 | 6.7713 |
| (0.25, −0.125, 0.125) | −1.3583 | −1.3164 | −1.2700 | 6.5882 | 6.7248 | 6.7935 |
| (0.375, 0.25, 0.25) | −1.3442 | −1.3112 | −1.2701 | 6.6753 | 6.7467 | 6.8361 |
| (0.25, −0.125, −0.125) | −1.3559 | −1.3037 | −1.2703 | 6.5769 | 6.7440 | 6.7621 |
| (0.25, 0.125, −0.375) | −1.3518 | −1.3127 | −1.2706 | 6.5955 | 6.7456 | 6.7914 |
| (0.25, 0, −0.375) | −1.3591 | −1.3130 | −1.2707 | 6.5920 | 6.7388 | 6.7987 |
| (0.25, 0, 0.25) | −1.3646 | −1.3270 | −1.2708 | 6.5954 | 6.6969 | 6.7949 |
| (0, 0.375, 0.5) | −1.3477 | −1.3208 | −1.2973 | 6.4822 | 6.6393 | 6.7551 |
| (0.25, 0.25, −0.375) | −1.3516 | −1.3077 | −1.2717 | 6.5961 | 6.7477 | 6.7681 |
| (0.25, −0.125, 0.25) | −1.3745 | −1.3213 | −1.2719 | 6.5996 | 6.7053 | 6.8169 |
| (0.125, 0.375, 0) | −1.3597 | −1.3022 | −1.2723 | 6.5397 | 6.6785 | 6.7509 |
| (0.25, 0.375, 0.125) | −1.3567 | −1.3044 | −1.2724 | 6.5942 | 6.7272 | 6.7573 |
| (0, 0.125, −0.25) | −1.3368 | −1.3238 | −1.2907 | 6.4834 | 6.6528 | 6.7745 |
| (0, 0.25, 0.125) | −1.3352 | −1.3119 | −1.2792 | 6.4834 | 6.6178 | 6.7560 |
| (0.25, 0, 0.5) | −1.3678 | −1.3215 | −1.2726 | 6.5987 | 6.7142 | 6.8167 |
| (0.25, 0.125, 0.25) | −1.3580 | −1.3272 | −1.2728 | 6.5886 | 6.6940 | 6.7722 |
| (0.125, 0.25, 0) | −1.3506 | −1.3068 | −1.2730 | 6.5218 | 6.6634 | 6.7566 |
| (0.25, 0, 0.375) | −1.3717 | −1.3267 | −1.2730 | 6.6008 | 6.6977 | 6.8158 |
| (0.25, −0.125, 0.375) | −1.3861 | −1.3230 | −1.2732 | 6.6060 | 6.6952 | 6.8333 |
| (0, 0.375, 0.375) | −1.3416 | −1.3193 | −1.2915 | 6.4842 | 6.6218 | 6.7622 |
| (0, 0.25, 0) | −1.3358 | −1.3050 | −1.2812 | 6.4845 | 6.6460 | 6.7537 |
| (0, 0.5, 0.375) | −1.3459 | −1.3103 | −1.2985 | 6.4845 | 6.6459 | 6.7500 |
| (0.125, 0.375, −0.125) | −1.3635 | −1.3009 | −1.2736 | 6.5409 | 6.6952 | 6.7418 |
| (0.25, 0.125, 0.5) | −1.3513 | −1.3252 | −1.2743 | 6.5928 | 6.7223 | 6.7960 |
| (0, 0.25, 0.25) | −1.3373 | −1.3211 | −1.2817 | 6.4855 | 6.6013 | 6.7653 |
| (0.25, 0.125, 0.375) | −1.3559 | −1.3302 | −1.2755 | 6.5898 | 6.7038 | 6.7830 |
| (0.125, 0.25, 0.125) | −1.3499 | −1.3162 | −1.2757 | 6.5174 | 6.6403 | 6.7565 |
| (0.125, 0.125, 0) | −1.3449 | −1.3138 | −1.2761 | 6.5013 | 6.6598 | 6.7568 |
| (0.125, 0.125, 0.125) | −1.3456 | −1.3265 | −1.2761 | 6.5046 | 6.6392 | 6.7603 |
| (0.125, 0.25, −0.125) | −1.3525 | −1.3025 | −1.2767 | 6.5247 | 6.6912 | 6.7525 |
| (0, 0.5, 0) | −1.3641 | −1.2972 | −1.2768 | 6.5203 | 6.6682 | 6.7287 |
| (0, 0.25, 0.375) | −1.3406 | −1.3316 | −1.2865 | 6.4883 | 6.6055 | 6.7772 |
| (0, 0.25, −0.125) | −1.3403 | −1.3022 | −1.2889 | 6.4887 | 6.6698 | 6.7528 |
| (0, 0.375, −0.375) | −1.3547 | −1.3115 | −1.2999 | 6.4887 | 6.6607 | 6.7409 |
| (0, 0.375, 0) | −1.3477 | −1.2993 | −1.2780 | 6.5085 | 6.6590 | 6.7416 |
| (0.125, 0.375, 0.125) | −1.3562 | −1.3082 | −1.2783 | 6.5289 | 6.6603 | 6.7554 |
| (0.25, 0.25, 0.25) | −1.3561 | −1.3185 | −1.2783 | 6.5828 | 6.7022 | 6.7548 |
| (0.125, 0, 0) | −1.3427 | −1.3177 | −1.2804 | 6.4895 | 6.6639 | 6.7588 |
| (0, 0.375, 0.125) | −1.3431 | −1.3041 | −1.2786 | 6.5031 | 6.6319 | 6.7518 |
| (0.125, 0, 0.125) | −1.3478 | −1.3288 | −1.2792 | 6.4978 | 6.6519 | 6.7706 |
| (0.25, 0.25, 0.5) | −1.3463 | −1.3191 | −1.2793 | 6.5856 | 6.7300 | 6.7585 |
| (0.125, 0.125, 0.25) | −1.3487 | −1.3392 | −1.2795 | 6.5123 | 6.6296 | 6.7732 |
| (0.125, 0, −0.125) | −1.3423 | −1.3135 | −1.2828 | 6.4907 | 6.6719 | 6.7628 |
| (0, 0.25, 0.5) | −1.3475 | −1.3351 | −1.2915 | 6.4911 | 6.6279 | 6.7587 |
| (0.125, 0, 0.25) | −1.3604 | −1.3364 | −1.2805 | 6.5131 | 6.6409 | 6.7948 |
| (0, 0.5, 0.125) | −1.3566 | −1.2995 | −1.2806 | 6.5141 | 6.6601 | 6.7345 |
| (0.125, 0.125, −0.125) | −1.3448 | −1.3068 | −1.2806 | 6.5042 | 6.6814 | 6.7618 |
| (0, 0.25, −0.25) | −1.3472 | −1.3099 | −1.2949 | 6.4926 | 6.6743 | 6.7461 |
| (0, 0.375, 0.25) | −1.3411 | −1.3119 | −1.2844 | 6.4932 | 6.6175 | 6.7582 |
| (0.125, 0.25, 0.25) | −1.3514 | −1.3263 | −1.2823 | 6.5129 | 6.6339 | 6.7570 |
| (0.125, 0.375, −0.25) | −1.3618 | −1.3042 | −1.2823 | 6.5319 | 6.6918 | 6.7456 |
| (0.25, 0.25, 0.375) | −1.3495 | −1.3228 | −1.2823 | 6.5801 | 6.7132 | 6.7533 |
| (0, 0.125, 0.375) | −1.3509 | −1.3350 | −1.2852 | 6.4934 | 6.6053 | 6.7912 |
| (0, 0.25, −0.375) | −1.3515 | −1.3250 | −1.2945 | 6.4934 | 6.6563 | 6.7452 |
| (0.25, 0.375, 0.25) | −1.3513 | −1.3122 | −1.2829 | 6.5815 | 6.7226 | 6.7429 |
| (0.125, 0, 0.375) | −1.3672 | −1.3386 | −1.2833 | 6.5274 | 6.6365 | 6.8038 |
| (0.125, 0, −0.25) | −1.3457 | −1.3202 | −1.2834 | 6.5006 | 6.6713 | 6.7817 |
| (0.125, 0, −0.375) | −1.3537 | −1.3302 | −1.2842 | 6.5158 | 6.6605 | 6.7895 |
| (0.125, 0.125, 0.375) | −1.3526 | −1.3444 | −1.2844 | 6.5198 | 6.6360 | 6.7887 |
| (0, 0.375, −0.125) | −1.3554 | −1.2986 | −1.2846 | 6.5073 | 6.6791 | 6.7315 |
| (0.125, 0, 0.5) | −1.3629 | −1.3366 | −1.2849 | 6.5283 | 6.6448 | 6.7931 |
| (0, 0.125, −0.375) | −1.3451 | −1.3373 | −1.2900 | 6.4959 | 6.6401 | 6.7651 |
| (0, 0, 0.375) | −1.3586 | −1.3336 | −1.2866 | 6.4960 | 6.6200 | 6.7933 |
| (0.125, 0.25, −0.25) | −1.3539 | −1.3043 | −1.2859 | 6.5245 | 6.7035 | 6.7484 |
| (0.125, 0.125, −0.25) | −1.3458 | −1.3104 | −1.2862 | 6.5114 | 6.6908 | 6.7668 |
| (0, 0, 0.5) | −1.3663 | −1.3370 | −1.2872 | 6.5048 | 6.6165 | 6.7870 |
| (0.25, 0.375, 0.375) | −1.3502 | −1.3152 | −1.2879 | 6.5764 | 6.7240 | 6.7350 |
| (0, 0.5, 0.25) | −1.3497 | −1.3044 | −1.2895 | 6.4991 | 6.6498 | 6.7435 |
| (0, 0.125, 0.5) | −1.3535 | −1.3406 | −1.2882 | 6.5007 | 6.6194 | 6.7702 |
| (0.125, 0.125, 0.5) | −1.3511 | −1.3384 | −1.2882 | 6.5225 | 6.6561 | 6.7786 |
| (0, 0.375, −0.25) | −1.3592 | −1.2998 | −1.2972 | 6.4993 | 6.6773 | 6.7314 |
| (0.125, 0.375, 0.25) | −1.3561 | −1.3145 | −1.2886 | 6.5148 | 6.6549 | 6.7478 |
| (0.125, 0.125, −0.375) | −1.3482 | −1.3239 | −1.2889 | 6.5189 | 6.6795 | 6.7689 |
| (0.125, 0.25, 0.375) | −1.3560 | −1.3309 | −1.2895 | 6.5108 | 6.6451 | 6.7614 |
| (0.125, 0.25, −0.375) | −1.3553 | −1.3131 | −1.2937 | 6.5199 | 6.6900 | 6.7566 |
| (0.125, 0.25, 0.5) | −1.3579 | −1.3254 | −1.2941 | 6.5138 | 6.6667 | 6.7660 |
| (0.125, 0.375, 0.375) | −1.3586 | −1.3162 | −1.2983 | 6.5059 | 6.6611 | 6.7401 |
| (0.125, 0.375, −0.375) | −1.3608 | −1.3078 | −1.2950 | 6.5178 | 6.6814 | 6.7486 |
| (0.125, 0.375, 0.5) | −1.3620 | −1.3117 | −1.3027 | 6.5072 | 6.6715 | 6.7412 |

BoltzTraP2 returned −1.2467 eV for the valence band's top and 6.4577 eV for the conduction band's bottom. Their difference is a gap of 7.704 eV, against 7.700 eV in the run that relaxed the cell, which had rVV10 and other settings. The gap is left as it is, with no hybrid's correction.

A series can swing between its points, so 40 further k-points beside the edges were calculated and kept out of the fit:

| k | V1 calculated | V1 fitted | C1 calculated | C1 fitted |
| --- | --- | --- | --- | --- |
| (0.004, −0.013, −0.009) | −1.2874 | −1.2874 | 6.4578 | 6.4578 |
| (−0.02, 0.013, 0.034) | −1.2873 | −1.2872 | 6.4586 | 6.4586 |
| (−0.012, 0.036, −0.023) | −1.2875 | −1.2875 | 6.4588 | 6.4588 |
| (−0.051, 0.095, 0.08) | −1.2846 | −1.2846 | 6.4653 | 6.4654 |
| (0.004, −0.013, 0.116) | −1.2872 | −1.2871 | 6.4628 | 6.4628 |
| (−0.02, 0.013, 0.159) | −1.2863 | −1.2863 | 6.4660 | 6.4661 |
| (−0.012, 0.036, 0.102) | −1.2860 | −1.2860 | 6.4612 | 6.4613 |
| (−0.051, 0.095, 0.205) | −1.2829 | −1.2829 | 6.4737 | 6.4738 |
| (0.004, 0.113, −0.009) | −1.2861 | −1.2860 | 6.4639 | 6.4639 |
| (−0.02, 0.138, 0.034) | −1.2843 | −1.2844 | 6.4658 | 6.4658 |
| (−0.012, 0.161, −0.023) | −1.2858 | −1.2857 | 6.4697 | 6.4697 |
| (−0.051, 0.22, 0.08) | −1.2803 | −1.2804 | 6.4788 | 6.4789 |
| (0.004, 0.113, 0.116) | −1.2827 | −1.2828 | 6.4665 | 6.4665 |
| (−0.02, 0.138, 0.159) | −1.2819 | −1.2818 | 6.4703 | 6.4704 |
| (−0.012, 0.161, 0.102) | −1.2817 | −1.2817 | 6.4697 | 6.4697 |
| (−0.051, 0.22, 0.205) | −1.2796 | −1.2796 | 6.4822 | 6.4823 |
| (0.004, 0.113, −0.134) | −1.2897 | −1.2897 | 6.4706 | 6.4706 |
| (−0.02, 0.138, −0.091) | −1.2890 | −1.2889 | 6.4704 | 6.4704 |
| (−0.012, 0.161, −0.148) | −1.2907 | −1.2906 | 6.4772 | 6.4772 |
| (−0.051, 0.22, −0.045) | −1.2857 | −1.2857 | 6.4819 | 6.4820 |
| (0.379, 0.238, −0.259) | −1.2510 | −1.2510 | 6.7126 | 6.7126 |
| (0.355, 0.263, −0.216) | −1.2519 | −1.2518 | 6.6946 | 6.6945 |
| (0.363, 0.286, −0.273) | −1.2522 | −1.2521 | 6.6985 | 6.6984 |
| (0.324, 0.345, −0.17) | −1.2533 | −1.2533 | 6.6696 | 6.6694 |
| (−0.496, −0.013, 0.366) | −1.2491 | −1.2491 | 6.7621 | 6.7619 |
| (0.48, 0.013, 0.409) | −1.2488 | −1.2488 | 6.7583 | 6.7590 |
| (0.488, 0.036, 0.352) | −1.2513 | −1.2514 | 6.7561 | 6.7569 |
| (0.449, 0.095, 0.455) | −1.2507 | −1.2507 | 6.7442 | 6.7452 |
| (−0.496, −0.013, 0.491) | −1.2467 | −1.2467 | 6.7641 | 6.7640 |
| (0.48, 0.013, −0.466) | −1.2469 | −1.2469 | 6.7630 | 6.7625 |
| (0.488, 0.036, 0.477) | −1.2472 | −1.2472 | 6.7622 | 6.7624 |
| (0.449, 0.095, −0.42) | −1.2478 | −1.2479 | 6.7544 | 6.7529 |
| (−0.496, 0.113, 0.491) | −1.2484 | −1.2484 | 6.7637 | 6.7635 |
| (0.48, 0.138, −0.466) | −1.2484 | −1.2483 | 6.7617 | 6.7618 |
| (0.488, 0.161, 0.477) | −1.2502 | −1.2503 | 6.7592 | 6.7597 |
| (0.449, 0.22, −0.42) | −1.2500 | −1.2502 | 6.7507 | 6.7510 |
| (−0.496, 0.113, −0.384) | −1.2485 | −1.2485 | 6.7664 | 6.7665 |
| (0.48, 0.138, −0.341) | −1.2489 | −1.2489 | 6.7669 | 6.7663 |
| (0.488, 0.161, −0.398) | −1.2486 | −1.2485 | 6.7667 | 6.7665 |
| (0.449, 0.22, −0.295) | −1.2496 | −1.2497 | 6.7595 | 6.7592 |

Over all the bands, weighted by how near each level is to its edge, the root mean square miss is 0.8 meV. The series doesn't overshoot the calculated edges.

### Valleys and band edges

A valley is a minimum of a band's distance from the gap. Minima with a barrier of under 15 meV between them count as one valley, which is placed at a point of symmetry if it holds one, and its depth is that of its lowest point. These lie within 0.3 eV of their edge. Copies are those that symmetry makes, less any that are joined in that way, and more copies or bands hold more carriers at the same energy.

| Carriers | k | Depth (eV) | Copies | Bands |
| --- | --- | --- | --- | --- |
| holes | (0.5, 0, 0.5) | 0.000 | 1 | 1 |
| holes | (0.417, 0.292, −0.208) | 0.035 | 2 | 1 |
| holes | (0, 0, 0) | 0.083 | 1 | 2 |
| holes | (0, 0, 0.5) | 0.136 | 1 | 2 |
| holes | (0, 0, 0) | 0.165 | 1 | 1 |
| holes | (0, 0, 0) | 0.187 | 1 | 1 |
| holes | (0, 0, 0.5) | 0.249 | 1 | 1 |
| holes | (0, 0.222, −0.278) | 0.269 | 2 | 1 |
| holes | (0, 0, 0.5) | 0.299 | 1 | 1 |
| electrons | (0, 0, 0) | 0.000 | 1 | 1 |
| electrons | (0, 0.208, 0.292) | 0.142 | 2 | 1 |
| electrons | (0.194, 0.403, 0.403) | 0.267 | 2 | 1 |
| electrons | (0, 0.5, 0) | 0.271 | 1 | 1 |

The highest valence band is 0.06 eV wide among the calculated points, and the lowest conduction band 0.32 eV.

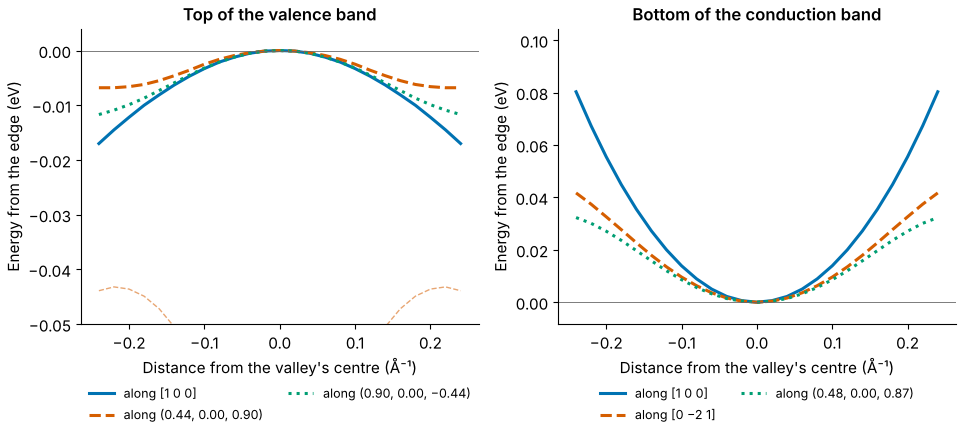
The interpolated bands of TbPrHf2F14 (F2) near each edge, in r²SCAN, along the three principal axes of that side's conductivity. Thick lines are the band at the edge, and thin ones any of the next three that come into view. The two panels have their own scales.

The band at the holes' edge, in eV from that edge, through k = (0.5, 0, 0.5):

| Distance (Å⁻¹) | Along [1 0 0] | Along (0.44, 0.00, 0.90) | Along (0.90, 0.00, −0.44) |
| --- | --- | --- | --- |
| −0.24 | −0.0170 | −0.0068 | −0.0117 |
| −0.22 | −0.0145 | −0.0068 | −0.0109 |
| −0.20 | −0.0122 | −0.0066 | −0.0099 |
| −0.18 | −0.0100 | −0.0062 | −0.0087 |
| −0.16 | −0.0081 | −0.0055 | −0.0073 |
| −0.14 | −0.0063 | −0.0046 | −0.0059 |
| −0.12 | −0.0047 | −0.0036 | −0.0045 |
| −0.10 | −0.0033 | −0.0025 | −0.0032 |
| −0.08 | −0.0021 | −0.0016 | −0.0021 |
| −0.06 | −0.0012 | −0.0009 | −0.0012 |
| −0.04 | −0.0005 | −0.0004 | −0.0005 |
| −0.02 | −0.0001 | −0.0001 | −0.0001 |
| 0.00 | 0.0000 | 0.0000 | 0.0000 |
| 0.02 | −0.0001 | −0.0001 | −0.0001 |
| 0.04 | −0.0005 | −0.0004 | −0.0005 |
| 0.06 | −0.0012 | −0.0009 | −0.0012 |
| 0.08 | −0.0021 | −0.0016 | −0.0021 |
| 0.10 | −0.0033 | −0.0025 | −0.0032 |
| 0.12 | −0.0047 | −0.0036 | −0.0045 |
| 0.14 | −0.0063 | −0.0046 | −0.0059 |
| 0.16 | −0.0081 | −0.0055 | −0.0073 |
| 0.18 | −0.0100 | −0.0062 | −0.0087 |
| 0.20 | −0.0122 | −0.0066 | −0.0099 |
| 0.22 | −0.0145 | −0.0068 | −0.0109 |
| 0.24 | −0.0170 | −0.0068 | −0.0117 |

Its rise is its mean move away from the gap at ±0.04 Å⁻¹, and a parabola has m/mₑ = 3.81 eV Å² × k² over that rise. These masses are the fitted series' at this one point, and the next section's average over all the warm carriers. A rise that is smaller than the fit's miss of 0.8 meV gives only a rough one.

| Along | Rise (meV) | Mass (mₑ) |
| --- | --- | --- |
| [1 0 0] | 0.50 | 12 |
| (0.44, 0.00, 0.90) | 0.40 | 15 |
| (0.90, 0.00, −0.44) | 0.50 | 12 |

The band at the electrons' edge, in eV from that edge, through k = (0, 0, 0):

| Distance (Å⁻¹) | Along [1 0 0] | Along [0 −2 1] | Along (0.48, 0.00, 0.87) |
| --- | --- | --- | --- |
| −0.24 | 0.0803 | 0.0417 | 0.0323 |
| −0.22 | 0.0673 | 0.0374 | 0.0301 |
| −0.20 | 0.0555 | 0.0326 | 0.0271 |
| −0.18 | 0.0449 | 0.0277 | 0.0236 |
| −0.16 | 0.0355 | 0.0227 | 0.0197 |
| −0.14 | 0.0272 | 0.0179 | 0.0158 |
| −0.12 | 0.0200 | 0.0135 | 0.0120 |
| −0.10 | 0.0139 | 0.0096 | 0.0086 |
| −0.08 | 0.0089 | 0.0063 | 0.0056 |
| −0.06 | 0.0050 | 0.0036 | 0.0032 |
| −0.04 | 0.0022 | 0.0016 | 0.0014 |
| −0.02 | 0.0006 | 0.0004 | 0.0004 |
| 0.00 | 0.0000 | 0.0000 | 0.0000 |
| 0.02 | 0.0006 | 0.0004 | 0.0004 |
| 0.04 | 0.0022 | 0.0016 | 0.0014 |
| 0.06 | 0.0050 | 0.0036 | 0.0032 |
| 0.08 | 0.0089 | 0.0063 | 0.0056 |
| 0.10 | 0.0139 | 0.0096 | 0.0086 |
| 0.12 | 0.0200 | 0.0135 | 0.0120 |
| 0.14 | 0.0272 | 0.0179 | 0.0158 |
| 0.16 | 0.0355 | 0.0227 | 0.0197 |
| 0.18 | 0.0449 | 0.0277 | 0.0236 |
| 0.20 | 0.0555 | 0.0326 | 0.0271 |
| 0.22 | 0.0673 | 0.0374 | 0.0301 |
| 0.24 | 0.0803 | 0.0417 | 0.0323 |

Its rises and masses are found in the same way.

| Along | Rise (meV) | Mass (mₑ) |
| --- | --- | --- |
| [1 0 0] | 2.20 | 2.8 |
| [0 −2 1] | 1.60 | 3.8 |
| (0.48, 0.00, 0.87) | 1.40 | 4.4 |

### Effective masses

The mass that counts for conduction averages over every valley and band that the carriers occupy. With one time τ between collisions, σ = ne²τ/m, so the calculated σ/τ and n give the tensor 1/m without any knowledge of τ.

For holes at 300 K, BoltzTraP2 returned these densities and conductivities, with σ/τ in 10¹⁶ S/(m s):

| Fermi level into the band (eV) | Holes per cm³ | xx | xy | xz | yy | yz | zz |
| --- | --- | --- | --- | --- | --- | --- | --- |
| −0.310 | 1.41×10¹⁶ | 0.0005 | 0.0000 | 0.0001 | 0.0008 | 0.0000 | 0.0007 |
| −0.290 | 3.06×10¹⁶ | 0.0011 | 0.0000 | 0.0003 | 0.0018 | 0.0000 | 0.0015 |
| −0.270 | 6.64×10¹⁶ | 0.0023 | 0.0000 | 0.0007 | 0.0040 | 0.0000 | 0.0034 |
| −0.250 | 1.44×10¹⁷ | 0.0050 | 0.0000 | 0.0015 | 0.0087 | 0.0000 | 0.0073 |
| −0.230 | 3.12×10¹⁷ | 0.0108 | 0.0000 | 0.0033 | 0.0189 | 0.0000 | 0.0158 |
| −0.210 | 6.77×10¹⁷ | 0.0235 | 0.0000 | 0.0071 | 0.0409 | 0.0000 | 0.0342 |
| −0.190 | 1.47×10¹⁸ | 0.0510 | 0.0000 | 0.0153 | 0.0886 | 0.0000 | 0.0742 |
| −0.170 | 3.18×10¹⁸ | 0.1105 | 0.0000 | 0.0332 | 0.1921 | 0.0000 | 0.1608 |
| −0.150 | 6.88×10¹⁸ | 0.2393 | 0.0000 | 0.0720 | 0.4158 | 0.0000 | 0.3483 |
| −0.130 | 1.49×10¹⁹ | 0.5178 | 0.0000 | 0.1561 | 0.8988 | 0.0000 | 0.7533 |
| −0.110 | 3.22×10¹⁹ | 1.1186 | 0.0000 | 0.3382 | 1.9363 | 0.0000 | 1.6254 |
| −0.090 | 6.92×10¹⁹ | 2.4068 | 0.0000 | 0.7322 | 4.1426 | 0.0000 | 3.4887 |

Between those rows, the 1.0×10¹⁷ holes per cm³ of a net doping of 10¹⁷ have this σ/τ, in the same unit:

```
    0.003473     0.000000     0.001045
    0.000000     0.006041     0.000000
    0.001045     0.000000     0.005061
```

Dividing by ne²/mₑ = 0.2818, also in that unit, gives 1/m in 1/mₑ:

```
    0.01233     0.00000     0.00371
    0.00000     0.02144     0.00000
    0.00371     0.00000     0.01796
```

Its principal masses are over 30 along [−1 0 0], over 30 along (0.44, 0.00, 0.90) and over 30 along (0.90, 0.00, −0.44). The conductivity mass of grains side by side is their harmonic mean, 58.0 mₑ, which says only that the band is flat and its carriers are localised. The Fermi level lies 0.259 eV from the edge, inside the gap, where one parabolic band of free electrons would hold 1.10×10¹⁵ per cm³. The density-of-states mass is therefore (1.00×10¹⁷/1.10×10¹⁵)^(2/3) = 20.2 mₑ.

With four different tenths of the k-points left out of the fit, though never the two at the edges, the conductivity mass is 57.90, 58.18, 58.57 and 58.07. Its largest change, 0.57 mₑ, is taken as the error from the sampling.

For electrons at 300 K, BoltzTraP2 returned these densities and conductivities, with σ/τ in 10¹⁶ S/(m s):

| Fermi level into the band (eV) | Electrons per cm³ | xx | xy | xz | yy | yz | zz |
| --- | --- | --- | --- | --- | --- | --- | --- |
| −0.260 | 1.29×10¹⁶ | 0.0024 | 0.0000 | −0.0003 | 0.0119 | 0.0000 | 0.0021 |
| −0.240 | 2.79×10¹⁶ | 0.0053 | 0.0000 | −0.0006 | 0.0259 | 0.0000 | 0.0045 |
| −0.220 | 6.06×10¹⁶ | 0.0115 | 0.0000 | −0.0013 | 0.0561 | 0.0000 | 0.0098 |
| −0.200 | 1.31×10¹⁷ | 0.0249 | 0.0000 | −0.0028 | 0.1217 | 0.0000 | 0.0213 |
| −0.180 | 2.84×10¹⁷ | 0.0539 | 0.0000 | −0.0061 | 0.2639 | 0.0000 | 0.0462 |
| −0.160 | 6.16×10¹⁷ | 0.1167 | 0.0000 | −0.0133 | 0.5718 | 0.0000 | 0.1002 |
| −0.140 | 1.34×10¹⁸ | 0.2527 | 0.0000 | −0.0287 | 1.2384 | 0.0000 | 0.2168 |
| −0.120 | 2.89×10¹⁸ | 0.5460 | 0.0000 | −0.0621 | 2.6800 | 0.0000 | 0.4686 |
| −0.100 | 6.24×10¹⁸ | 1.1755 | −0.0001 | −0.1339 | 5.7885 | 0.0000 | 1.0090 |
| −0.080 | 1.34×10¹⁹ | 2.5114 | −0.0001 | −0.2872 | 12.4510 | 0.0001 | 2.1562 |
| −0.060 | 2.87×10¹⁹ | 5.2792 | −0.0003 | −0.6085 | 26.5525 | 0.0002 | 4.5351 |
| −0.040 | 6.01×10¹⁹ | 10.7412 | −0.0005 | −1.2574 | 55.6449 | 0.0004 | 9.2373 |

Between those rows, the 1.0×10¹⁷ electrons per cm³ of a net doping of 10¹⁷ have this σ/τ, in the same unit:

```
    0.018943    -0.000001    -0.002151
   -0.000001     0.092739     0.000001
   -0.002151     0.000001     0.016256
```

Dividing by ne²/mₑ = 0.2818, also in that unit, gives 1/m in 1/mₑ:

```
    0.06722     0.00000    -0.00763
    0.00000     0.32910     0.00000
   -0.00763     0.00000     0.05769
```

Its principal masses are 3.0 along [−1 0 0], 14 along [0 −2 1] and 19 along (0.48, 0.00, 0.87). The conductivity mass of grains side by side is their harmonic mean, 6.61 mₑ. The Fermi level lies 0.207 eV from the edge, inside the gap, where one parabolic band of free electrons would hold 8.35×10¹⁵ per cm³. The density-of-states mass is therefore (1.00×10¹⁷/8.35×10¹⁵)^(2/3) = 5.24 mₑ.

With four different tenths of the k-points left out of the fit, though never the two at the edges, the conductivity mass is 6.611, 6.610, 6.608 and 6.606. Its largest change, 0.0030 mₑ, is taken as the error from the sampling. BoltzTraP2's four fits and sums, for both carriers, took 40 s on 4 CPUs (Intel Xeon @ 2.80GHz).

Hotter carriers reach further from the edge, where a band is no longer a parabola and other valleys begin:

| Carriers | T (K) | Lightest | Middle | Heaviest | Conductivity mass | Density-of-states mass |
| --- | --- | --- | --- | --- | --- | --- |
| holes | 300 | over 30 | over 30 | over 30 | over 30 | 20.2 |
| holes | 600 | over 30 | over 30 | over 30 | over 30 | 17.3 |
| holes | 900 | over 30 | over 30 | over 30 | over 30 | 15.9 |
| electrons | 300 | 3.04 | 14.0 | 18.7 | 6.61 | 5.24 |
| electrons | 600 | 3.39 | 27.7 | over 30 | 8.33 | 4.91 |
| electrons | 900 | 4.29 | over 30 | over 30 | 10.7 | 4.82 |

### The undoped crystal

A band holds carriers as N = 2(m kT/2πħ²)^(3/2) levels at its edge would, with m the density-of-states mass above. Heat then excites nᵢ = √(N_c N_v) exp(−E_g/2kT) of each kind. The gap is 7.704 eV, as these bands have it, with no hybrid's correction, which may make nᵢ too high, and is kept at its value for atoms at rest.

| T (K) | N_c (per cm³) | N_v (per cm³) | E_g/2kT | nᵢ (per cm³) | Fermi level above the valence top (eV) |
| --- | --- | --- | --- | --- | --- |
| 300 | 3.01×10²⁰ | 2.28×10²¹ | 149.01 | 1.60×10⁻⁴⁴ | 3.878 |
| 600 | 7.71×10²⁰ | 5.11×10²¹ | 74.51 | 8.72×10⁻¹² | 3.901 |
| 900 | 1.38×10²¹ | 8.30×10²¹ | 49.67 | 0.907 | 3.922 |

### Limits

A mass's error bar is its largest change when a tenth of the k-points is left out of the fit. That covers the sampling alone, and not the functional or the model. Spin–orbit coupling is left out of S18, though heavy elements make up much of a band edge in the run that relaxed the cell, so that side's mass is uncertain. The 4f electrons are held in the core, so their levels and moments, which may trap or scatter carriers, are left out. No Boltzmann mobility is given for holes. The holes' conductivity mass is over 3 electron masses, so they would go only about an atomic spacing between collisions, and band transport doesn't describe them. No Boltzmann mobility is given for electrons. The electrons' conductivity mass is over 3 electron masses, so they would go only about an atomic spacing between collisions, and band transport doesn't describe them. Whether the crystal can be doped is a question for its defects.

## Thermoelectric transport in TbPrHf2F14 (F2)

The bands are VASP's, in r²SCAN, with a Hubbard U where the polymorph has one.

The values are those of one ordering, S18, which stands for 72% of the polymorph at 300 K. The other orderings are left out, and so is the scattering by disorder. The bands, and any rates of scattering, are those of the calculation of the carriers.

### From the bands alone

The Seebeck coefficient S is the mean entropy that a carrier takes with it, over its charge. It depends on how the time between collisions changes with energy, and not on its size, so with few carriers, all of one kind, the bands nearly settle it. Rigid bands are filled to each doping. Two simple models show how much it hangs on the scattering: one time for all carriers, and a rate in proportion to the density of states, as sound waves give. σ/τ is the conductivity for each second of that one time. A mean S is tr(σS)/tr σ, in which each direction counts by its conductivity, so off-diagonal terms can put it outside the three entries shown. The second model's rate can turn the sign of S, which is that model's doing and no prediction. Where heat excites about as many carriers as the doping gives, electrons and holes cancel in S, which then hangs on the gap and on the ratio of their times.

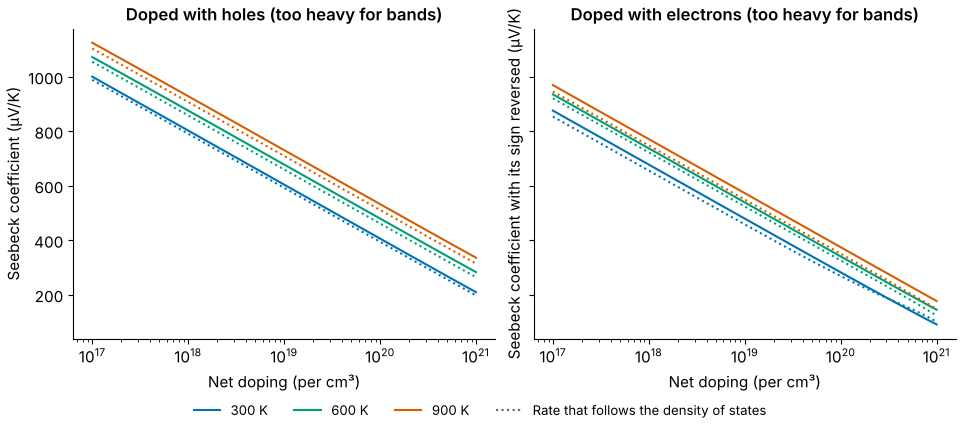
The Seebeck coefficient of TbPrHf2F14 (F2) from its bands alone, for grains side by side. Solid lines give every carrier the same time between collisions, and dotted ones a rate of scattering in proportion to the density of states. Where the carriers are too heavy for bands, the values are only formal.

With holes, which are too heavy for band transport, so that these are formal values, BoltzTraP2's sums give the following, with S in μV/K:

| T (K) | Net doping per cm³ | Fermi level into the band (eV) | S xx | S yy | S zz | Mean S | Mean S in the second model | σ/τ (S/(m s)) |
| --- | --- | --- | --- | --- | --- | --- | --- | --- |
| 300 | 10¹⁷ | −0.259 | +1043 | +969 | +1004 | +1000 | +989 | 4.86×10¹³ |
| 300 | 3×10¹⁷ | −0.231 | +949 | +875 | +909 | +906 | +894 | 1.46×10¹⁴ |
| 300 | 10¹⁸ | −0.200 | +846 | +772 | +806 | +803 | +791 | 4.86×10¹⁴ |
| 300 | 3×10¹⁸ | −0.171 | +751 | +677 | +711 | +708 | +696 | 1.46×10¹⁵ |
| 300 | 10¹⁹ | −0.140 | +647 | +573 | +607 | +604 | +592 | 4.86×10¹⁵ |
| 300 | 3×10¹⁹ | −0.112 | +553 | +479 | +513 | +510 | +498 | 1.45×10¹⁶ |
| 300 | 10²⁰ | −0.080 | +449 | +375 | +409 | +406 | +394 | 4.82×10¹⁶ |
| 300 | 3×10²⁰ | −0.051 | +355 | +280 | +315 | +312 | +300 | 1.42×10¹⁷ |
| 300 | 10²¹ | −0.016 | +253 | +176 | +213 | +209 | +198 | 4.46×10¹⁷ |
| 600 | 10¹⁷ | −0.561 | +1086 | +1072 | +1063 | +1072 | +1055 | 3.25×10¹³ |
| 600 | 3×10¹⁷ | −0.504 | +993 | +980 | +969 | +979 | +961 | 9.76×10¹³ |
| 600 | 10¹⁸ | −0.442 | +889 | +877 | +866 | +876 | +858 | 3.26×10¹⁴ |
| 600 | 3×10¹⁸ | −0.385 | +795 | +783 | +772 | +781 | +763 | 9.77×10¹⁴ |
| 600 | 10¹⁹ | −0.322 | +691 | +679 | +668 | +678 | +660 | 3.26×10¹⁵ |
| 600 | 3×10¹⁹ | −0.266 | +596 | +585 | +573 | +583 | +565 | 9.76×10¹⁵ |
| 600 | 10²⁰ | −0.203 | +492 | +482 | +470 | +480 | +461 | 3.24×10¹⁶ |
| 600 | 3×10²⁰ | −0.145 | +398 | +388 | +375 | +385 | +367 | 9.65×10¹⁶ |
| 600 | 10²¹ | −0.080 | +293 | +289 | +272 | +283 | +264 | 3.12×10¹⁷ |
| 900 | 10¹⁷ | −0.878 | +1115 | +1151 | +1106 | +1125 | +1104 | 2.64×10¹³ |
| 900 | 3×10¹⁷ | −0.793 | +1021 | +1059 | +1012 | +1032 | +1010 | 7.95×10¹³ |
| 900 | 10¹⁸ | −0.700 | +918 | +956 | +909 | +929 | +907 | 2.65×10¹⁴ |
| 900 | 3×10¹⁸ | −0.615 | +824 | +862 | +814 | +834 | +813 | 7.96×10¹⁴ |
| 900 | 10¹⁹ | −0.521 | +720 | +758 | +711 | +731 | +709 | 2.65×10¹⁵ |
| 900 | 3×10¹⁹ | −0.436 | +626 | +664 | +616 | +636 | +615 | 7.95×10¹⁵ |
| 900 | 10²⁰ | −0.342 | +522 | +560 | +512 | +533 | +511 | 2.65×10¹⁶ |
| 900 | 3×10²⁰ | −0.256 | +427 | +466 | +418 | +438 | +417 | 7.90×10¹⁶ |
| 900 | 10²¹ | −0.160 | +323 | +366 | +315 | +336 | +314 | 2.59×10¹⁷ |

With four different tenths of the k-points left out of the fit, the mean S at 300 K and 10¹⁹ holes per cm³ is +604.2, +603.7, +603.2 and +604.2.

With electrons, which are too heavy for band transport, so that these are formal values, BoltzTraP2's sums give the following, with S in μV/K:

| T (K) | Net doping per cm³ | Fermi level into the band (eV) | S xx | S yy | S zz | Mean S | Mean S in the second model | σ/τ (S/(m s)) |
| --- | --- | --- | --- | --- | --- | --- | --- | --- |
| 300 | 10¹⁷ | −0.207 | −816 | −898 | −819 | −876 | −854 | 4.26×10¹⁴ |
| 300 | 3×10¹⁷ | −0.179 | −722 | −803 | −724 | −781 | −759 | 1.28×10¹⁵ |
| 300 | 10¹⁸ | −0.147 | −618 | −700 | −620 | −678 | −656 | 4.26×10¹⁵ |
| 300 | 3×10¹⁸ | −0.119 | −523 | −605 | −526 | −583 | −561 | 1.28×10¹⁶ |
| 300 | 10¹⁹ | −0.088 | −420 | −501 | −422 | −479 | −458 | 4.25×10¹⁶ |
| 300 | 3×10¹⁹ | −0.059 | −325 | −407 | −327 | −385 | −366 | 1.27×10¹⁷ |
| 300 | 10²⁰ | −0.026 | −221 | −303 | −223 | −282 | −269 | 4.14×10¹⁷ |
| 300 | 3×10²⁰ | +0.008 | −124 | −208 | −127 | −189 | −188 | 1.18×10¹⁸ |
| 300 | 10²¹ | +0.062 | −26 | −100 | −33 | −91 | −100 | 3.43×10¹⁸ |
| 600 | 10¹⁷ | −0.463 | −899 | −943 | −908 | −935 | −921 | 3.38×10¹⁴ |
| 600 | 3×10¹⁷ | −0.406 | −805 | −848 | −813 | −841 | −826 | 1.01×10¹⁵ |
| 600 | 10¹⁸ | −0.344 | −701 | −744 | −710 | −737 | −722 | 3.38×10¹⁵ |
| 600 | 3×10¹⁸ | −0.287 | −606 | −650 | −615 | −642 | −628 | 1.01×10¹⁶ |
| 600 | 10¹⁹ | −0.224 | −503 | −546 | −511 | −539 | −524 | 3.38×10¹⁶ |
| 600 | 3×10¹⁹ | −0.167 | −408 | −451 | −417 | −444 | −429 | 1.01×10¹⁷ |
| 600 | 10²⁰ | −0.103 | −306 | −347 | −315 | −340 | −326 | 3.34×10¹⁷ |
| 600 | 3×10²⁰ | −0.041 | −216 | −251 | −227 | −246 | −231 | 9.76×10¹⁷ |
| 600 | 10²¹ | +0.041 | −139 | −145 | −151 | −145 | −123 | 2.99×10¹⁸ |
| 900 | 10¹⁷ | −0.739 | −969 | −968 | −982 | −969 | −946 | 2.64×10¹⁴ |
| 900 | 3×10¹⁷ | −0.654 | −874 | −874 | −887 | −875 | −851 | 7.92×10¹⁴ |
| 900 | 10¹⁸ | −0.561 | −770 | −770 | −783 | −771 | −748 | 2.64×10¹⁵ |
| 900 | 3×10¹⁸ | −0.475 | −676 | −675 | −689 | −676 | −653 | 7.92×10¹⁵ |
| 900 | 10¹⁹ | −0.382 | −572 | −572 | −585 | −573 | −549 | 2.64×10¹⁶ |
| 900 | 3×10¹⁹ | −0.296 | −478 | −477 | −491 | −478 | −454 | 7.89×10¹⁶ |
| 900 | 10²⁰ | −0.201 | −376 | −373 | −389 | −374 | −350 | 2.61×10¹⁷ |
| 900 | 3×10²⁰ | −0.112 | −285 | −277 | −298 | −280 | −255 | 7.64×10¹⁷ |
| 900 | 10²¹ | −0.003 | −196 | −172 | −210 | −177 | −147 | 2.34×10¹⁸ |

With four different tenths of the k-points left out of the fit, the mean S at 300 K and 10¹⁹ electrons per cm³ is −479.3, −479.3, −479.3 and −479.2.

### Limits

The error bar on a Seebeck coefficient from the bands alone is its largest change when a tenth of the k-points is left out of the fit. That covers the sampling alone, and not the functional or the model. Spin–orbit coupling is left out of S18, though heavy elements make up much of a band edge in the run that relaxed the cell, so that side's mass is uncertain. The 4f electrons are held in the core, so their levels and moments, which may trap or scatter carriers, are left out. No power factor is given for holes. The holes' conductivity mass is over 3 electron masses, so they would go only about an atomic spacing between collisions, and band transport doesn't describe them. No power factor is given for electrons. The electrons' conductivity mass is over 3 electron masses, so they would go only about an atomic spacing between collisions, and band transport doesn't describe them. The holes are so heavy that they may hop, and the Seebeck coefficient of a band then doesn't apply. The electrons are so heavy that they may hop, and the Seebeck coefficient of a band then doesn't apply. The bands are taken as rigid, and as they are at 0 K. Whether the crystal can be doped so far, or survives these temperatures, isn't decided here.
